# Simulated properties of GdMnSbO5, polymorph S2 (part 1 of 2)

The nominal charges in GdMnSbO5 are Gd +3, Mn +2, Sb +5 and O -2. A structure search gave the polymorphs and their orderings their names. “The learned potential” is the interatomic potential of that search. PET-MAD and PET-OMat are open learned potentials, and are named wherever they're used. Our DFT code, like VASP, is a plane-wave DFT code. These logs supplement a report on the compound, whose other calculations supply the inputs that aren't derived here.

S2, an ordered state, as partly relaxed in r²SCAN+rVV10 with no U, in fractional coordinates:
Pna21; a 7.253, b 5.268, c 10.158, α 90.0, β 90.0, γ 90.0
Gd 4a 0.231 0.208 0.686
Mn 4a 0.082 0.253 0.366
Sb 4a 0.931 0.753 0.499
O 4a 0.511 0.078 0.566
O 4a 0.680 0.574 0.501
O 4a 0.610 0.411 0.173
O 4a 0.013 0.385 0.822
O 4a 0.336 0.459 0.392
Gd has 7 O at 2.30–2.52 Å; Mn has 6 O at 2.08–2.32 Å; Sb has 6 O at 1.96–2.05 Å.
By those neighbours, the Gd polyhedra share edges with one another and form chains; the Mn polyhedra share corners with one another and form chains; the Sb polyhedra share corners with one another and form chains. All the bonds between cations and anions together form a three-dimensional network.

A calculation below may use another cell or other axes, or relax the structure again.

## Magnetism of GdMnSbO5, polymorph S2

The report has this polymorph's magnetic study, which fixed its Hubbard U as follows.

Our DFT code, linear response in r²SCAN+U, polymorph S2, in a first state, with U in = Gd 4.0 eV, Mn 4.0 eV, cell repeated 2×1×1
Crystal: 64 atoms, lattice volume = 776.237 Å³
Mn (atom 20 and its equivalents): n₀ = 5.1960, χ₀ = -0.0458 eV⁻¹, χ = -0.0392 eV⁻¹, U = 3.651 eV
Gd (atom 28 and its equivalents): n₀ = 7.0390, χ₀ = -0.0106 eV⁻¹, χ = -0.0103 eV⁻¹, U = 2.796 eV

Our DFT code, linear response in r²SCAN+U, polymorph S2, in the lowest state of that study, with U in = Gd 3.2 eV, Mn 3.65 eV, cell repeated 2×1×1
Crystal: 64 atoms, lattice volume = 776.237 Å³
Mn (atom 20 and its equivalents): n₀ = 5.2007, χ₀ = -0.0478 eV⁻¹, χ = -0.0406 eV⁻¹, U = 3.714 eV
Mn (atom 22 and its equivalents): n₀ = 5.2007, χ₀ = -0.0478 eV⁻¹, χ = -0.0406 eV⁻¹, U = 3.714 eV
Gd (atom 28 and its equivalents): n₀ = 7.0429, χ₀ = -0.0122 eV⁻¹, χ = -0.0117 eV⁻¹, U = 3.051 eV
Gd (atom 30 and its equivalents): n₀ = 7.0429, χ₀ = -0.0122 eV⁻¹, χ = -0.0117 eV⁻¹, U = 3.051 eV

U by element, polymorph S2. The U used comes from the state before the last search, as the mean over that element's sites, and the last column is how far it moves when recalculated in that search's lowest state
element  U used (eV)  from              change (eV)
Gd       3.2          matched to HSE06  0.01
Mn       3.65         linear response   0.06

## The Hubbard U of GdMnSbO5, polymorph S2

Semilocal functionals spread the electrons of a partly filled d or f shell too far, because each electron partly repels itself. DFT+U adds a penalty on fractional occupations of that shell, and its strength U has to come from somewhere. Here it is calculated in two ways, in VASP 6.6.1 with r²SCAN.

The structure is polymorph S2. These are its lattice vectors in Å, and its atoms with their fractional coordinates:

```
   0.0000   -5.2685    0.0000
  -7.2525    0.0000    0.0000
   0.0000    0.0000  -10.1575
1 O 0.9222 0.4894 0.9336
2 O 0.4222 0.0106 0.4336
3 O 0.5778 0.9894 0.9336
4 O 0.0778 0.5106 0.4336
5 O 0.4259 0.3200 0.9985
6 O 0.9259 0.1800 0.4985
7 O 0.0741 0.8200 0.9985
8 O 0.5741 0.6800 0.4985
9 O 0.5890 0.3896 0.3269
10 O 0.4110 0.6104 0.8269
11 O 0.9110 0.8896 0.3269
12 O 0.0890 0.1104 0.8269
13 O 0.6152 0.9873 0.6776
14 O 0.1152 0.5127 0.1776
15 O 0.8848 0.4873 0.6776
16 O 0.3848 0.0127 0.1776
17 O 0.5408 0.6641 0.1082
18 O 0.0408 0.8359 0.6082
19 O 0.9592 0.1641 0.1082
20 O 0.4592 0.3359 0.6082
21 Mn 0.7474 0.9181 0.1343
22 Mn 0.2526 0.0819 0.6343
23 Mn 0.7526 0.4181 0.1343
24 Mn 0.2474 0.5819 0.6343
25 Sb 0.2467 0.0689 0.0008
26 Sb 0.7533 0.9311 0.5008
27 Sb 0.2533 0.5689 0.0008
28 Sb 0.7467 0.4311 0.5008
29 Gd 0.7924 0.7692 0.8135
30 Gd 0.2076 0.2308 0.3135
31 Gd 0.7076 0.2692 0.8135
32 Gd 0.2924 0.7308 0.3135
```

### The U that matches a hybrid functional

A hybrid functional removes part of the same self-interaction error as a U does, with no parameter for each element. So one way to fix U is to ask at which value r²SCAN+U leaves the same moment on the open shell as HSE06 does. That moment measures how far the shell's electrons are shared with its neighbours. All these runs have the cell of 32 atoms, a 3×2×2 k-mesh and a cutoff of 500 eV, so that they can be compared directly. The U has Dudarev's form, in which it stands for U − J, and is the same on every open shell. Every run starts from the orbitals at U = 4 eV, directly or through its neighbours in U, and is restarted if it doesn't settle, sometimes from free atoms. The inputs shown are excerpts, and the cycles shown are the last start's last. HSE06 has PRECFOCK = Fast. In the tables of moments, ion 21 is Mn, ion 22 is Mn, ion 23 is Mn, ion 24 is Mn, ion 29 is Gd, ion 30 is Gd, ion 31 is Gd, ion 32 is Gd.

#### r²SCAN+U at U = 0 eV

```
DAV:  13    -0.529441816190E+03   -0.10019E-03   -0.32793E-04  8688   0.162E-01    0.140E-01
DAV:  14    -0.529441842771E+03   -0.26581E-04   -0.70141E-05  5168   0.106E-01
   1 F= -.52944184E+03 E0= -.52944184E+03  d E =-.100707E-14  mag=    48.0000

 magnetization (x)
# of ion       s       p       d       f       tot
   21        0.018   0.021   4.339   0.001   4.380
   22        0.018   0.021   4.339   0.001   4.380
   23        0.018   0.021   4.339   0.001   4.380
   24        0.018   0.021   4.339   0.001   4.380
   29       -0.031  -0.366   0.037   6.806   6.446
   30       -0.031  -0.366   0.037   6.806   6.446
   31       -0.031  -0.366   0.037   6.806   6.446
   32       -0.031  -0.366   0.037   6.806   6.446
```

| Spin | Highest filled level (eV) | Lowest empty level (eV) |
| --- | --- | --- |
| 1 | 7.1616 | 8.0851 |
| 2 | 4.6102 | 8.3844 |

The gap is 8.0851 − (7.1616) = 0.9235 eV.

#### r²SCAN+U at U = 2 eV

```
DAV:  15    -0.526492339503E+03   -0.35358E-04   -0.61350E-05  5224   0.850E-02    0.573E-02
DAV:  16    -0.526492347140E+03   -0.76367E-05   -0.48344E-05  4648   0.748E-02
   1 F= -.52649235E+03 E0= -.52649235E+03  d E =-.186411E-24  mag=    48.0000

 magnetization (x)
# of ion       s       p       d       f       tot
   21        0.019   0.022   4.405   0.001   4.446
   22        0.019   0.022   4.405   0.001   4.446
   23        0.019   0.022   4.405   0.001   4.446
   24        0.019   0.022   4.405   0.001   4.446
   29       -0.031  -0.365   0.036   6.831   6.471
   30       -0.031  -0.365   0.036   6.831   6.471
   31       -0.031  -0.365   0.036   6.831   6.471
   32       -0.031  -0.365   0.036   6.831   6.471
```

| Spin | Highest filled level (eV) | Lowest empty level (eV) |
| --- | --- | --- |
| 1 | 6.7316 | 8.0997 |
| 2 | 4.6434 | 8.4272 |

The gap is 8.0997 − (6.7316) = 1.3681 eV.

#### r²SCAN+U at U = 4 eV

```
ENCUT = 500
LASPH = True
LMAXMIX = 6
EDIFF = 3.2e-05
ISMEAR = 0
SIGMA = 0.03
ISPIN = 2
LDAU = True
LDAUTYPE = 2
LDAUL = -1 2 -1 3
LDAUU = 0 4 0 4
LDAUJ = 0 0 0 0
METAGGA = R2SCAN
ISTART = 0
ICHARG = 2
```

```
DAV:  41    -0.523838592588E+03   -0.36756E-04   -0.36265E-04  7016   0.129E-01    0.245E-02
DAV:  42    -0.523838616271E+03   -0.23682E-04   -0.25229E-04  6224   0.109E-01
   1 F= -.52383862E+03 E0= -.52383862E+03  d E =-.761204E-51  mag=    48.0000

 magnetization (x)
# of ion       s       p       d       f       tot
   21        0.019   0.022   4.459   0.001   4.500
   22        0.019   0.022   4.459   0.001   4.500
   23        0.019   0.022   4.459   0.001   4.500
   24        0.019   0.022   4.459   0.001   4.500
   29       -0.030  -0.362   0.035   6.852   6.494
   30       -0.030  -0.362   0.035   6.852   6.494
   31       -0.030  -0.362   0.035   6.852   6.494
   32       -0.030  -0.362   0.035   6.852   6.494
```

| Spin | Highest filled level (eV) | Lowest empty level (eV) |
| --- | --- | --- |
| 1 | 6.3581 | 8.1121 |
| 2 | 4.6687 | 8.4488 |

The gap is 8.1121 − (6.3581) = 1.7540 eV.

#### r²SCAN+U at U = 6 eV

```
DAV:  16    -0.521431905205E+03    0.33365E-04   -0.92400E-05  6312   0.133E-01    0.449E-01
DAV:  17    -0.521431890839E+03    0.14366E-04   -0.52770E-05  5152   0.130E-01
   1 F= -.52143189E+03 E0= -.52143189E+03  d E =-.564717E-50  mag=    48.0000

 magnetization (x)
# of ion       s       p       d       f       tot
   21        0.019   0.022   4.503   0.001   4.544
   22        0.019   0.022   4.503   0.001   4.544
   23        0.019   0.022   4.503   0.001   4.544
   24        0.019   0.022   4.503   0.001   4.544
   29       -0.030  -0.360   0.034   6.869   6.513
   30       -0.030  -0.360   0.034   6.869   6.513
   31       -0.030  -0.360   0.034   6.869   6.513
   32       -0.030  -0.360   0.034   6.869   6.513
```

| Spin | Highest filled level (eV) | Lowest empty level (eV) |
| --- | --- | --- |
| 1 | 6.0468 | 8.1235 |
| 2 | 4.6913 | 8.4630 |

The gap is 8.1235 − (6.0468) = 2.0767 eV.

#### r²SCAN+U at U = 8 eV

```
DAV:  13    -0.519236954289E+03   -0.35079E-03   -0.12728E-03 13064   0.331E-01    0.853E-01
DAV:  14    -0.519236967632E+03   -0.13342E-04   -0.10742E-04  8048   0.133E-01
   1 F= -.51923697E+03 E0= -.51923697E+03  d E =-.198606E-43  mag=    48.0000

 magnetization (x)
# of ion       s       p       d       f       tot
   21        0.019   0.022   4.541   0.001   4.582
   22        0.019   0.022   4.541   0.001   4.582
   23        0.019   0.022   4.541   0.001   4.582
   24        0.019   0.022   4.541   0.001   4.582
   29       -0.029  -0.357   0.033   6.885   6.533
   30       -0.029  -0.357   0.033   6.885   6.533
   31       -0.029  -0.357   0.033   6.885   6.533
   32       -0.029  -0.357   0.033   6.885   6.533
```

| Spin | Highest filled level (eV) | Lowest empty level (eV) |
| --- | --- | --- |
| 1 | 5.7932 | 8.1331 |
| 2 | 4.7073 | 8.4725 |

The gap is 8.1331 − (5.7932) = 2.3399 eV.

#### r²SCAN+U at U = 10 eV

```
DAV:  13    -0.517228113277E+03   -0.18653E-03   -0.90869E-04 10528   0.208E-01    0.305E-01
DAV:  14    -0.517228138084E+03   -0.24807E-04   -0.10269E-04  7120   0.110E-01
   1 F= -.51722814E+03 E0= -.51722814E+03  d E =-.450228E-33  mag=    48.0000

 magnetization (x)
# of ion       s       p       d       f       tot
   21        0.019   0.021   4.574   0.001   4.614
   22        0.019   0.021   4.574   0.001   4.614
   23        0.019   0.021   4.574   0.001   4.614
   24        0.019   0.021   4.574   0.001   4.614
   29       -0.029  -0.353   0.033   6.900   6.551
   30       -0.029  -0.353   0.033   6.900   6.551
   31       -0.029  -0.353   0.033   6.900   6.551
   32       -0.029  -0.353   0.033   6.900   6.551
```

| Spin | Highest filled level (eV) | Lowest empty level (eV) |
| --- | --- | --- |
| 1 | 5.5854 | 8.1395 |
| 2 | 4.7181 | 8.4784 |

The gap is 8.1395 − (5.5854) = 2.5541 eV.

#### HSE06

```
ENCUT = 500
LASPH = True
LMAXMIX = 6
EDIFF = 0.000128
ISMEAR = 0
SIGMA = 0.03
ISPIN = 2
GGA = PE
LHFCALC = True
HFSCREEN = 0.20787
PRECFOCK = Fast
ISTART = 1
ICHARG = 0
```

```
DAV:   4    -0.383828809627E+03   -0.18341E-04   -0.21250E-04  6220   0.969E-02    0.778E-02
DAV:   5    -0.383828820738E+03   -0.11112E-04   -0.12924E-04  5800   0.737E-02
   1 F= -.38382882E+03 E0= -.38382882E+03  d E =-.740060E-14  mag=    48.0000

 magnetization (x)
# of ion       s       p       d       f       tot
   21        0.014   0.020   4.400   0.001   4.434
   22        0.014   0.020   4.400   0.001   4.434
   23        0.014   0.020   4.400   0.001   4.434
   24        0.014   0.020   4.400   0.001   4.434
   29        0.005  -0.056   0.033   6.833   6.815
   30        0.005  -0.056   0.033   6.833   6.815
   31        0.005  -0.056   0.033   6.833   6.815
   32        0.005  -0.056   0.033   6.833   6.815
```

| Spin | Highest filled level (eV) | Lowest empty level (eV) |
| --- | --- | --- |
| 1 | 6.0155 | 8.3440 |
| 2 | 3.8792 | 8.6240 |

The gap is 8.3440 − (6.0155) = 2.3285 eV.

#### Matching

The gap matches HSE06's at U = 6 + 2 × (2.3285 − 2.0767) / (2.3399 − 2.0767) = 7.91 eV. Between those runs, 0.1 eV of gap is worth 0.76 eV of U.

The gap reaches half of HSE06's at U = 0 + 2 × (1.1643 − 0.9235) / (1.3681 − 0.9235) = 1.08 eV. No shell that gets a U is given a lower one, so that the crystal stays clearly an insulator, as it is in HSE06.

Mn's mean moment is 4.4000 μB in HSE06, and 4.3390 and 4.4050 at U = 0 and 2 eV. So U = 0 + 2 × (4.4000 − 4.3390) / (4.4050 − 4.3390) = 1.85 eV. Atom by atom the same working gives 1.85, 1.85, 1.85, 1.85, and those that match have a standard deviation of 0.00 eV. The moment changes by 0.0330 μB per eV there, so its last printed digit is worth 0.03 eV. In quadrature these give ± 0.03 eV, which is numerical only.

Gd's mean moment is 6.8330 μB in HSE06, and 6.8310 and 6.8520 at U = 2 and 4 eV. So U = 2 + 2 × (6.8330 − 6.8310) / (6.8520 − 6.8310) = 2.19 eV. Atom by atom the same working gives 2.19, 2.19, 2.19, 2.19, and those that match have a standard deviation of 0.00 eV. The moment changes by 0.0105 μB per eV there, so its last printed digit is worth 0.10 eV. In quadrature these give ± 0.10 eV, which is numerical only.

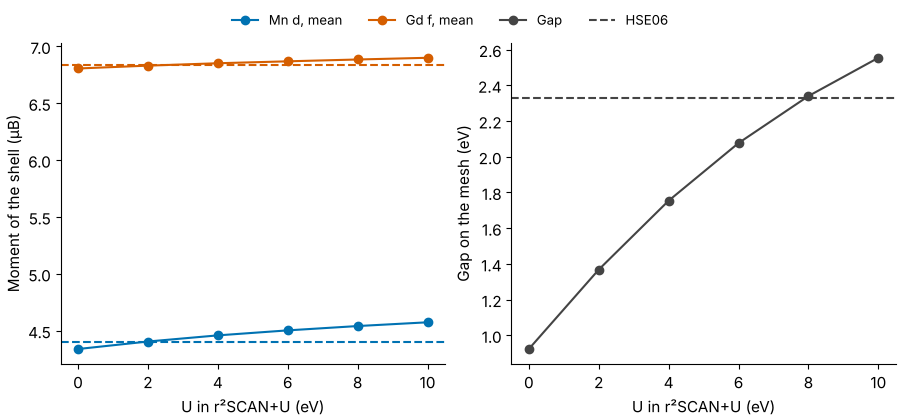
The open shell's moment (left) and the gap (right) in r²SCAN+U against U. The dashed lines are HSE06's values on the same cell and k-mesh.

### Linear response

The exact energy is straight between whole numbers of electrons, and a semilocal functional's is curved. DFT+U assumes that the same should hold for one shell. Linear response measures that curvature. The levels of one atom's shell are lowered by a small amount α, and the shell's electrons N are counted. With the density held the answer is χ₀ = dN/dα, which comes from the orbitals mixing anew, and in a metal also from their refilling. Once the density is self-consistent it is χ, which the electrons' repulsion has made smaller. Then U = 1/χ − 1/χ₀. In VASP the shift is LDAUTYPE = 3, whose LDAUU and LDAUJ lower the two spins' levels. It can't be joined with a U, so the state that answers is plain r²SCAN's. A meta-GGA's potential depends on the kinetic-energy density too, so that is held along with the density. The occupation matrices are held with them, which is why the bare count is read from the table of charges. Only the shifted atom's own answer is inverted, and not the matrix over all sites.

#### Mn (atom 21), in a cell of 32 atoms

The cell is the primitive one, which puts the shifted atom's nearest image 5.27 Å away, and the k-mesh is 3×2×2. The shifted atom is made a species of its own, so these outputs number the ions anew, with it as ion 1. Of the other Mn, ion 30 lies 5.83 Å from it, ion 31 lies 3.63 Å from it, ion 32 lies 6.22 Å from it.

The main lines of the ground state's input and its cycles, both from its last start if it needed several, the shell's occupation matrix for each spin, and the charges and moments:

```
ENCUT = 500
LASPH = True
LMAXMIX = 6
EDIFF = 6.4e-07
ISMEAR = 0
SIGMA = 0.03
ISPIN = 2
METAGGA = R2SCAN
LDAU = True
LDAUTYPE = 3
LDAUL = 2 -1 -1 -1 2
LDAUU = 0 0 0 0 0
LDAUJ = 0 0 0 0 0
ISTART = 0
ICHARG = 2
```

```
       N       E                     dE             d eps       ncg     rms          rms(c)
DAV:   1     0.778260442648E+04    0.77826E+04   -0.84565E+04 13592   0.100E+04
DAV:   2     0.280741830900E+04   -0.49752E+04   -0.40548E+04 10160   0.202E+03
DAV:   3     0.396332303890E+03   -0.24111E+04   -0.21824E+04 10856   0.660E+02
DAV:   4    -0.376082636772E+03   -0.77241E+03   -0.68510E+03 14120   0.478E+02
DAV:   5    -0.573662969921E+03   -0.19758E+03   -0.18137E+03 14264   0.359E+02
DAV:   6    -0.628465310641E+03   -0.54802E+02   -0.51747E+02 14320   0.198E+02    0.801E+02
DAV:   7    -0.519619907433E+03    0.10885E+03   -0.22934E+02 12688   0.171E+02    0.197E+02
DAV:   8    -0.526461188059E+03   -0.68413E+01   -0.96903E+01 14336   0.898E+01    0.172E+02
DAV:   9    -0.525866995480E+03    0.59419E+00   -0.39181E+01 13456   0.830E+01    0.227E+01
DAV:  10    -0.528366506568E+03   -0.24995E+01   -0.24121E+01 14000   0.393E+01    0.440E+01
DAV:  11    -0.528995747213E+03   -0.62924E+00   -0.52053E+00 14336   0.249E+01    0.532E+01
DAV:  12    -0.529167321284E+03   -0.17157E+00   -0.15902E+00 14328   0.131E+01    0.689E+01
DAV:  13    -0.529251217601E+03   -0.83896E-01   -0.10218E+00 13128   0.144E+01    0.558E+01
DAV:  14    -0.529342399712E+03   -0.91182E-01   -0.83159E-01 14304   0.809E+00    0.438E+01
DAV:  15    -0.529387392304E+03   -0.44993E-01   -0.42907E-01 13976   0.597E+00    0.291E+01
DAV:  16    -0.529392895788E+03   -0.55035E-02   -0.25075E-01 13984   0.462E+00    0.178E+01
DAV:  17    -0.529391753901E+03    0.11419E-02   -0.17812E-01 13528   0.452E+00    0.692E+00
DAV:  18    -0.529396108636E+03   -0.43547E-02   -0.14853E-01 13616   0.380E+00    0.694E+00
DAV:  19    -0.529405356765E+03   -0.92481E-02   -0.10811E-01 14128   0.292E+00    0.987E+00
DAV:  20    -0.529413489293E+03   -0.81325E-02   -0.79905E-02 14232   0.240E+00    0.529E+00
DAV:  21    -0.529419687943E+03   -0.61987E-02   -0.64416E-02 14120   0.211E+00    0.243E+00
DAV:  22    -0.529424578494E+03   -0.48906E-02   -0.48643E-02 14312   0.173E+00    0.191E+00
DAV:  23    -0.529428407824E+03   -0.38293E-02   -0.38837E-02 14336   0.154E+00    0.149E+00
DAV:  24    -0.529431253603E+03   -0.28458E-02   -0.28350E-02 14328   0.132E+00    0.113E+00
DAV:  25    -0.529433560812E+03   -0.23072E-02   -0.23371E-02 14336   0.115E+00    0.106E+00
DAV:  26    -0.529435199111E+03   -0.16383E-02   -0.16511E-02 14208   0.103E+00    0.794E-01
DAV:  27    -0.529436421368E+03   -0.12223E-02   -0.12469E-02 14304   0.826E-01    0.823E-01
DAV:  28    -0.529437314374E+03   -0.89301E-03   -0.90460E-03 14312   0.770E-01    0.799E-01
DAV:  29    -0.529437879692E+03   -0.56532E-03   -0.58620E-03 14136   0.610E-01    0.722E-01
DAV:  30    -0.529438286324E+03   -0.40663E-03   -0.40510E-03 13944   0.550E-01    0.551E-01
DAV:  31    -0.529438587601E+03   -0.30128E-03   -0.30017E-03 14008   0.455E-01    0.552E-01
DAV:  32    -0.529438828059E+03   -0.24046E-03   -0.23646E-03 14288   0.398E-01    0.582E-01
DAV:  33    -0.529439017525E+03   -0.18947E-03   -0.19779E-03 14192   0.347E-01    0.604E-01
DAV:  34    -0.529439161549E+03   -0.14402E-03   -0.15344E-03 14144   0.310E-01    0.599E-01
DAV:  35    -0.529439282262E+03   -0.12071E-03   -0.11437E-03 13712   0.285E-01    0.556E-01
DAV:  36    -0.529439392764E+03   -0.11050E-03   -0.87347E-04 13400   0.246E-01    0.532E-01
DAV:  37    -0.529439434193E+03   -0.41430E-04   -0.70221E-04 13320   0.224E-01    0.572E-01
DAV:  38    -0.529439490877E+03   -0.56683E-04   -0.59037E-04 13624   0.180E-01    0.566E-01
DAV:  39    -0.529439538207E+03   -0.47330E-04   -0.44470E-04 13080   0.171E-01    0.568E-01
DAV:  40    -0.529439578659E+03   -0.40452E-04   -0.35888E-04 13040   0.138E-01    0.555E-01
DAV:  41    -0.529439621085E+03   -0.42426E-04   -0.26971E-04 13184   0.149E-01    0.471E-01
DAV:  42    -0.529439579848E+03    0.41238E-04   -0.31430E-04 13096   0.237E-01    0.491E-01
DAV:  43    -0.529439574936E+03    0.49114E-05   -0.21885E-04 13632   0.159E-01    0.467E-01
DAV:  44    -0.529439585126E+03   -0.10190E-04   -0.15475E-04 13912   0.119E-01    0.446E-01
DAV:  45    -0.529439603706E+03   -0.18580E-04   -0.13663E-04 12776   0.153E-01    0.420E-01
DAV:  46    -0.529439646208E+03   -0.42503E-04   -0.20383E-04 13032   0.198E-01    0.527E-01
DAV:  47    -0.529439676975E+03   -0.30767E-04   -0.16081E-04 13784   0.127E-01    0.409E-01
DAV:  48    -0.529439671855E+03    0.51199E-05   -0.95839E-05 13680   0.875E-02    0.347E-01
DAV:  49    -0.529439678604E+03   -0.67489E-05   -0.50674E-05 13560   0.608E-02    0.342E-01
DAV:  50    -0.529439641154E+03    0.37450E-04   -0.41922E-05 11952   0.845E-02    0.284E-01
DAV:  51    -0.529439612714E+03    0.28440E-04   -0.50422E-05 12296   0.949E-02    0.276E-01
DAV:  52    -0.529439617073E+03   -0.43586E-05   -0.65402E-05 13184   0.101E-01    0.257E-01
DAV:  53    -0.529439627143E+03   -0.10071E-04   -0.32806E-05 11888   0.592E-02    0.234E-01
DAV:  54    -0.529439625975E+03    0.11677E-05   -0.22699E-05 10184   0.400E-02    0.211E-01
DAV:  55    -0.529439627588E+03   -0.16127E-05   -0.14752E-05  9448   0.300E-02    0.200E-01
DAV:  56    -0.529439626728E+03    0.86003E-06   -0.10621E-05  8040   0.294E-02    0.192E-01
DAV:  57    -0.529439623377E+03    0.33512E-05   -0.11083E-05  8432   0.388E-02    0.127E-01
DAV:  58    -0.529439623263E+03    0.11400E-06   -0.10210E-05  8424   0.357E-02    0.107E-01
DAV:  59    -0.529439623788E+03   -0.52475E-06   -0.81953E-06  8240   0.272E-02    0.993E-02
DAV:  60    -0.529439626398E+03   -0.26102E-05   -0.63890E-06  7264   0.214E-02    0.110E-01
DAV:  61    -0.529439627513E+03   -0.11148E-05   -0.46173E-06  6152   0.184E-02    0.853E-02
DAV:  62    -0.529439627770E+03   -0.25708E-06   -0.37952E-06  5760   0.169E-02
   1 F= -.52943963E+03 E0= -.52943963E+03  d E =-.410968E-12  mag=    48.0000
```

```
spin component  1
  0.9149  0.0098 -0.0104  0.0013  0.0095
  0.0098  0.9074  0.0151 -0.0068  0.0074
 -0.0104  0.0151  0.9139 -0.0064 -0.0026
  0.0013 -0.0068 -0.0064  0.9024 -0.0028
  0.0095  0.0074 -0.0026 -0.0028  0.9055
spin component  2
  0.0505  0.0066 -0.0116 -0.0027  0.0234
  0.0066  0.0345  0.0207 -0.0051  0.0073
 -0.0116  0.0207  0.0473 -0.0078 -0.0012
 -0.0027 -0.0051 -0.0078  0.0219 -0.0034
  0.0234  0.0073 -0.0012 -0.0034  0.0342
```

```
 total charge
# of ion       s       p       d       f       tot
    1        2.086   6.059   4.710   0.012  12.867
   30        2.086   6.059   4.710   0.012  12.867
   31        2.086   6.059   4.710   0.012  12.867
   32        2.086   6.059   4.710   0.012  12.867

 magnetization (x)
# of ion       s       p       d       f       tot
    1        0.018   0.021   4.339   0.001   4.380
   30        0.018   0.021   4.339   0.001   4.380
   31        0.018   0.021   4.339   0.001   4.380
   32        0.018   0.021   4.339   0.001   4.380
```

The two traces add to 4.5441 + 0.1884 = 4.7325 d electrons. The table of charges is a slightly different projection, and has 4.710. A run with the density held has this input, and a self-consistent one ICHARG = 1 in place of 11:

```
ENCUT = 500
LASPH = True
LMAXMIX = 6
EDIFF = 6.4e-07
ISMEAR = 0
SIGMA = 0.03
ISPIN = 2
METAGGA = R2SCAN
LDAU = True
LDAUTYPE = 3
LDAUL = 2 -1 -1 -1 2
LDAUU = 0.2 0.0 0.0 0.0 0.0
LDAUJ = 0.2 0.0 0.0 0.0 0.0
ISTART = 1
ICHARG = 11
```

With the density held, and LDAUU = 0 and LDAUJ = 0, which should give back the ground state:

```
DAV:   5    -0.529439628369E+03   -0.43816E-07   -0.43480E-07  4112   0.946E-03
DAV:   6    -0.529439628409E+03   -0.39530E-07   -0.39621E-07  4112   0.924E-03
   1 F= -.52943963E+03 E0= -.52943963E+03  d E =-.100521E-11  mag=    48.0000

 total charge
# of ion       s       p       d       f       tot
    1        2.086   6.059   4.710   0.012  12.867
   30        2.086   6.059   4.710   0.012  12.867
   31        2.086   6.059   4.710   0.012  12.867
   32        2.086   6.059   4.710   0.012  12.867

 magnetization (x)
# of ion       s       p       d       f       tot
    1        0.018   0.021   4.339   0.001   4.380
   30        0.018   0.021   4.339   0.001   4.380
   31        0.018   0.021   4.339   0.001   4.380
   32        0.018   0.021   4.339   0.001   4.380
```

With the density held, and LDAUU = 0.2 and LDAUJ = 0.2:

```
DAV:   5    -0.530387845115E+03   -0.37004E-06   -0.36999E-06  5048   0.235E-02
DAV:   6    -0.530387845276E+03   -0.16045E-06   -0.16028E-06  4216   0.164E-02
   1 F= -.53038785E+03 E0= -.53038785E+03  d E =-.489930E-12  mag=    48.0000

 total charge
# of ion       s       p       d       f       tot
    1        2.086   6.059   4.727   0.012  12.884
   30        2.086   6.059   4.710   0.012  12.867
   31        2.086   6.059   4.710   0.012  12.867
   32        2.086   6.059   4.710   0.012  12.867

 magnetization (x)
# of ion       s       p       d       f       tot
    1        0.018   0.021   4.342   0.001   4.383
   30        0.018   0.021   4.339   0.001   4.380
   31        0.018   0.021   4.339   0.001   4.380
   32        0.018   0.021   4.339   0.001   4.380
```

With the density held, and LDAUU = -0.2 and LDAUJ = -0.2:

```
DAV:   5    -0.528494860739E+03   -0.42513E-06   -0.42512E-06  5264   0.245E-02
DAV:   6    -0.528494860915E+03   -0.17579E-06   -0.17560E-06  4384   0.166E-02
   1 F= -.52849486E+03 E0= -.52849486E+03  d E =-.516122E-58  mag=    48.0000

 total charge
# of ion       s       p       d       f       tot
    1        2.086   6.059   4.693   0.012  12.850
   30        2.086   6.059   4.710   0.012  12.867
   31        2.086   6.059   4.710   0.012  12.867
   32        2.086   6.059   4.710   0.012  12.867

 magnetization (x)
# of ion       s       p       d       f       tot
    1        0.018   0.022   4.335   0.001   4.376
   30        0.018   0.021   4.339   0.001   4.380
   31        0.018   0.021   4.339   0.001   4.380
   32        0.018   0.021   4.339   0.001   4.380
```

Self-consistent, with LDAUU = 0.2 and LDAUJ = 0.2:

```
DAV:  10    -0.530387021280E+03   -0.19119E-05   -0.62020E-07  5056   0.109E-02    0.136E-03
DAV:  11    -0.530387021902E+03   -0.62180E-06   -0.43093E-07  4784   0.880E-03
   1 F= -.53038702E+03 E0= -.53038702E+03  d E =-.443398E-12  mag=    48.0000

spin component  1
  0.9160  0.0096 -0.0103  0.0012  0.0096
  0.0096  0.9085  0.0150 -0.0067  0.0072
 -0.0103  0.0150  0.9150 -0.0063 -0.0026
  0.0012 -0.0067 -0.0063  0.9034 -0.0028
  0.0096  0.0072 -0.0026 -0.0028  0.9066
spin component  2
  0.0516  0.0068 -0.0118 -0.0028  0.0238
  0.0068  0.0352  0.0212 -0.0052  0.0075
 -0.0118  0.0212  0.0483 -0.0080 -0.0012
 -0.0028 -0.0052 -0.0080  0.0224 -0.0035
  0.0238  0.0075 -0.0012 -0.0035  0.0350
```

The traces are 4.5495 + 0.1925 = 4.7420.

Self-consistent, with LDAUU = -0.2 and LDAUJ = -0.2:

```
DAV:  10    -0.528494122588E+03    0.81772E-06   -0.72357E-07  5056   0.105E-02    0.143E-03
DAV:  11    -0.528494122072E+03    0.51558E-06   -0.43645E-07  4800   0.933E-03
   1 F= -.52849412E+03 E0= -.52849412E+03  d E =-.626491E-65  mag=    48.0000

spin component  1
  0.9138  0.0100 -0.0105  0.0014  0.0094
  0.0100  0.9062  0.0153 -0.0069  0.0076
 -0.0105  0.0153  0.9129 -0.0065 -0.0025
  0.0014 -0.0069 -0.0065  0.9013 -0.0029
  0.0094  0.0076 -0.0025 -0.0029  0.9043
spin component  2
  0.0495  0.0065 -0.0114 -0.0026  0.0229
  0.0065  0.0339  0.0203 -0.0051  0.0071
 -0.0114  0.0203  0.0463 -0.0077 -0.0012
 -0.0026 -0.0051 -0.0077  0.0214 -0.0034
  0.0229  0.0071 -0.0012 -0.0034  0.0335
```

The traces are 4.5385 + 0.1846 = 4.7231.

With the density held, and LDAUU = 0.1 and LDAUJ = 0.1:

```
DAV:   5    -0.529913307575E+03   -0.15314E-06   -0.15313E-06  4112   0.182E-02
DAV:   6    -0.529913307694E+03   -0.11927E-06   -0.11920E-06  4112   0.143E-02
   1 F= -.52991331E+03 E0= -.52991331E+03  d E =-.439216E-12  mag=    48.0000

 total charge
# of ion       s       p       d       f       tot
    1        2.086   6.059   4.718   0.012  12.875
   30        2.086   6.059   4.710   0.012  12.867
   31        2.086   6.059   4.710   0.012  12.867
   32        2.086   6.059   4.710   0.012  12.867

 magnetization (x)
# of ion       s       p       d       f       tot
    1        0.018   0.021   4.341   0.001   4.381
   30        0.018   0.021   4.339   0.001   4.380
   31        0.018   0.021   4.339   0.001   4.380
   32        0.018   0.021   4.339   0.001   4.380
```

With the density held, and LDAUU = -0.1 and LDAUJ = -0.1:

```
DAV:   5    -0.528966810222E+03   -0.14974E-06   -0.14967E-06  4136   0.180E-02
DAV:   6    -0.528966810338E+03   -0.11689E-06   -0.11664E-06  4136   0.141E-02
   1 F= -.52896681E+03 E0= -.52896681E+03  d E =-.114001E-69  mag=    48.0000

 total charge
# of ion       s       p       d       f       tot
    1        2.086   6.059   4.701   0.012  12.858
   30        2.086   6.059   4.710   0.012  12.867
   31        2.086   6.059   4.710   0.012  12.867
   32        2.086   6.059   4.710   0.012  12.867

 magnetization (x)
# of ion       s       p       d       f       tot
    1        0.018   0.022   4.337   0.001   4.378
   30        0.018   0.021   4.339   0.001   4.380
   31        0.018   0.021   4.339   0.001   4.380
   32        0.018   0.021   4.339   0.001   4.380
```

Self-consistent, with LDAUU = 0.1 and LDAUJ = 0.1:

```
DAV:  10    -0.529913095519E+03    0.13106E-05   -0.10952E-06  5488   0.176E-02    0.810E-03
DAV:  11    -0.529913095612E+03   -0.92376E-07   -0.47403E-07  4648   0.151E-02
   1 F= -.52991310E+03 E0= -.52991310E+03  d E =-.550316E-12  mag=    48.0000

spin component  1
  0.9155  0.0097 -0.0103  0.0012  0.0095
  0.0097  0.9079  0.0151 -0.0068  0.0073
 -0.0103  0.0151  0.9145 -0.0064 -0.0026
  0.0012 -0.0068 -0.0064  0.9029 -0.0028
  0.0095  0.0073 -0.0026 -0.0028  0.9060
spin component  2
  0.0510  0.0067 -0.0117 -0.0027  0.0236
  0.0067  0.0349  0.0209 -0.0052  0.0074
 -0.0117  0.0209  0.0478 -0.0079 -0.0012
 -0.0027 -0.0052 -0.0079  0.0221 -0.0035
  0.0236  0.0074 -0.0012 -0.0035  0.0346
```

The traces are 4.5468 + 0.1904 = 4.7372.

Self-consistent, with LDAUU = -0.1 and LDAUJ = -0.1:

```
DAV:   9    -0.528966644111E+03   -0.59057E-06   -0.77197E-07  5024   0.141E-02    0.104E-03
DAV:  10    -0.528966644027E+03    0.83535E-07   -0.69473E-07  4672   0.949E-03
   1 F= -.52896664E+03 E0= -.52896664E+03  d E =-.979920E-73  mag=    48.0000

spin component  1
  0.9144  0.0099 -0.0104  0.0013  0.0095
  0.0099  0.9068  0.0152 -0.0069  0.0075
 -0.0104  0.0152  0.9134 -0.0065 -0.0025
  0.0013 -0.0069 -0.0065  0.9018 -0.0028
  0.0095  0.0075 -0.0025 -0.0028  0.9049
spin component  2
  0.0500  0.0066 -0.0115 -0.0027  0.0231
  0.0066  0.0342  0.0205 -0.0051  0.0072
 -0.0115  0.0205  0.0468 -0.0078 -0.0012
 -0.0027 -0.0051 -0.0078  0.0216 -0.0034
  0.0231  0.0072 -0.0012 -0.0034  0.0339
```

The traces are 4.5413 + 0.1865 = 4.7278.

With the density held, and LDAUU = 0.2 and LDAUJ = -0.2:

```
DAV:   5    -0.530312436851E+03   -0.37481E-06   -0.37524E-06  5208   0.238E-02
DAV:   6    -0.530312437013E+03   -0.16258E-06   -0.16256E-06  4376   0.165E-02
   1 F= -.53031244E+03 E0= -.53031244E+03  d E =-.237747E-12  mag=    48.0000

 total charge
# of ion       s       p       d       f       tot
    1        2.086   6.059   4.713   0.012  12.870
   30        2.086   6.059   4.710   0.012  12.867
   31        2.086   6.059   4.710   0.012  12.867
   32        2.086   6.059   4.710   0.012  12.867

 magnetization (x)
# of ion       s       p       d       f       tot
    1        0.018   0.021   4.356   0.001   4.396
   30        0.018   0.021   4.339   0.001   4.380
   31        0.018   0.021   4.339   0.001   4.380
   32        0.018   0.021   4.339   0.001   4.380
```

With the density held, and LDAUU = -0.2 and LDAUJ = 0.2:

```
DAV:   5    -0.528570269004E+03   -0.41988E-06   -0.41987E-06  5104   0.242E-02
DAV:   6    -0.528570269178E+03   -0.17353E-06   -0.17332E-06  4224   0.166E-02
   1 F= -.52857027E+03 E0= -.52857027E+03  d E =-.287734E-57  mag=    48.0000

 total charge
# of ion       s       p       d       f       tot
    1        2.086   6.059   4.706   0.012  12.863
   30        2.086   6.059   4.710   0.012  12.867
   31        2.086   6.059   4.710   0.012  12.867
   32        2.086   6.059   4.710   0.012  12.867

 magnetization (x)
# of ion       s       p       d       f       tot
    1        0.018   0.022   4.322   0.001   4.362
   30        0.018   0.021   4.339   0.001   4.380
   31        0.018   0.022   4.339   0.001   4.380
   32        0.018   0.021   4.339   0.001   4.380
```

Self-consistent, with LDAUU = 0.2 and LDAUJ = -0.2:

```
DAV:   9    -0.530312483864E+03   -0.29683E-06   -0.80951E-07  5536   0.134E-02    0.197E-03
DAV:  10    -0.530312484034E+03   -0.17030E-06   -0.52475E-07  4744   0.832E-03
   1 F= -.53031248E+03 E0= -.53031248E+03  d E =-.327620E-12  mag=    48.0000

spin component  1
  0.9168  0.0094 -0.0103  0.0012  0.0097
  0.0094  0.9094  0.0149 -0.0067  0.0071
 -0.0103  0.0149  0.9157 -0.0063 -0.0026
  0.0012 -0.0067 -0.0063  0.9041 -0.0028
  0.0097  0.0071 -0.0026 -0.0028  0.9074
spin component  2
  0.0485  0.0064 -0.0111 -0.0026  0.0224
  0.0064  0.0332  0.0199 -0.0050  0.0070
 -0.0111  0.0199  0.0453 -0.0075 -0.0012
 -0.0026 -0.0050 -0.0075  0.0209 -0.0033
  0.0224  0.0070 -0.0012 -0.0033  0.0328
```

The traces are 4.5534 + 0.1807 = 4.7341.

Self-consistent, with LDAUU = -0.2 and LDAUJ = 0.2:

```
DAV:   9    -0.528570324223E+03    0.61416E-07   -0.77735E-07  5216   0.132E-02    0.287E-03
DAV:  10    -0.528570324066E+03    0.15680E-06   -0.48029E-07  4664   0.862E-03
   1 F= -.52857032E+03 E0= -.52857032E+03  d E =-.210223E-58  mag=    48.0000

spin component  1
  0.9129  0.0102 -0.0105  0.0014  0.0093
  0.0102  0.9052  0.0153 -0.0070  0.0077
 -0.0105  0.0153  0.9121 -0.0066 -0.0024
  0.0014 -0.0070 -0.0066  0.9006 -0.0029
  0.0093  0.0077 -0.0024 -0.0029  0.9034
spin component  2
  0.0527  0.0069 -0.0120 -0.0028  0.0243
  0.0069  0.0360  0.0216 -0.0053  0.0076
 -0.0120  0.0216  0.0494 -0.0082 -0.0012
 -0.0028 -0.0053 -0.0082  0.0230 -0.0036
  0.0243  0.0076 -0.0012 -0.0036  0.0358
```

The traces are 4.5342 + 0.1969 = 4.7311.

For shifts of ±0.2 eV, χ₀ = (4.727 − 4.693) / 0.4 = 0.08500 and χ = (4.7420 − 4.7231) / 0.4 = 0.04725 electrons per eV. So U = 1/χ − 1/χ₀ = 21.16 − 11.76 = 9.40 eV, which the rounding of the printed numbers leaves uncertain by 0.20.

The energy falls by Nα + χα²/2, so the last cycles' energies give the same quantities by another road: χ₀ = (2 × (-529.4396284) − (-530.3878453) − (-528.4948609)) / 0.2² = 0.08623, and χ = (2 × (-529.4396278) − (-530.3870219) − (-528.4941221)) / 0.2² = 0.04721. From these U = 9.59 eV.

For shifts of ±0.1 eV, χ₀ = (4.718 − 4.701) / 0.2 = 0.08500 and χ = (4.7372 − 4.7278) / 0.2 = 0.04700 electrons per eV. So U = 1/χ − 1/χ₀ = 21.28 − 11.76 = 9.51 eV, which the rounding of the printed numbers leaves uncertain by 0.41.

The energy falls by Nα + χα²/2, so the last cycles' energies give the same quantities by another road: χ₀ = (2 × (-529.4396284) − (-529.9133077) − (-528.9668103)) / 0.1² = 0.08612, and χ = (2 × (-529.4396278) − (-529.9130956) − (-528.9666440)) / 0.1² = 0.04841. From these U = 9.05 eV.

For Hund's J the two spins are counted apart. With the density held they are half the sum and half the difference of the charge and the moment.

| Run | Lowering of ↑ (eV) | Of ↓ (eV) | ↑ electrons | ↓ electrons |
| --- | --- | --- | --- | --- |
| bare | 0.2 | 0.2 | 4.5345 | 0.1925 |
| bare | -0.2 | -0.2 | 4.5140 | 0.1790 |
| bare | 0.2 | -0.2 | 4.5345 | 0.1785 |
| bare | -0.2 | 0.2 | 4.5140 | 0.1920 |
| screened | 0.2 | 0.2 | 4.5495 | 0.1925 |
| screened | -0.2 | -0.2 | 4.5385 | 0.1846 |
| screened | 0.2 | -0.2 | 4.5534 | 0.1807 |
| screened | -0.2 | 0.2 | 4.5342 | 0.1969 |

Half the sum of the two kinds of shift's slopes is the answer to ↑ alone, and half their difference that to ↓ alone. With a row for each spin that answers and a column for each that is shifted, χ₀ = [[0.0512, 0.0000], [0.0000, 0.0338]] and χ = [[0.0377, -0.0102], [-0.0104, 0.0301]]. Then f = χ⁻¹ − χ₀⁻¹ = [[9.71, 9.94], [10.06, 6.99]] eV, and J = (f↑↓ + f↓↑ − f↑↑ − f↓↓) / 4 = 0.83 eV. With no numerical error f↑↓ and f↓↑ would be equal. That formula weighs the two spins equally. Under opposite shifts they really change by a = 0.0480 and b = -0.0405 per eV, and with those weights J = −((f↑↑ − f↓↑)a + (f↑↓ − f↓↓)b) / (2(a − b)) = 0.77 eV. The latter is the one quoted, and moving the printed numbers at random by their rounding moves it by 0.162 eV.

#### Mn (atom 21), in a cell of 64 atoms

The cell is the primitive one repeated 2×1×1, which puts the shifted atom's nearest image 7.25 Å away, and the k-mesh is 2×2×2. The shifted atom is made a species of its own, so these outputs number the ions anew, with it as ion 1. Of the other Mn, ion 58 lies 5.83 Å from it, ion 59 lies 3.63 Å from it, ion 60 lies 6.22 Å from it, ion 61 lies 5.27 Å from it, ion 62 lies 5.86 Å from it, ion 63 lies 6.37 Å from it, ion 64 lies 6.22 Å from it.

The main lines of the ground state's input and its cycles, both from its last start if it needed several, the shell's occupation matrix for each spin, and the charges and moments:

```
ENCUT = 500
LASPH = True
LMAXMIX = 6
EDIFF = 1.28e-06
ISMEAR = 0
SIGMA = 0.03
ISPIN = 2
METAGGA = R2SCAN
LDAU = True
LDAUTYPE = 3
LDAUL = 2 -1 -1 -1 2
LDAUU = 0 0 0 0 0
LDAUJ = 0 0 0 0 0
ISTART = 0
ICHARG = 2
```

```
       N       E                     dE             d eps       ncg     rms          rms(c)
DAV:   1     0.158745603939E+05    0.15875E+05   -0.16472E+05 27450   0.100E+04
DAV:   2     0.581524134354E+04   -0.10059E+05   -0.81104E+04 18750   0.199E+03
DAV:   3     0.905755823250E+03   -0.49095E+04   -0.44383E+04 20805   0.648E+02
DAV:   4    -0.706386246016E+03   -0.16121E+04   -0.14171E+04 28275   0.483E+02
DAV:   5    -0.113065472753E+04   -0.42427E+03   -0.38638E+03 28635   0.359E+02
DAV:   6    -0.125030613304E+04   -0.11965E+03   -0.11293E+03 28710   0.205E+02    0.123E+03
DAV:   7    -0.103813234172E+04    0.21217E+03   -0.54140E+02 25710   0.168E+02    0.291E+02
DAV:   8    -0.105258948510E+04   -0.14457E+02   -0.20097E+02 28800   0.899E+01    0.255E+02
DAV:   9    -0.105196211645E+04    0.62737E+00   -0.80095E+01 27840   0.794E+01    0.436E+01
DAV:  10    -0.105665221270E+04   -0.46901E+01   -0.49979E+01 28230   0.419E+01    0.495E+01
DAV:  11    -0.105805109913E+04   -0.13989E+01   -0.11579E+01 28800   0.263E+01    0.646E+01
DAV:  12    -0.105836979690E+04   -0.31870E+00   -0.34631E+00 28755   0.141E+01    0.975E+01
DAV:  13    -0.105851401398E+04   -0.14422E+00   -0.21465E+00 26745   0.153E+01    0.453E+01
DAV:  14    -0.105873567768E+04   -0.22166E+00   -0.19679E+00 28770   0.810E+00    0.234E+01
DAV:  15    -0.105879255355E+04   -0.56876E-01   -0.81112E-01 27870   0.687E+00    0.123E+01
DAV:  16    -0.105876669169E+04    0.25862E-01   -0.46221E-01 26820   0.546E+00    0.129E+01
DAV:  17    -0.105877253776E+04   -0.58461E-02   -0.43262E-01 27480   0.512E+00    0.768E+00
DAV:  18    -0.105880288170E+04   -0.30344E-01   -0.32156E-01 28785   0.339E+00    0.549E+00
DAV:  19    -0.105882307975E+04   -0.20198E-01   -0.20017E-01 28785   0.297E+00    0.517E+00
DAV:  20    -0.105883835439E+04   -0.15275E-01   -0.15285E-01 28485   0.242E+00    0.430E+00
DAV:  21    -0.105885085634E+04   -0.12502E-01   -0.12650E-01 28725   0.212E+00    0.246E+00
DAV:  22    -0.105886019497E+04   -0.93386E-02   -0.92751E-02 28755   0.185E+00    0.697E-01
DAV:  23    -0.105886710690E+04   -0.69119E-02   -0.69654E-02 28800   0.162E+00    0.643E-01
DAV:  24    -0.105887224961E+04   -0.51427E-02   -0.51502E-02 28770   0.135E+00    0.781E-01
DAV:  25    -0.105887614072E+04   -0.38911E-02   -0.39669E-02 28770   0.119E+00    0.634E-01
DAV:  26    -0.105887920079E+04   -0.30601E-02   -0.30388E-02 28800   0.105E+00    0.562E-01
DAV:  27    -0.105888144545E+04   -0.22447E-02   -0.22736E-02 28695   0.879E-01    0.625E-01
DAV:  28    -0.105888305907E+04   -0.16136E-02   -0.16109E-02 28005   0.790E-01    0.190E-01
DAV:  29    -0.105888433340E+04   -0.12743E-02   -0.12820E-02 28440   0.637E-01    0.189E-01
DAV:  30    -0.105888532565E+04   -0.99225E-03   -0.96931E-03 28755   0.585E-01    0.273E-01
DAV:  31    -0.105888604493E+04   -0.71927E-03   -0.73944E-03 28680   0.480E-01    0.279E-01
DAV:  32    -0.105888662350E+04   -0.57858E-03   -0.57011E-03 28665   0.431E-01    0.294E-01
DAV:  33    -0.105888706326E+04   -0.43976E-03   -0.45160E-03 28800   0.375E-01    0.291E-01
DAV:  34    -0.105888741126E+04   -0.34800E-03   -0.34254E-03 28665   0.331E-01    0.293E-01
DAV:  35    -0.105888764702E+04   -0.23576E-03   -0.25226E-03 28020   0.284E-01    0.300E-01
DAV:  36    -0.105888784282E+04   -0.19580E-03   -0.19314E-03 27720   0.234E-01    0.245E-01
DAV:  37    -0.105888798910E+04   -0.14628E-03   -0.14676E-03 27645   0.218E-01    0.218E-01
DAV:  38    -0.105888810767E+04   -0.11857E-03   -0.11395E-03 28500   0.176E-01    0.152E-01
DAV:  39    -0.105888818568E+04   -0.78013E-04   -0.84131E-04 27555   0.165E-01    0.124E-01
DAV:  40    -0.105888824902E+04   -0.63341E-04   -0.65163E-04 25755   0.132E-01    0.105E-01
DAV:  41    -0.105888829376E+04   -0.44740E-04   -0.51090E-04 25680   0.125E-01    0.871E-02
DAV:  42    -0.105888833314E+04   -0.39376E-04   -0.40632E-04 25920   0.103E-01    0.765E-02
DAV:  43    -0.105888836142E+04   -0.28280E-04   -0.32062E-04 25320   0.968E-02    0.737E-02
DAV:  44    -0.105888838689E+04   -0.25474E-04   -0.25671E-04 24420   0.794E-02    0.688E-02
DAV:  45    -0.105888840392E+04   -0.17030E-04   -0.20129E-04 23190   0.755E-02    0.682E-02
DAV:  46    -0.105888841702E+04   -0.13094E-04   -0.16372E-04 20925   0.623E-02    0.627E-02
DAV:  47    -0.105888842328E+04   -0.62610E-05   -0.12902E-04 21165   0.672E-02    0.516E-02
DAV:  48    -0.105888843112E+04   -0.78455E-05   -0.10415E-04 20985   0.490E-02    0.286E-02
DAV:  49    -0.105888843728E+04   -0.61558E-05   -0.84598E-05 19875   0.461E-02    0.186E-02
DAV:  50    -0.105888844374E+04   -0.64633E-05   -0.70531E-05 18510   0.382E-02    0.193E-02
DAV:  51    -0.105888844844E+04   -0.46932E-05   -0.57860E-05 17010   0.365E-02    0.168E-02
DAV:  52    -0.105888845057E+04   -0.21306E-05   -0.44588E-05 16635   0.302E-02    0.933E-03
DAV:  53    -0.105888845302E+04   -0.24535E-05   -0.33308E-05 16035   0.309E-02    0.737E-03
DAV:  54    -0.105888845564E+04   -0.26169E-05   -0.27918E-05 15225   0.235E-02    0.624E-03
DAV:  55    -0.105888845769E+04   -0.20570E-05   -0.21767E-05 14460   0.224E-02    0.659E-03
DAV:  56    -0.105888845919E+04   -0.14980E-05   -0.16388E-05 13785   0.180E-02    0.576E-03
DAV:  57    -0.105888846045E+04   -0.12606E-05   -0.13072E-05 13215   0.169E-02    0.545E-03
DAV:  58    -0.105888846128E+04   -0.82412E-06   -0.99224E-06 12195   0.149E-02
   1 F= -.10588885E+04 E0= -.10588885E+04  d E =-.708669E-38  mag=    96.0000
```

```
spin component  1
  0.9149  0.0098 -0.0104  0.0013  0.0095
  0.0098  0.9074  0.0151 -0.0068  0.0074
 -0.0104  0.0151  0.9139 -0.0064 -0.0026
  0.0013 -0.0068 -0.0064  0.9024 -0.0028
  0.0095  0.0074 -0.0026 -0.0028  0.9054
spin component  2
  0.0505  0.0066 -0.0116 -0.0027  0.0234
  0.0066  0.0345  0.0207 -0.0051  0.0073
 -0.0116  0.0207  0.0473 -0.0078 -0.0012
 -0.0027 -0.0051 -0.0078  0.0219 -0.0034
  0.0234  0.0073 -0.0012 -0.0034  0.0342
```

```
 total charge
# of ion       s       p       d       f       tot
    1        2.086   6.059   4.710   0.012  12.867
   58        2.086   6.059   4.710   0.012  12.867
   59        2.086   6.059   4.710   0.012  12.867
   60        2.086   6.059   4.710   0.012  12.867
   61        2.086   6.059   4.710   0.012  12.867
   62        2.086   6.059   4.710   0.012  12.867
   63        2.086   6.059   4.710   0.012  12.867
   64        2.086   6.059   4.710   0.012  12.867

 magnetization (x)
# of ion       s       p       d       f       tot
    1        0.018   0.021   4.339   0.001   4.380
   58        0.018   0.021   4.339   0.001   4.380
   59        0.018   0.021   4.339   0.001   4.380
   60        0.018   0.021   4.339   0.001   4.380
   61        0.018   0.021   4.339   0.001   4.380
   62        0.018   0.021   4.339   0.001   4.380
   63        0.018   0.021   4.339   0.001   4.380
   64        0.018   0.021   4.339   0.001   4.380
```

The two traces add to 4.5440 + 0.1884 = 4.7324 d electrons. The table of charges is a slightly different projection, and has 4.710. A run with the density held has this input, and a self-consistent one ICHARG = 1 in place of 11:

```
ENCUT = 500
LASPH = True
LMAXMIX = 6
EDIFF = 1.28e-06
ISMEAR = 0
SIGMA = 0.03
ISPIN = 2
METAGGA = R2SCAN
LDAU = True
LDAUTYPE = 3
LDAUL = 2 -1 -1 -1 2
LDAUU = 0.2 0.0 0.0 0.0 0.0
LDAUJ = 0.2 0.0 0.0 0.0 0.0
ISTART = 1
ICHARG = 11
```

With the density held, and LDAUU = 0 and LDAUJ = 0, which should give back the ground state:

```
DAV:   5    -0.105888846294E+04   -0.11128E-06   -0.11157E-06  8685   0.877E-03
DAV:   6    -0.105888846303E+04   -0.97411E-07   -0.97015E-07  8685   0.879E-03
   1 F= -.10588885E+04 E0= -.10588885E+04  d E =-.116532E-31  mag=    96.0000

 total charge
# of ion       s       p       d       f       tot
    1        2.086   6.059   4.710   0.012  12.867
   58        2.086   6.059   4.710   0.012  12.867
   59        2.086   6.059   4.710   0.012  12.867
   60        2.086   6.059   4.710   0.012  12.867
   61        2.086   6.059   4.710   0.012  12.867
   62        2.086   6.059   4.710   0.012  12.867
   63        2.086   6.059   4.710   0.012  12.867
   64        2.086   6.059   4.710   0.012  12.867

 magnetization (x)
# of ion       s       p       d       f       tot
    1        0.018   0.021   4.339   0.001   4.380
   58        0.018   0.021   4.339   0.001   4.380
   59        0.018   0.021   4.339   0.001   4.380
   60        0.018   0.021   4.339   0.001   4.380
   61        0.018   0.021   4.339   0.001   4.380
   62        0.018   0.021   4.339   0.001   4.380
   63        0.018   0.021   4.339   0.001   4.380
   64        0.018   0.021   4.339   0.001   4.380
```

With the density held, and LDAUU = 0.2 and LDAUJ = 0.2:

```
DAV:   5    -0.105983667623E+04   -0.38423E-06   -0.38408E-06  9675   0.183E-02
DAV:   6    -0.105983667648E+04   -0.24489E-06   -0.24452E-06  8685   0.135E-02
   1 F= -.10598367E+04 E0= -.10598367E+04  d E =-.450349E-33  mag=    96.0000

 total charge
# of ion       s       p       d       f       tot
    1        2.086   6.059   4.727   0.012  12.884
   58        2.086   6.059   4.710   0.012  12.867
   59        2.086   6.059   4.710   0.012  12.867
   60        2.086   6.059   4.710   0.012  12.867
   61        2.086   6.059   4.710   0.012  12.867
   62        2.086   6.059   4.710   0.012  12.867
   63        2.086   6.059   4.710   0.012  12.867
   64        2.086   6.059   4.710   0.012  12.867

 magnetization (x)
# of ion       s       p       d       f       tot
    1        0.018   0.021   4.342   0.001   4.383
   58        0.018   0.021   4.339   0.001   4.380
   59        0.018   0.021   4.339   0.001   4.380
   60        0.018   0.021   4.339   0.001   4.380
   61        0.018   0.021   4.339   0.001   4.380
   62        0.018   0.021   4.339   0.001   4.380
   63        0.018   0.021   4.339   0.001   4.380
   64        0.018   0.021   4.339   0.001   4.380
```

With the density held, and LDAUU = -0.2 and LDAUJ = -0.2:

```
DAV:   5    -0.105794370381E+04   -0.46923E-06   -0.46929E-06  9930   0.190E-02
DAV:   6    -0.105794370406E+04   -0.25191E-06   -0.25155E-06  8775   0.137E-02
   1 F= -.10579437E+04 E0= -.10579437E+04  d E =-.159447E-24  mag=    96.0000

 total charge
# of ion       s       p       d       f       tot
    1        2.086   6.059   4.693   0.012  12.850
   58        2.086   6.059   4.710   0.012  12.867
   59        2.086   6.059   4.710   0.012  12.867
   60        2.086   6.059   4.710   0.012  12.867
   61        2.086   6.059   4.710   0.012  12.867
   62        2.086   6.059   4.710   0.012  12.867
   63        2.086   6.059   4.710   0.012  12.867
   64        2.086   6.059   4.710   0.012  12.867

 magnetization (x)
# of ion       s       p       d       f       tot
    1        0.018   0.022   4.335   0.001   4.376
   58        0.018   0.021   4.339   0.001   4.380
   59        0.018   0.021   4.339   0.001   4.380
   60        0.018   0.021   4.339   0.001   4.380
   61        0.018   0.021   4.339   0.001   4.380
   62        0.018   0.021   4.339   0.001   4.380
   63        0.018   0.021   4.339   0.001   4.380
   64        0.018   0.021   4.339   0.001   4.380
```

Self-consistent, with LDAUU = 0.2 and LDAUJ = 0.2:

```
DAV:   9    -0.105983584502E+04   -0.80651E-06   -0.14212E-06 10785   0.910E-03    0.167E-03
DAV:  10    -0.105983584589E+04   -0.86422E-06   -0.64810E-07  9495   0.864E-03
   1 F= -.10598358E+04 E0= -.10598358E+04  d E =-.385040E-29  mag=    96.0000

spin component  1
  0.9160  0.0096 -0.0103  0.0012  0.0096
  0.0096  0.9085  0.0150 -0.0067  0.0072
 -0.0103  0.0150  0.9149 -0.0063 -0.0026
  0.0012 -0.0067 -0.0063  0.9034 -0.0028
  0.0096  0.0072 -0.0026 -0.0028  0.9065
spin component  2
  0.0516  0.0068 -0.0118 -0.0028  0.0238
  0.0068  0.0353  0.0212 -0.0052  0.0074
 -0.0118  0.0212  0.0483 -0.0080 -0.0012
 -0.0028 -0.0052 -0.0080  0.0224 -0.0035
  0.0238  0.0074 -0.0012 -0.0035  0.0350
```

The traces are 4.5493 + 0.1926 = 4.7419.

Self-consistent, with LDAUU = -0.2 and LDAUJ = -0.2:

```
DAV:   9    -0.105794295271E+04    0.32989E-06   -0.13718E-06 10305   0.985E-03    0.279E-03
DAV:  10    -0.105794295274E+04   -0.31345E-07   -0.66085E-07  9660   0.923E-03
   1 F= -.10579430E+04 E0= -.10579430E+04  d E =-.560406E-24  mag=    96.0000

spin component  1
  0.9138  0.0100 -0.0105  0.0014  0.0094
  0.0100  0.9062  0.0153 -0.0069  0.0076
 -0.0105  0.0153  0.9129 -0.0065 -0.0025
  0.0014 -0.0069 -0.0065  0.9013 -0.0029
  0.0094  0.0076 -0.0025 -0.0029  0.9043
spin component  2
  0.0495  0.0065 -0.0113 -0.0026  0.0229
  0.0065  0.0339  0.0203 -0.0051  0.0071
 -0.0113  0.0203  0.0463 -0.0077 -0.0012
 -0.0026 -0.0051 -0.0077  0.0214 -0.0034
  0.0229  0.0071 -0.0012 -0.0034  0.0335
```

The traces are 4.5385 + 0.1846 = 4.7231.

With the density held, and LDAUU = 0.2 and LDAUJ = -0.2:

```
DAV:   5    -0.105976127153E+04   -0.38759E-06   -0.38749E-06  9810   0.184E-02
DAV:   6    -0.105976127178E+04   -0.24396E-06   -0.24407E-06  8775   0.135E-02
   1 F= -.10597613E+04 E0= -.10597613E+04  d E =-.201508E-33  mag=    96.0000

 total charge
# of ion       s       p       d       f       tot
    1        2.086   6.059   4.713   0.012  12.870
   58        2.086   6.059   4.710   0.012  12.867
   59        2.086   6.059   4.710   0.012  12.867
   60        2.086   6.059   4.710   0.012  12.867
   61        2.086   6.059   4.710   0.012  12.867
   62        2.086   6.059   4.710   0.012  12.867
   63        2.086   6.059   4.710   0.012  12.867
   64        2.086   6.059   4.710   0.012  12.867

 magnetization (x)
# of ion       s       p       d       f       tot
    1        0.018   0.021   4.356   0.001   4.396
   58        0.018   0.021   4.339   0.001   4.380
   59        0.018   0.021   4.339   0.001   4.380
   60        0.018   0.021   4.339   0.001   4.380
   61        0.018   0.021   4.339   0.001   4.380
   62        0.018   0.021   4.339   0.001   4.380
   63        0.018   0.021   4.339   0.001   4.380
   64        0.018   0.021   4.339   0.001   4.380
```

With the density held, and LDAUU = -0.2 and LDAUJ = 0.2:

```
DAV:   5    -0.105801910851E+04   -0.46587E-06   -0.46588E-06  9795   0.189E-02
DAV:   6    -0.105801910876E+04   -0.25166E-06   -0.25201E-06  8685   0.137E-02
   1 F= -.10580191E+04 E0= -.10580191E+04  d E =-.314366E-24  mag=    96.0000

 total charge
# of ion       s       p       d       f       tot
    1        2.086   6.059   4.706   0.012  12.863
   58        2.086   6.059   4.710   0.012  12.867
   59        2.086   6.059   4.710   0.012  12.867
   60        2.086   6.059   4.710   0.012  12.867
   61        2.086   6.059   4.710   0.012  12.867
   62        2.086   6.059   4.710   0.012  12.867
   63        2.086   6.059   4.710   0.012  12.867
   64        2.086   6.059   4.710   0.012  12.867

 magnetization (x)
# of ion       s       p       d       f       tot
    1        0.018   0.022   4.322   0.001   4.362
   58        0.018   0.021   4.339   0.001   4.380
   59        0.018   0.022   4.339   0.001   4.380
   60        0.018   0.021   4.339   0.001   4.380
   61        0.018   0.021   4.339   0.001   4.380
   62        0.018   0.021   4.339   0.001   4.380
   63        0.018   0.021   4.339   0.001   4.380
   64        0.018   0.021   4.339   0.001   4.380
```

Self-consistent, with LDAUU = 0.2 and LDAUJ = -0.2:

```
DAV:   9    -0.105976131070E+04    0.57304E-06   -0.14671E-06 10995   0.102E-02    0.161E-03
DAV:  10    -0.105976131085E+04   -0.15165E-06   -0.70038E-07  9105   0.740E-03
   1 F= -.10597613E+04 E0= -.10597613E+04  d E =-.130645E-29  mag=    96.0000

spin component  1
  0.9168  0.0094 -0.0103  0.0012  0.0097
  0.0094  0.9094  0.0149 -0.0067  0.0071
 -0.0103  0.0149  0.9157 -0.0063 -0.0026
  0.0012 -0.0067 -0.0063  0.9041 -0.0027
  0.0097  0.0071 -0.0026 -0.0027  0.9074
spin component  2
  0.0485  0.0064 -0.0111 -0.0026  0.0224
  0.0064  0.0332  0.0199 -0.0050  0.0070
 -0.0111  0.0199  0.0453 -0.0075 -0.0012
 -0.0026 -0.0050 -0.0075  0.0209 -0.0033
  0.0224  0.0070 -0.0012 -0.0033  0.0328
```

The traces are 4.5534 + 0.1807 = 4.7341.

Self-consistent, with LDAUU = -0.2 and LDAUJ = 0.2:

```
DAV:   9    -0.105801915424E+04   -0.15377E-05   -0.14674E-06  9705   0.937E-03    0.183E-03
DAV:  10    -0.105801915451E+04   -0.27270E-06   -0.75231E-07  9510   0.863E-03
   1 F= -.10580192E+04 E0= -.10580192E+04  d E =-.357421E-22  mag=    96.0000

spin component  1
  0.9129  0.0102 -0.0104  0.0014  0.0092
  0.0102  0.9053  0.0154 -0.0070  0.0077
 -0.0104  0.0154  0.9120 -0.0066 -0.0024
  0.0014 -0.0070 -0.0066  0.9006 -0.0029
  0.0092  0.0077 -0.0024 -0.0029  0.9034
spin component  2
  0.0527  0.0069 -0.0120 -0.0028  0.0243
  0.0069  0.0360  0.0216 -0.0053  0.0076
 -0.0120  0.0216  0.0494 -0.0082 -0.0012
 -0.0028 -0.0053 -0.0082  0.0230 -0.0036
  0.0243  0.0076 -0.0012 -0.0036  0.0357
```

The traces are 4.5342 + 0.1968 = 4.7310.

For shifts of ±0.2 eV, χ₀ = (4.727 − 4.693) / 0.4 = 0.08500 and χ = (4.7419 − 4.7231) / 0.4 = 0.04700 electrons per eV. So U = 1/χ − 1/χ₀ = 21.28 − 11.76 = 9.51 eV, which the rounding of the printed numbers leaves uncertain by 0.20.

The energy falls by Nα + χα²/2, so the last cycles' energies give the same quantities by another road: χ₀ = (2 × (-1058.8884630) − (-1059.8366765) − (-1057.9437041)) / 0.2² = 0.08636, and χ = (2 × (-1058.8884613) − (-1059.8358459) − (-1057.9429527)) / 0.2² = 0.04690. From these U = 9.74 eV.

For Hund's J the two spins are counted apart. With the density held they are half the sum and half the difference of the charge and the moment.

| Run | Lowering of ↑ (eV) | Of ↓ (eV) | ↑ electrons | ↓ electrons |
| --- | --- | --- | --- | --- |
| bare | 0.2 | 0.2 | 4.5345 | 0.1925 |
| bare | -0.2 | -0.2 | 4.5140 | 0.1790 |
| bare | 0.2 | -0.2 | 4.5345 | 0.1785 |
| bare | -0.2 | 0.2 | 4.5140 | 0.1920 |
| screened | 0.2 | 0.2 | 4.5493 | 0.1926 |
| screened | -0.2 | -0.2 | 4.5385 | 0.1846 |
| screened | 0.2 | -0.2 | 4.5534 | 0.1807 |
| screened | -0.2 | 0.2 | 4.5342 | 0.1968 |

Half the sum of the two kinds of shift's slopes is the answer to ↑ alone, and half their difference that to ↓ alone. With a row for each spin that answers and a column for each that is shifted, χ₀ = [[0.0512, 0.0000], [0.0000, 0.0338]] and χ = [[0.0375, -0.0105], [-0.0101, 0.0301]]. Then f = χ⁻¹ − χ₀⁻¹ = [[9.92, 10.26], [9.89, 7.01]] eV, and J = (f↑↓ + f↓↑ − f↑↑ − f↓↓) / 4 = 0.80 eV. With no numerical error f↑↓ and f↓↑ would be equal. That formula weighs the two spins equally. Under opposite shifts they really change by a = 0.0480 and b = -0.0403 per eV, and with those weights J = −((f↑↑ − f↓↑)a + (f↑↓ − f↓↓)b) / (2(a − b)) = 0.73 eV. The latter is the one quoted, and moving the printed numbers at random by their rounding moves it by 0.162 eV.

#### Gd (atom 29), in a cell of 32 atoms

The cell is the primitive one, which puts the shifted atom's nearest image 5.27 Å away, and the k-mesh is 3×2×2. The shifted atom is made a species of its own, so these outputs number the ions anew, with it as ion 1. Of the other Gd, ion 30 lies 6.46 Å from it, ion 31 lies 3.65 Å from it, ion 32 lies 5.73 Å from it.

The main lines of the ground state's input and its cycles, both from its last start if it needed several, the shell's occupation matrix for each spin, and the charges and moments:

```
ENCUT = 500
LASPH = True
LMAXMIX = 6
EDIFF = 6.4e-07
ISMEAR = 0
SIGMA = 0.03
ISPIN = 2
METAGGA = R2SCAN
LDAU = True
LDAUTYPE = 3
LDAUL = 3 -1 -1 -1 3
LDAUU = 0 0 0 0 0
LDAUJ = 0 0 0 0 0
ISTART = 0
ICHARG = 2
```

```
       N       E                     dE             d eps       ncg     rms          rms(c)
DAV:   1     0.778254534515E+04    0.77825E+04   -0.84565E+04 13592   0.100E+04
DAV:   2     0.280418627303E+04   -0.49784E+04   -0.40551E+04 10288   0.202E+03
DAV:   3     0.396252531849E+03   -0.24079E+04   -0.21812E+04 10936   0.663E+02
DAV:   4    -0.375194540603E+03   -0.77145E+03   -0.68461E+03 14072   0.477E+02
DAV:   5    -0.573453208147E+03   -0.19826E+03   -0.18197E+03 14288   0.361E+02
DAV:   6    -0.628447579064E+03   -0.54994E+02   -0.52068E+02 14272   0.197E+02    0.800E+02
DAV:   7    -0.519453953859E+03    0.10899E+03   -0.22722E+02 12704   0.171E+02    0.196E+02
DAV:   8    -0.526357818182E+03   -0.69039E+01   -0.98003E+01 14336   0.892E+01    0.171E+02
DAV:   9    -0.525935877584E+03    0.42194E+00   -0.39962E+01 13560   0.828E+01    0.230E+01
DAV:  10    -0.528374378342E+03   -0.24385E+01   -0.23825E+01 13984   0.399E+01    0.421E+01
DAV:  11    -0.529006371177E+03   -0.63199E+00   -0.52517E+00 14336   0.250E+01    0.529E+01
DAV:  12    -0.529165107509E+03   -0.15874E+00   -0.15733E+00 14312   0.134E+01    0.727E+01
DAV:  13    -0.529219385043E+03   -0.54278E-01   -0.11095E+00 13088   0.160E+01    0.420E+01
DAV:  14    -0.529368582649E+03   -0.14920E+00   -0.10225E+00 14240   0.921E+00    0.220E+01
DAV:  15    -0.529429601764E+03   -0.61019E-01   -0.51581E-01 14000   0.668E+00    0.174E+01
DAV:  16    -0.529409233559E+03    0.20368E-01   -0.22502E-01 13064   0.563E+00    0.201E+01
DAV:  17    -0.529386841703E+03    0.22392E-01   -0.22971E-01 13424   0.572E+00    0.180E+01
DAV:  18    -0.529385450742E+03    0.13910E-02   -0.21676E-01 13000   0.604E+00    0.310E+00
DAV:  19    -0.529404204940E+03   -0.18754E-01   -0.17905E-01 14208   0.299E+00    0.701E+00
DAV:  20    -0.529411197610E+03   -0.69927E-02   -0.87697E-02 13960   0.261E+00    0.627E+00
DAV:  21    -0.529418564550E+03   -0.73669E-02   -0.77219E-02 14312   0.220E+00    0.499E+00
DAV:  22    -0.529424034816E+03   -0.54703E-02   -0.57084E-02 14096   0.190E+00    0.342E+00
DAV:  23    -0.529428065673E+03   -0.40309E-02   -0.40735E-02 14288   0.172E+00    0.787E-01
DAV:  24    -0.529430950475E+03   -0.28848E-02   -0.28749E-02 14280   0.133E+00    0.835E-01
DAV:  25    -0.529433026731E+03   -0.20763E-02   -0.21190E-02 14272   0.121E+00    0.833E-01
DAV:  26    -0.529434795528E+03   -0.17688E-02   -0.17544E-02 14320   0.100E+00    0.592E-01
DAV:  27    -0.529436108631E+03   -0.13131E-02   -0.13284E-02 14320   0.969E-01    0.633E-01
DAV:  28    -0.529437061683E+03   -0.95305E-03   -0.95182E-03 14248   0.748E-01    0.580E-01
DAV:  29    -0.529437738305E+03   -0.67662E-03   -0.69224E-03 14296   0.699E-01    0.574E-01
DAV:  30    -0.529438240548E+03   -0.50224E-03   -0.50739E-03 14336   0.544E-01    0.583E-01
DAV:  31    -0.529438591467E+03   -0.35092E-03   -0.36503E-03 14336   0.520E-01    0.583E-01
DAV:  32    -0.529438843375E+03   -0.25191E-03   -0.25893E-03 14256   0.411E-01    0.593E-01
DAV:  33    -0.529439019691E+03   -0.17632E-03   -0.18672E-03 14008   0.370E-01    0.532E-01
DAV:  34    -0.529439164331E+03   -0.14464E-03   -0.14704E-03 14136   0.306E-01    0.525E-01
DAV:  35    -0.529439263837E+03   -0.99506E-04   -0.10657E-03 13912   0.283E-01    0.513E-01
DAV:  36    -0.529439344965E+03   -0.81128E-04   -0.81792E-04 13728   0.227E-01    0.508E-01
DAV:  37    -0.529439403569E+03   -0.58604E-04   -0.62731E-04 13560   0.211E-01    0.503E-01
DAV:  38    -0.529439457839E+03   -0.54270E-04   -0.44236E-04 12704   0.187E-01    0.411E-01
DAV:  39    -0.529439503187E+03   -0.45349E-04   -0.35248E-04 12496   0.172E-01    0.330E-01
DAV:  40    -0.529439545056E+03   -0.41869E-04   -0.26816E-04 12848   0.167E-01    0.224E-01
DAV:  41    -0.529439573370E+03   -0.28314E-04   -0.21641E-04 13240   0.145E-01    0.248E-01
DAV:  42    -0.529439591410E+03   -0.18040E-04   -0.18063E-04 13032   0.112E-01    0.265E-01
DAV:  43    -0.529439607850E+03   -0.16440E-04   -0.13745E-04 12408   0.970E-02    0.297E-01
DAV:  44    -0.529439619391E+03   -0.11541E-04   -0.10630E-04 12224   0.837E-02    0.313E-01
DAV:  45    -0.529439627346E+03   -0.79548E-05   -0.89391E-05 11208   0.719E-02    0.321E-01
DAV:  46    -0.529439636719E+03   -0.93736E-05   -0.68224E-05 10496   0.656E-02    0.328E-01
DAV:  47    -0.529439644944E+03   -0.82242E-05   -0.50123E-05 10536   0.655E-02    0.311E-01
DAV:  48    -0.529439647657E+03   -0.27137E-05   -0.40564E-05 10264   0.536E-02    0.291E-01
DAV:  49    -0.529439648748E+03   -0.10909E-05   -0.31074E-05 10216   0.473E-02    0.294E-01
DAV:  50    -0.529439647850E+03    0.89857E-06   -0.26460E-05 10336   0.555E-02    0.279E-01
DAV:  51    -0.529439648711E+03   -0.86152E-06   -0.22654E-05 10760   0.365E-02    0.282E-01
DAV:  52    -0.529439651053E+03   -0.23420E-05   -0.25093E-05 10824   0.740E-02    0.149E-01
DAV:  53    -0.529439654580E+03   -0.35269E-05   -0.24225E-05 11680   0.434E-02    0.155E-01
DAV:  54    -0.529439649955E+03    0.46255E-05   -0.15628E-05  9552   0.468E-02    0.154E-01
DAV:  55    -0.529439649707E+03    0.24700E-06   -0.12235E-05  9384   0.266E-02    0.161E-01
DAV:  56    -0.529439650176E+03   -0.46864E-06   -0.76035E-06  6976   0.246E-02    0.165E-01
DAV:  57    -0.529439649844E+03    0.33202E-06   -0.65507E-06  7336   0.271E-02    0.158E-01
DAV:  58    -0.529439650589E+03   -0.74440E-06   -0.61671E-06  7200   0.372E-02    0.170E-01
DAV:  59    -0.529439650206E+03    0.38204E-06   -0.47800E-06  6808   0.162E-02
   1 F= -.52943965E+03 E0= -.52943965E+03  d E =-.106913E-14  mag=    48.0000
```

```
spin component  1
  0.9816 -0.0003 -0.0003  0.0000 -0.0005  0.0004 -0.0003
 -0.0003  0.9824 -0.0002  0.0011  0.0000 -0.0017  0.0005
 -0.0003 -0.0002  0.9813 -0.0002 -0.0002  0.0001  0.0005
  0.0000  0.0011 -0.0002  0.9810  0.0001 -0.0011  0.0001
 -0.0005  0.0000 -0.0002  0.0001  0.9811 -0.0001  0.0005
  0.0004 -0.0017  0.0001 -0.0011 -0.0001  0.9824 -0.0002
 -0.0003  0.0005  0.0005  0.0001  0.0005 -0.0002  0.9811
spin component  2
  0.0086 -0.0008  0.0001 -0.0001 -0.0025  0.0015 -0.0002
 -0.0008  0.0127 -0.0008  0.0056  0.0011 -0.0059  0.0020
  0.0001 -0.0008  0.0089 -0.0013 -0.0001 -0.0000  0.0022
 -0.0001  0.0056 -0.0013  0.0072  0.0003 -0.0041  0.0004
 -0.0025  0.0011 -0.0001  0.0003  0.0066 -0.0006  0.0015
  0.0015 -0.0059 -0.0000 -0.0041 -0.0006  0.0103 -0.0005
 -0.0002  0.0020  0.0022  0.0004  0.0015 -0.0005  0.0084
```

```
 total charge
# of ion       s       p       d       f       tot
    1        1.946   5.349   0.336   6.929  14.560
   30        1.946   5.349   0.336   6.929  14.560
   31        1.946   5.349   0.336   6.929  14.559
   32        1.946   5.348   0.336   6.929  14.559

 magnetization (x)
# of ion       s       p       d       f       tot
    1       -0.031  -0.367   0.037   6.806   6.445
   30       -0.031  -0.367   0.037   6.806   6.445
   31       -0.031  -0.367   0.037   6.806   6.445
   32       -0.031  -0.366   0.037   6.806   6.445
```

The two traces add to 6.8709 + 0.0627 = 6.9336 f electrons. The table of charges is a slightly different projection, and has 6.929. A run with the density held has this input, and a self-consistent one ICHARG = 1 in place of 11:

```
ENCUT = 500
LASPH = True
LMAXMIX = 6
EDIFF = 6.4e-07
ISMEAR = 0
SIGMA = 0.03
ISPIN = 2
METAGGA = R2SCAN
LDAU = True
LDAUTYPE = 3
LDAUL = 3 -1 -1 -1 3
LDAUU = 0.2 0.0 0.0 0.0 0.0
LDAUJ = 0.2 0.0 0.0 0.0 0.0
ISTART = 1
ICHARG = 11
```

With the density held, and LDAUU = 0 and LDAUJ = 0, which should give back the ground state:

```
DAV:   5    -0.529439650310E+03   -0.45155E-07   -0.44928E-07  4136   0.103E-02
DAV:   6    -0.529439650352E+03   -0.41444E-07   -0.41353E-07  4136   0.833E-03
   1 F= -.52943965E+03 E0= -.52943965E+03  d E =-.148025E-12  mag=    48.0000

 total charge
# of ion       s       p       d       f       tot
    1        1.946   5.349   0.336   6.929  14.560
   30        1.946   5.349   0.336   6.929  14.560
   31        1.946   5.349   0.336   6.929  14.560
   32        1.946   5.348   0.336   6.929  14.559

 magnetization (x)
# of ion       s       p       d       f       tot
    1       -0.031  -0.367   0.037   6.806   6.445
   30       -0.031  -0.367   0.037   6.806   6.445
   31       -0.031  -0.367   0.037   6.806   6.445
   32       -0.031  -0.366   0.037   6.806   6.445
```

With the density held, and LDAUU = 0.2 and LDAUJ = 0.2:

```
DAV:   5    -0.530826981116E+03   -0.17981E-06   -0.17943E-06  4160   0.206E-02
DAV:   6    -0.530826981244E+03   -0.12843E-06   -0.12859E-06  4016   0.144E-02
   1 F= -.53082698E+03 E0= -.53082698E+03  d E =-.499549E-13  mag=    48.0000

 total charge
# of ion       s       p       d       f       tot
    1        1.946   5.349   0.336   6.935  14.566
   30        1.946   5.349   0.336   6.929  14.560
   31        1.946   5.349   0.336   6.929  14.560
   32        1.946   5.348   0.336   6.929  14.559

 magnetization (x)
# of ion       s       p       d       f       tot
    1       -0.031  -0.367   0.037   6.805   6.443
   30       -0.031  -0.367   0.037   6.806   6.445
   31       -0.031  -0.367   0.037   6.806   6.445
   32       -0.031  -0.366   0.037   6.806   6.445
```

With the density held, and LDAUU = -0.2 and LDAUJ = -0.2:

```
DAV:   5    -0.528053525023E+03   -0.18332E-06   -0.18383E-06  4160   0.202E-02
DAV:   6    -0.528053525152E+03   -0.12962E-06   -0.12955E-06  4016   0.147E-02
   1 F= -.52805353E+03 E0= -.52805353E+03  d E =-.445999E-13  mag=    48.0000

 total charge
# of ion       s       p       d       f       tot
    1        1.946   5.349   0.336   6.923  14.554
   30        1.946   5.349   0.336   6.929  14.560
   31        1.946   5.349   0.336   6.929  14.560
   32        1.946   5.348   0.336   6.929  14.559

 magnetization (x)
# of ion       s       p       d       f       tot
    1       -0.031  -0.367   0.037   6.807   6.446
   30       -0.031  -0.367   0.037   6.806   6.445
   31       -0.031  -0.367   0.037   6.806   6.445
   32       -0.031  -0.366   0.037   6.806   6.445
```

Self-consistent, with LDAUU = 0.2 and LDAUJ = 0.2:

```
DAV:   9    -0.530826926451E+03    0.42422E-06   -0.13245E-05 10976   0.428E-02    0.252E-01
DAV:  10    -0.530826926841E+03   -0.38929E-06   -0.57377E-06  9152   0.228E-02
   1 F= -.53082693E+03 E0= -.53082693E+03  d E =-.190131E-12  mag=    48.0000

spin component  1
  0.9819 -0.0003 -0.0003  0.0000 -0.0005  0.0004 -0.0003
 -0.0003  0.9828 -0.0002  0.0011  0.0000 -0.0017  0.0005
 -0.0003 -0.0002  0.9817 -0.0002 -0.0002  0.0001  0.0005
  0.0000  0.0011 -0.0002  0.9813  0.0001 -0.0011  0.0001
 -0.0005  0.0000 -0.0002  0.0001  0.9814 -0.0001  0.0005
  0.0004 -0.0017  0.0001 -0.0011 -0.0001  0.9827 -0.0002
 -0.0003  0.0005  0.0005  0.0001  0.0005 -0.0002  0.9814
spin component  2
  0.0090 -0.0008  0.0001 -0.0001 -0.0026  0.0016 -0.0002
 -0.0008  0.0133 -0.0009  0.0059  0.0012 -0.0062  0.0021
  0.0001 -0.0009  0.0094 -0.0014 -0.0001 -0.0000  0.0023
 -0.0001  0.0059 -0.0014  0.0075  0.0004 -0.0043  0.0004
 -0.0026  0.0012 -0.0001  0.0004  0.0070 -0.0006  0.0016
  0.0016 -0.0062 -0.0000 -0.0043 -0.0006  0.0108 -0.0005
 -0.0002  0.0021  0.0023  0.0004  0.0016 -0.0005  0.0088
```

The traces are 6.8732 + 0.0658 = 6.9390.

Self-consistent, with LDAUU = -0.2 and LDAUJ = -0.2:

```
DAV:   9    -0.528053429697E+03   -0.10858E-06   -0.32673E-06  7744   0.246E-02    0.419E-01
DAV:  10    -0.528053430322E+03   -0.62519E-06   -0.18005E-06  6392   0.185E-02
   1 F= -.52805343E+03 E0= -.52805343E+03  d E =-.198493E-12  mag=    48.0000

spin component  1
  0.9813 -0.0003 -0.0003  0.0000 -0.0005  0.0004 -0.0003
 -0.0003  0.9821 -0.0002  0.0011  0.0000 -0.0017  0.0005
 -0.0003 -0.0002  0.9811 -0.0002 -0.0003  0.0001  0.0005
  0.0000  0.0011 -0.0002  0.9807  0.0001 -0.0011  0.0001
 -0.0005  0.0000 -0.0003  0.0001  0.9808 -0.0001  0.0005
  0.0004 -0.0017  0.0001 -0.0011 -0.0001  0.9821 -0.0002
 -0.0003  0.0005  0.0005  0.0001  0.0005 -0.0002  0.9808
spin component  2
  0.0083 -0.0007  0.0001 -0.0001 -0.0023  0.0015 -0.0002
 -0.0007  0.0122 -0.0008  0.0053  0.0011 -0.0056  0.0019
  0.0001 -0.0008  0.0086 -0.0012 -0.0001 -0.0000  0.0021
 -0.0001  0.0053 -0.0012  0.0069  0.0003 -0.0039  0.0003
 -0.0023  0.0011 -0.0001  0.0003  0.0064 -0.0005  0.0015
  0.0015 -0.0056 -0.0000 -0.0039 -0.0005  0.0099 -0.0005
 -0.0002  0.0019  0.0021  0.0003  0.0015 -0.0005  0.0081
```

The traces are 6.8689 + 0.0604 = 6.9293.

With the density held, and LDAUU = 0.1 and LDAUJ = 0.1:

```
DAV:   5    -0.530133161052E+03   -0.12464E-06   -0.12455E-06  4040   0.177E-02
DAV:   6    -0.530133161142E+03   -0.90447E-07   -0.90539E-07  4040   0.126E-02
   1 F= -.53013316E+03 E0= -.53013316E+03  d E =-.915186E-13  mag=    48.0000

 total charge
# of ion       s       p       d       f       tot
    1        1.946   5.349   0.336   6.932  14.563
   30        1.946   5.349   0.336   6.929  14.560
   31        1.946   5.349   0.336   6.929  14.560
   32        1.946   5.348   0.336   6.929  14.559

 magnetization (x)
# of ion       s       p       d       f       tot
    1       -0.031  -0.367   0.037   6.805   6.444
   30       -0.031  -0.367   0.037   6.806   6.445
   31       -0.031  -0.367   0.037   6.806   6.445
   32       -0.031  -0.366   0.037   6.806   6.445
```

With the density held, and LDAUU = -0.1 and LDAUJ = -0.1:

```
DAV:   5    -0.528746440200E+03   -0.17065E-06   -0.17084E-06  4056   0.204E-02
DAV:   6    -0.528746440328E+03   -0.12825E-06   -0.12826E-06  4040   0.133E-02
   1 F= -.52874644E+03 E0= -.52874644E+03  d E =-.964320E-13  mag=    48.0000

 total charge
# of ion       s       p       d       f       tot
    1        1.946   5.349   0.336   6.926  14.557
   30        1.946   5.349   0.336   6.929  14.560
   31        1.946   5.349   0.336   6.929  14.560
   32        1.946   5.348   0.336   6.929  14.559

 magnetization (x)
# of ion       s       p       d       f       tot
    1       -0.031  -0.367   0.037   6.807   6.445
   30       -0.031  -0.367   0.037   6.806   6.445
   31       -0.031  -0.367   0.037   6.806   6.445
   32       -0.031  -0.366   0.037   6.806   6.445
```

Self-consistent, with LDAUU = 0.1 and LDAUJ = 0.1:

```
DAV:   9    -0.530133146162E+03   -0.22091E-06   -0.89599E-07  4864   0.113E-02    0.268E-01
DAV:  10    -0.530133146522E+03   -0.36003E-06   -0.69010E-07  4688   0.120E-02
   1 F= -.53013315E+03 E0= -.53013315E+03  d E =-.356056E-12  mag=    48.0000

spin component  1
  0.9818 -0.0003 -0.0003  0.0000 -0.0005  0.0004 -0.0003
 -0.0003  0.9826 -0.0002  0.0011  0.0000 -0.0017  0.0005
 -0.0003 -0.0002  0.9815 -0.0002 -0.0002  0.0001  0.0005
  0.0000  0.0011 -0.0002  0.9812  0.0001 -0.0011  0.0001
 -0.0005  0.0000 -0.0002  0.0001  0.9812 -0.0001  0.0005
  0.0004 -0.0017  0.0001 -0.0011 -0.0001  0.9825 -0.0002
 -0.0003  0.0005  0.0005  0.0001  0.0005 -0.0002  0.9812
spin component  2
  0.0088 -0.0008  0.0001 -0.0001 -0.0025  0.0016 -0.0002
 -0.0008  0.0130 -0.0008  0.0057  0.0011 -0.0060  0.0020
  0.0001 -0.0008  0.0091 -0.0013 -0.0001 -0.0000  0.0023
 -0.0001  0.0057 -0.0013  0.0073  0.0003 -0.0042  0.0004
 -0.0025  0.0011 -0.0001  0.0003  0.0068 -0.0006  0.0016
  0.0016 -0.0060 -0.0000 -0.0042 -0.0006  0.0105 -0.0005
 -0.0002  0.0020  0.0023  0.0004  0.0016 -0.0005  0.0086
```

The traces are 6.8720 + 0.0641 = 6.9361.

Self-consistent, with LDAUU = -0.1 and LDAUJ = -0.1:

```
DAV:  12    -0.528746398445E+03    0.15927E-05   -0.10454E-06  5120   0.165E-02    0.156E-02
DAV:  13    -0.528746397934E+03    0.51114E-06   -0.91133E-07  5144   0.117E-02
   1 F= -.52874640E+03 E0= -.52874640E+03  d E =-.203314E-11  mag=    48.0000

spin component  1
  0.9815 -0.0003 -0.0003  0.0000 -0.0005  0.0004 -0.0003
 -0.0003  0.9822 -0.0002  0.0011  0.0000 -0.0017  0.0005
 -0.0003 -0.0002  0.9812 -0.0002 -0.0003  0.0001  0.0004
  0.0000  0.0011 -0.0002  0.9809  0.0001 -0.0011  0.0001
 -0.0005  0.0000 -0.0003  0.0001  0.9809 -0.0001  0.0005
  0.0004 -0.0017  0.0001 -0.0011 -0.0001  0.9822 -0.0002
 -0.0003  0.0005  0.0004  0.0001  0.0005 -0.0002  0.9809
spin component  2
  0.0084 -0.0008  0.0001 -0.0001 -0.0024  0.0015 -0.0002
 -0.0008  0.0124 -0.0008  0.0054  0.0011 -0.0058  0.0019
  0.0001 -0.0008  0.0087 -0.0013 -0.0001 -0.0000  0.0022
 -0.0001  0.0054 -0.0013  0.0070  0.0003 -0.0040  0.0003
 -0.0024  0.0011 -0.0001  0.0003  0.0065 -0.0006  0.0015
  0.0015 -0.0058 -0.0000 -0.0040 -0.0006  0.0100 -0.0005
 -0.0002  0.0019  0.0022  0.0003  0.0015 -0.0005  0.0082
```

The traces are 6.8698 + 0.0612 = 6.9310.

With the density held, and LDAUU = 0.2 and LDAUJ = -0.2:

```
DAV:   5    -0.530801911221E+03   -0.18855E-06   -0.18876E-06  4160   0.210E-02
DAV:   6    -0.530801911357E+03   -0.13666E-06   -0.13662E-06  4016   0.146E-02
   1 F= -.53080191E+03 E0= -.53080191E+03  d E =-.430331E-13  mag=    48.0000

 total charge
# of ion       s       p       d       f       tot
    1        1.946   5.349   0.336   6.928  14.559
   30        1.946   5.349   0.336   6.929  14.560
   31        1.946   5.349   0.336   6.929  14.560
   32        1.946   5.348   0.336   6.929  14.559

 magnetization (x)
# of ion       s       p       d       f       tot
    1       -0.031  -0.367   0.037   6.812   6.450
   30       -0.031  -0.367   0.037   6.806   6.445
   31       -0.031  -0.367   0.037   6.806   6.445
   32       -0.031  -0.366   0.037   6.806   6.445
```

With the density held, and LDAUU = -0.2 and LDAUJ = 0.2:

```
DAV:   5    -0.528078594918E+03   -0.17462E-06   -0.17450E-06  4160   0.197E-02
DAV:   6    -0.528078595039E+03   -0.12106E-06   -0.12151E-06  4016   0.145E-02
   1 F= -.52807860E+03 E0= -.52807860E+03  d E =-.517681E-13  mag=    48.0000

 total charge
# of ion       s       p       d       f       tot
    1        1.946   5.349   0.336   6.930  14.561
   30        1.946   5.349   0.336   6.929  14.560
   31        1.946   5.349   0.336   6.929  14.560
   32        1.946   5.348   0.336   6.929  14.559

 magnetization (x)
# of ion       s       p       d       f       tot
    1       -0.031  -0.367   0.037   6.800   6.439
   30       -0.031  -0.367   0.037   6.806   6.445
   31       -0.031  -0.367   0.037   6.806   6.445
   32       -0.031  -0.366   0.037   6.806   6.445
```

Self-consistent, with LDAUU = 0.2 and LDAUJ = -0.2:

```
DAV:  13    -0.530801877449E+03   -0.18527E-05   -0.12094E-06  4952   0.129E-02    0.347E-02
DAV:  14    -0.530801877739E+03   -0.29065E-06   -0.45996E-07  4240   0.131E-02
   1 F= -.53080188E+03 E0= -.53080188E+03  d E =-.353481E-11  mag=    48.0000

spin component  1
  0.9820 -0.0003 -0.0003  0.0000 -0.0005  0.0004 -0.0003
 -0.0003  0.9828 -0.0002  0.0012  0.0001 -0.0017  0.0005
 -0.0003 -0.0002  0.9818 -0.0002 -0.0002  0.0001  0.0005
  0.0000  0.0012 -0.0002  0.9814  0.0001 -0.0011  0.0001
 -0.0005  0.0001 -0.0002  0.0001  0.9814 -0.0001  0.0005
  0.0004 -0.0017  0.0001 -0.0011 -0.0001  0.9827 -0.0002
 -0.0003  0.0005  0.0005  0.0001  0.0005 -0.0002  0.9815
spin component  2
  0.0081 -0.0007  0.0001 -0.0001 -0.0023  0.0014 -0.0002
 -0.0007  0.0120 -0.0007  0.0053  0.0010 -0.0056  0.0019
  0.0001 -0.0007  0.0085 -0.0012 -0.0001 -0.0000  0.0021
 -0.0001  0.0053 -0.0012  0.0068  0.0003 -0.0038  0.0003
 -0.0023  0.0010 -0.0001  0.0003  0.0063 -0.0005  0.0014
  0.0014 -0.0056 -0.0000 -0.0038 -0.0005  0.0098 -0.0005
 -0.0002  0.0019  0.0021  0.0003  0.0014 -0.0005  0.0079
```

The traces are 6.8736 + 0.0594 = 6.9330.

Self-consistent, with LDAUU = -0.2 and LDAUJ = 0.2:

```
DAV:   9    -0.528078592699E+03    0.65455E-07   -0.20353E-06  6688   0.165E-02    0.125E-02
DAV:  10    -0.528078592600E+03    0.99601E-07   -0.14742E-06  6056   0.139E-02
   1 F= -.52807859E+03 E0= -.52807859E+03  d E =-.343851E-12  mag=    48.0000

spin component  1
  0.9813 -0.0003 -0.0003  0.0000 -0.0005  0.0004 -0.0003
 -0.0003  0.9820 -0.0002  0.0011  0.0000 -0.0017  0.0005
 -0.0003 -0.0002  0.9810 -0.0002 -0.0003  0.0001  0.0004
  0.0000  0.0011 -0.0002  0.9807  0.0001 -0.0011  0.0001
 -0.0005  0.0000 -0.0003  0.0001  0.9807 -0.0001  0.0005
  0.0004 -0.0017  0.0001 -0.0011 -0.0001  0.9820 -0.0002
 -0.0003  0.0005  0.0004  0.0001  0.0005 -0.0002  0.9807
spin component  2
  0.0091 -0.0008  0.0001 -0.0001 -0.0026  0.0016 -0.0002
 -0.0008  0.0134 -0.0009  0.0059  0.0012 -0.0062  0.0021
  0.0001 -0.0009  0.0094 -0.0014 -0.0001  0.0000  0.0023
 -0.0001  0.0059 -0.0014  0.0076  0.0004 -0.0043  0.0004
 -0.0026  0.0012 -0.0001  0.0004  0.0070 -0.0006  0.0016
  0.0016 -0.0062  0.0000 -0.0043 -0.0006  0.0109 -0.0005
 -0.0002  0.0021  0.0023  0.0004  0.0016 -0.0005  0.0089
```

The traces are 6.8684 + 0.0663 = 6.9347.

For shifts of ±0.2 eV, χ₀ = (6.935 − 6.923) / 0.4 = 0.03000 and χ = (6.9390 − 6.9293) / 0.4 = 0.02425 electrons per eV. So U = 1/χ − 1/χ₀ = 41.24 − 33.33 = 7.90 eV, which the rounding of the printed numbers leaves uncertain by 1.31.

The energy falls by Nα + χα²/2, so the last cycles' energies give the same quantities by another road: χ₀ = (2 × (-529.4396504) − (-530.8269812) − (-528.0535252)) / 0.2² = 0.03014, and χ = (2 × (-529.4396502) − (-530.8269268) − (-528.0534303)) / 0.2² = 0.02642. From these U = 4.68 eV.

For shifts of ±0.1 eV, χ₀ = (6.932 − 6.926) / 0.2 = 0.03000 and χ = (6.9361 − 6.9310) / 0.2 = 0.02550 electrons per eV. So U = 1/χ − 1/χ₀ = 39.22 − 33.33 = 5.88 eV, which the rounding of the printed numbers leaves uncertain by 2.55.

The energy falls by Nα + χα²/2, so the last cycles' energies give the same quantities by another road: χ₀ = (2 × (-529.4396504) − (-530.1331611) − (-528.7464403)) / 0.1² = 0.03008, and χ = (2 × (-529.4396502) − (-530.1331465) − (-528.7463979)) / 0.1² = 0.02440. From these U = 7.73 eV.

For Hund's J the two spins are counted apart. With the density held they are half the sum and half the difference of the charge and the moment.

| Run | Lowering of ↑ (eV) | Of ↓ (eV) | ↑ electrons | ↓ electrons |
| --- | --- | --- | --- | --- |
| bare | 0.2 | 0.2 | 6.8700 | 0.0650 |
| bare | -0.2 | -0.2 | 6.8650 | 0.0580 |
| bare | 0.2 | -0.2 | 6.8700 | 0.0580 |
| bare | -0.2 | 0.2 | 6.8650 | 0.0650 |
| screened | 0.2 | 0.2 | 6.8732 | 0.0658 |
| screened | -0.2 | -0.2 | 6.8689 | 0.0604 |
| screened | 0.2 | -0.2 | 6.8736 | 0.0594 |
| screened | -0.2 | 0.2 | 6.8684 | 0.0663 |

Half the sum of the two kinds of shift's slopes is the answer to ↑ alone, and half their difference that to ↓ alone. With a row for each spin that answers and a column for each that is shifted, χ₀ = [[0.0125, 0.0000], [0.0000, 0.0175]] and χ = [[0.0119, -0.0011], [-0.0019, 0.0154]]. Moving the printed numbers at random by their rounding moves J by more than 0.3 eV, so these matrices give none.

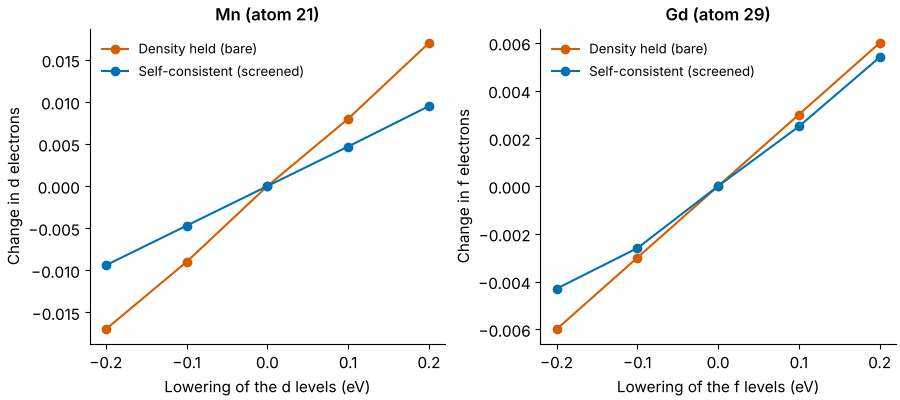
The electrons that one atom's shell gains as its levels are lowered, in the cell of 32 atoms. U is the inverse slope of the screened line less that of the bare one.

#### Results of the linear response

Mn (atom 21) has U = 9.74 eV in the cell of 64 atoms, from the energies, since the counts have too few digits. Its errors are 0.23 eV from the difference between counts and energies, 0.54 eV from halving the shift (by the energies), 0.16 eV from the change from the smaller cell, or 0.61 eV in quadrature. Its J is 0.73 ± 0.18 eV, with 0.16 from the printed digits, 0.07 from the weighting of the spins, 0.04 from the cell.

Gd (atom 29) has U = 4.68 eV in the cell of 32 atoms, from the energies, since the counts have too few digits. Its errors are 3.23 eV from the difference between counts and energies, 3.05 eV from halving the shift (by the energies), or 4.44 eV in quadrature.

### The U that is adopted

All of this crystal's polymorphs share one U for each element, so that their results can be compared. It was fixed on polymorph S2, and is rounded to 0.1 eV. Mn takes the U that matches HSE06's moment, since a d shell's sharing of electrons with its neighbours sets bond lengths and magnetic couplings. Gd takes the U of its linear response, since the gap doesn't fix this shell's own U, and by convention an f shell's response goes before the match of its moment.

| Element | U (eV) | Fixed by |
| --- | --- | --- |
| Mn | 1.8 | HSE06's moment |
| Gd | 4.7 | linear response |


```
```

### Limits

The open shells' moments start parallel. That need not be the lowest spin order, so gaps in another order or on another k-mesh will differ. There is no spin–orbit coupling, and the atoms are held where r²SCAN+rVV10 put them. The runs leave out rVV10. A U belongs to the projectors on which it acts, here those of VASP's Mn_sv_GW, Gd_h, and doesn't carry over to another code or another PAW file. Only the atoms named were shifted. Any other kind of site may answer differently, which the errors leave out. A matched U is a fit to HSE06, and the linear response's is a curvature of r²SCAN's energy, so the two need not agree, and neither's error covers their difference. The scan gives the same U to every open shell, so its gaps answer to those shells together. The response is from one cell only, whose size is untested, for Gd (atom 29). The response's U is taken from the energies, as the counts have too few digits, for Mn (atom 21), Gd (atom 29). The moment on Gd changes by only 0.0105 μB per eV, so it fixes the Hubbard U poorly. The linear response of Gd (atom 29) in 64 atoms has no result, as its runs didn't finish.

## Elastic constants of GdMnSbO5, polymorph S2

The elastic tensor says how hard the crystal is to deform in each way, and so whether it is mechanically stable, how stiff a polycrystal or a film of it would be, and how fast sound travels in it. It is found here by straining the cell a little, relaxing the atoms and reading the stress.

### The set-up

The calculations are in VASP, with the projector augmented-wave method, plane waves up to 600 eV and r²SCAN+rVV10 with a Hubbard U of 4.7 eV on Gd's f shell (from linear response) and 1.8 eV on Mn's d shell (fitted to HSE06's moment). The cell has 32 atoms, and its k-mesh is 4×3×2, centred on Γ. There is no spin–orbit coupling. Every distorted cell keeps that mesh and the same Fourier grids, of which the finer is 108×150×216, so that the errors of the grids cancel between cells. VASP calculates one fixed geometry at a time, which is called a point, and a quasi-Newton optimiser outside it moves the atoms between points, with a first guess at the curvatures that it corrects as it goes. The U comes from a separate calculation on this compound, and is held fixed as the cell is strained. No error bar here covers its uncertainty. The spins are in the lowest collinear order that was found for this structure. The cell's moment is 0.00 μB, and the moments within the atoms' spheres are 4.17, -4.17, -4.17, 4.17 μB on Mn and -6.91, 6.91, 6.91, -6.91 μB on Gd.

The U and these settings move the minimum a little, so the cell was relaxed again, from where an earlier relaxation had ended, and then the atoms alone. The points' volumes were 388.12, 389.42, 389.62, 389.62, 390.01, 389.63, 389.71, 389.61, 389.58, 389.62, 389.03, 389.52, 384.12, 384.12, 388.19, 388.19, 389.56, 389.56, 389.56, 389.56, 389.56, 389.56, 389.56, 389.56, 389.56, 389.56, 389.56, 389.56, 389.56, 389.56, 389.56, 389.56, 389.56, 389.56, 389.56, 389.56 and 389.56 Å³. A soft crystal's stress depends strongly on where its atoms sit, so the limit on forces is 3 meV/Å, or 6 after eight points. A relaxation that never meets its limits ends by calculating its best geometry again. VASP's input for the last of these points was:

```
ENCUT = 600
PREC = Normal
LASPH = True
GGA_COMPAT = False
LMAXMIX = 6
LREAL = False
ISIF = 2
ALGO = Normal
EDIFF = 1.6e-06
NELM = 100
NELMIN = 14
NBANDS = 197
ISMEAR = 0
SIGMA = 0.03
NGXF = 108
NGYF = 150
NGZF = 216
NGX = 36
NGY = 48
NGZ = 64
AMIX = 0.2
AMIX_MAG = 0.6
BMIX_MAG = 0.3
AMIN = 0.03
ISPIN = 2
MAGMOM = 0.0 0.0 0.0 0.0 0.0 0.0 0.0 0.0 0.0 0.0 0.0 0.0 0.0 0.0 0.0 0.0 0.0 0.0 0.0 0.0 4.37 -4.37 -4.37 4.37 0.0 0.0 0.0 0.0 -6.442 6.442 6.442 -6.442
LDAU = True
LDAUTYPE = 2
LDAUL = -1 2 -1 3
LDAUU = 0.0 1.8 0.0 4.7
LDAUJ = 0 0 0 0
METAGGA = R2SCAN
LUSE_VDW = True
IVDW_NL = 2
BPARAM = 11.95
CPARAM = 0.0093
```

The run was last resumed at point 16, which starts the electrons afresh. There they settled in these cycles, whose columns are the step, the energy in eV, its change, the change of the band energy, the number of evaluations, and the residuals of the orbitals and of the density:

```
DAV:   1     0.725449704737E+04    0.72545E+04   -0.11783E+05 20685   0.118E+04
DAV:   2     0.207951866100E+04   -0.51750E+04   -0.46673E+04 22125   0.235E+03
DAV:   3     0.340680606736E+02   -0.20455E+04   -0.18956E+04 23520   0.851E+02
DAV:   4    -0.505369911078E+03   -0.53944E+03   -0.51098E+03 23040   0.453E+02
DAV:   5    -0.602545832543E+03   -0.97176E+02   -0.94268E+02 23520   0.296E+02
DAV:   6    -0.623349633966E+03   -0.20804E+02   -0.20238E+02 23520   0.137E+02    0.238E+02
DAV:   7    -0.507213479761E+03    0.11614E+03   -0.22371E+02 20835   0.162E+02    0.925E+01
DAV:   8    -0.513411704169E+03   -0.61982E+01   -0.59751E+01 23520   0.959E+01    0.920E+01
DAV:   9    -0.515726118873E+03   -0.23144E+01   -0.28154E+01 23520   0.483E+01    0.102E+02
DAV:  10    -0.516303388672E+03   -0.57727E+00   -0.11509E+01 23520   0.391E+01    0.215E+02
DAV:  11    -0.516448245705E+03   -0.14486E+00   -0.10680E+01 21810   0.590E+01    0.565E+01
DAV:  12    -0.516788799126E+03   -0.34055E+00   -0.28647E+00 23415   0.151E+01    0.571E+01
DAV:  13    -0.517056971543E+03   -0.26817E+00   -0.12619E+00 22920   0.113E+01    0.488E+00
DAV:  14    -0.517081988017E+03   -0.25016E-01   -0.38943E-01 23520   0.836E+00    0.557E+00
DAV:  15    -0.517110456546E+03   -0.28469E-01   -0.24107E-01 23520   0.385E+00    0.511E+00
DAV:  16    -0.517112416370E+03   -0.19598E-02   -0.12149E-01 23460   0.314E+00    0.209E+00
DAV:  17    -0.517118092757E+03   -0.56764E-02   -0.78580E-02 23520   0.217E+00    0.204E+00
DAV:  18    -0.517122742139E+03   -0.46494E-02   -0.52104E-02 23520   0.204E+00    0.100E+00
DAV:  19    -0.517126177905E+03   -0.34358E-02   -0.36375E-02 23520   0.140E+00    0.593E-01
DAV:  20    -0.517128600297E+03   -0.24224E-02   -0.24484E-02 23520   0.127E+00    0.269E-01
DAV:  21    -0.517130356873E+03   -0.17566E-02   -0.17968E-02 23520   0.968E-01    0.208E-01
DAV:  22    -0.517131627896E+03   -0.12710E-02   -0.13081E-02 23520   0.924E-01    0.151E-01
DAV:  23    -0.517132538073E+03   -0.91018E-03   -0.91719E-03 23520   0.695E-01    0.742E-02
DAV:  24    -0.517133226241E+03   -0.68817E-03   -0.68861E-03 23520   0.641E-01    0.109E-01
DAV:  25    -0.517133739989E+03   -0.51375E-03   -0.51488E-03 23520   0.525E-01    0.776E-02
DAV:  26    -0.517134110017E+03   -0.37003E-03   -0.37109E-03 23505   0.457E-01    0.792E-02
DAV:  27    -0.517134386812E+03   -0.27679E-03   -0.27641E-03 23520   0.367E-01    0.971E-02
DAV:  28    -0.517134591413E+03   -0.20460E-03   -0.20531E-03 23520   0.334E-01    0.101E-01
DAV:  29    -0.517134747303E+03   -0.15589E-03   -0.15660E-03 23520   0.266E-01    0.969E-02
DAV:  30    -0.517134869474E+03   -0.12217E-03   -0.12067E-03 23520   0.246E-01    0.104E-01
DAV:  31    -0.517134953476E+03   -0.84002E-04   -0.90000E-04 23520   0.203E-01    0.858E-02
DAV:  32    -0.517135014970E+03   -0.61494E-04   -0.64887E-04 23520   0.183E-01    0.785E-02
DAV:  33    -0.517135060598E+03   -0.45628E-04   -0.46651E-04 23520   0.149E-01    0.668E-02
DAV:  34    -0.517135094803E+03   -0.34204E-04   -0.34952E-04 23520   0.136E-01    0.537E-02
DAV:  35    -0.517135119736E+03   -0.24933E-04   -0.26267E-04 23490   0.114E-01    0.393E-02
DAV:  36    -0.517135136207E+03   -0.16472E-04   -0.19613E-04 23475   0.100E-01    0.229E-02
DAV:  37    -0.517135149336E+03   -0.13129E-04   -0.14900E-04 23130   0.832E-02    0.146E-02
DAV:  38    -0.517135160318E+03   -0.10982E-04   -0.10935E-04 21885   0.744E-02    0.105E-02
DAV:  39    -0.517135167989E+03   -0.76707E-05   -0.79186E-05 20415   0.631E-02    0.997E-03
DAV:  40    -0.517135172542E+03   -0.45528E-05   -0.58462E-05 18945   0.542E-02    0.517E-03
DAV:  41    -0.517135176804E+03   -0.42618E-05   -0.44270E-05 17745   0.453E-02    0.323E-03
DAV:  42    -0.517135180491E+03   -0.36873E-05   -0.32650E-05 16755   0.405E-02    0.553E-03
DAV:  43    -0.517135182776E+03   -0.22855E-05   -0.23750E-05 16035   0.330E-02    0.445E-03
DAV:  44    -0.517135184554E+03   -0.17772E-05   -0.17656E-05 15060   0.295E-02    0.486E-03
DAV:  45    -0.517135185731E+03   -0.11770E-05   -0.12938E-05 13740   0.245E-02
```

For each point the next listing has VASP's last cycle, its energy in eV and its stress, and then the largest force. The stress is in kbar, in the order xx, yy, zz, xy, yz, zx, and is positive in compression. Below, stresses are multiplied by −0.1, to be in GPa and positive in tension, and are put in the order xx, yy, zz, yz, xz, xy.

```
point 1
DAV:  61    -0.517137612588E+03   -0.11586E-05   -0.12894E-05 11512   0.261E-02
   1 F= -.51713761E+03 E0= -.51713761E+03  d E =-.197864E-65  mag=    -0.0000
  in kB      -1.98972    -1.52304    -3.07385    -0.00095     0.00000     0.00000
  largest force 104.9 meV/Å
point 2
DAV:  26    -0.517144828794E+03   -0.14342E-06   -0.11932E-05 11560   0.276E-02
   1 F= -.51714483E+03 E0= -.51714483E+03  d E =-.467215E-37  mag=    -0.0000
  in kB      -7.50023    -7.10212    -7.31282    -0.00003     0.00000     0.00000
  largest force 15.9 meV/Å
point 3
DAV:  27    -0.517144625841E+03   -0.13301E-05   -0.12426E-05  9400   0.269E-02
   1 F= -.51714463E+03 E0= -.51714463E+03  d E =-.141159E-35  mag=    -0.0000
  in kB      -7.82537    -7.79326    -7.85912    -0.00082     0.00000     0.00000
  largest force 37.6 meV/Å
point 4
DAV:  24    -0.517144601897E+03   -0.13469E-05   -0.13562E-05  9496   0.246E-02
   1 F= -.51714460E+03 E0= -.51714460E+03  d E =-.420272E-35  mag=    -0.0000
  in kB      -8.02094    -8.12256    -7.99229     0.00129     0.00000     0.00000
  largest force 31.1 meV/Å
point 5
DAV:  31    -0.517143860177E+03   -0.13814E-05   -0.13843E-05  9312   0.257E-02
   1 F= -.51714386E+03 E0= -.51714386E+03  d E =-.137605E-33  mag=     0.0000
  in kB      -9.04847   -10.22571    -9.60054    -0.00092     0.00000     0.00000
  largest force 47.8 meV/Å
point 6
DAV:  27    -0.517144614447E+03   -0.15332E-05   -0.12400E-05  9336   0.247E-02
   1 F= -.51714461E+03 E0= -.51714461E+03  d E =-.307283E-34  mag=     0.0000
  in kB      -7.83066    -7.96674    -7.92043    -0.00048     0.00000     0.00000
  largest force 23.0 meV/Å
point 7
DAV:  32    -0.517144442644E+03   -0.13654E-05   -0.14281E-05  9370   0.265E-02
   1 F= -.51714444E+03 E0= -.51714444E+03  d E =-.319246E-33  mag=    -0.0000
  in kB      -8.81005    -8.91698    -8.80555    -0.00003     0.00000     0.00000
  largest force 84.7 meV/Å
point 8
DAV:  32    -0.517144628968E+03   -0.11507E-05   -0.94639E-06  9064   0.241E-02
   1 F= -.51714463E+03 E0= -.51714463E+03  d E =-.346427E-33  mag=     0.0000
  in kB      -7.70740    -7.79318    -7.69997    -0.00092     0.00000     0.00000
  largest force 17.2 meV/Å
point 9
DAV:  28    -0.517144328281E+03   -0.14714E-05   -0.14526E-05  9488   0.243E-02
   1 F= -.51714433E+03 E0= -.51714433E+03  d E =-.533972E-32  mag=    -0.0000
  in kB      -7.97456    -7.82879    -8.04490    -0.00201     0.00000     0.00000
  largest force 63.8 meV/Å
point 10
DAV:  26    -0.517144605496E+03   -0.12578E-05   -0.12303E-05  9320   0.248E-02
   1 F= -.51714461E+03 E0= -.51714461E+03  d E =-.369387E-32  mag=    -0.0000
  in kB      -8.43745    -8.43108    -8.42986    -0.00151     0.00000     0.00000
  largest force 25.1 meV/Å
point 11
DAV:  46    -0.517134684948E+03   -0.14235E-05   -0.12170E-05 10480   0.273E-02
   1 F= -.51713468E+03 E0= -.51713468E+03  d E =-.176212E-27  mag=     0.0000
  in kB      -8.07710    -6.54282    -7.84625     0.00034     0.00000     0.00000
  largest force 174.2 meV/Å
point 12
DAV:  49    -0.517143892887E+03    0.37799E-06   -0.96076E-06  9480   0.280E-02
   1 F= -.51714389E+03 E0= -.51714389E+03  d E =-.105301E-29  mag=    -0.0000
  in kB     -11.10676   -13.45047   -13.77937    -0.00432     0.00000     0.00000
  largest force 73.8 meV/Å
point 13
DAV:  80    -0.516857429563E+03   -0.62495E-06   -0.93081E-06 12024   0.285E-02
   1 F= -.51685743E+03 E0= -.51685743E+03  d E =-.217626E-14  mag=    -0.0000
  in kB       1.23646    14.32549    14.55602     0.00446     0.00000     0.00000
  largest force 823.7 meV/Å
point 14
DAV:  62    -0.516857461484E+03   -0.13834E-05   -0.97082E-06 11560   0.309E-02
   1 F= -.51685746E+03 E0= -.51685746E+03  d E =-.403927E-12  mag=     0.0000
  in kB       0.86060    13.92401    14.17728    -0.00571     0.00000     0.00000
  largest force 817.7 meV/Å
point 15
DAV: 115    -0.517135169142E+03   -0.82778E-05   -0.97843E-06  8088   0.600E-02
   1 F= -.51713517E+03 E0= -.51713517E+03  d E =-.108779E-35  mag=    -0.0000
  in kB      -3.90904    -4.18569    -1.64841     0.00117     0.00000     0.00000
  largest force 110.5 meV/Å
point 16
DAV:  45    -0.517135185731E+03   -0.11770E-05   -0.12938E-05 13740   0.245E-02
   1 F= -.51713519E+03 E0= -.51713519E+03  d E =-.167670E-40  mag=     0.0000
  in kB      -3.63000    -3.96988    -1.37975    -0.00043     0.00000     0.00000
  largest force 114.3 meV/Å
point 17
DAV:  25    -0.517144694242E+03   -0.12691E-05   -0.12024E-05 11610   0.195E-02
   1 F= -.51714469E+03 E0= -.51714469E+03  d E =-.163126E-27  mag=     0.0000
  in kB      -7.94934    -7.96753    -7.72098     0.00012     0.00000     0.00000
  largest force 9.1 meV/Å
point 18
DAV:  28    -0.517144695338E+03   -0.10575E-05   -0.12612E-05 11400   0.214E-02
   1 F= -.51714470E+03 E0= -.51714470E+03  d E =-.394946E-32  mag=    -0.0000
  in kB      -7.99903    -8.05043    -7.74828     0.00000     0.00000     0.00000
  largest force 6.1 meV/Å
point 19
DAV:  12    -0.517144728805E+03   -0.13619E-05   -0.13787E-05 10080   0.213E-02
   1 F= -.51714473E+03 E0= -.51714473E+03  d E =-.292835E-24  mag=    -0.0000
  in kB      -7.89500    -7.87704    -7.68252     0.00000     0.00000     0.00000
  largest force 14.2 meV/Å
point 20
DAV:  12    -0.517144702180E+03   -0.13105E-05   -0.13301E-05  9885   0.219E-02
   1 F= -.51714470E+03 E0= -.51714470E+03  d E =-.580597E-24  mag=    -0.0000
  in kB      -7.94454    -7.85082    -7.83248     0.00000     0.00000     0.00000
  largest force 18.3 meV/Å
point 21
DAV:   9    -0.517144729811E+03   -0.97718E-06   -0.10336E-05 10305   0.223E-02
   1 F= -.51714473E+03 E0= -.51714473E+03  d E =-.135361E-23  mag=    -0.0000
  in kB      -7.98015    -7.97897    -7.74031     0.00000     0.00000     0.00000
  largest force 7.1 meV/Å
point 22
DAV:  14    -0.517144697623E+03   -0.35695E-06   -0.35290E-06  9330   0.131E-02
   1 F= -.51714470E+03 E0= -.51714470E+03  d E =-.502191E-23  mag=    -0.0000
  in kB      -7.96434    -7.90723    -7.65909     0.00000     0.00000     0.00000
  largest force 7.7 meV/Å
point 23
DAV:  14    -0.517144729940E+03   -0.33600E-07   -0.41693E-07  6300   0.827E-03
   1 F= -.51714473E+03 E0= -.51714473E+03  d E =-.519167E-23  mag=    -0.0000
  in kB      -7.91717    -7.82980    -7.72913     0.00000     0.00000     0.00000
  largest force 6.4 meV/Å
point 24
DAV:  14    -0.517144731390E+03   -0.16342E-07   -0.24192E-07  6120   0.742E-03
   1 F= -.51714473E+03 E0= -.51714473E+03  d E =-.696420E-23  mag=    -0.0000
  in kB      -7.93031    -7.90635    -7.68871     0.00000     0.00000     0.00000
  largest force 4.6 meV/Å
point 25
DAV:  14    -0.517144728207E+03   -0.26463E-07   -0.32212E-07  6120   0.828E-03
   1 F= -.51714473E+03 E0= -.51714473E+03  d E =-.984284E-23  mag=     0.0000
  in kB      -7.87481    -7.86733    -7.66079     0.00000     0.00000     0.00000
  largest force 3.6 meV/Å
point 26
DAV:  14    -0.517144610003E+03   -0.70747E-06   -0.71095E-06  9495   0.186E-02
   1 F= -.51714461E+03 E0= -.51714461E+03  d E =-.529920E-23  mag=     0.0000
  in kB      -7.59959    -7.81989    -7.53022     0.00000     0.00000     0.00000
  largest force 9.2 meV/Å
point 27
DAV:  14    -0.517144724434E+03   -0.34150E-06   -0.36329E-06  8685   0.139E-02
   1 F= -.51714472E+03 E0= -.51714472E+03  d E =-.221860E-22  mag=    -0.0000
  in kB      -7.84281    -7.87376    -7.66535     0.00000     0.00000     0.00000
  largest force 8.9 meV/Å
point 28
DAV:  14    -0.517144273061E+03   -0.11766E-05   -0.11836E-05 10305   0.233E-02
   1 F= -.51714427E+03 E0= -.51714427E+03  d E =-.783776E-23  mag=    -0.0000
  in kB      -7.55019    -7.99908    -7.58892     0.00000     0.00000     0.00000
  largest force 17.3 meV/Å
point 29
DAV:  14    -0.517144714876E+03   -0.72324E-06   -0.86348E-06 10365   0.203E-02
   1 F= -.51714471E+03 E0= -.51714471E+03  d E =-.624872E-22  mag=    -0.0000
  in kB      -7.81140    -7.89462    -7.64732     0.00000     0.00000     0.00000
  largest force 10.8 meV/Å
point 30
DAV:  14    -0.517144281782E+03   -0.14957E-05   -0.15890E-05 10185   0.246E-02
   1 F= -.51714428E+03 E0= -.51714428E+03  d E =-.364173E-22  mag=    -0.0000
  in kB      -7.70006    -8.08110    -7.65592     0.00000     0.00000     0.00000
  largest force 24.6 meV/Å
point 31
DAV:  14    -0.517144696621E+03   -0.86584E-06   -0.89044E-06 10005   0.201E-02
   1 F= -.51714470E+03 E0= -.51714470E+03  d E =-.246976E-21  mag=    -0.0000
  in kB      -7.82624    -7.92949    -7.66334     0.00000     0.00000     0.00000
  largest force 7.6 meV/Å
point 32
DAV:  18    -0.517144141387E+03   -0.13640E-05   -0.11217E-05  9360   0.210E-02
   1 F= -.51714414E+03 E0= -.51714414E+03  d E =-.224410E-21  mag=    -0.0000
  in kB      -7.78723    -8.19462    -7.69074     0.00000     0.00000     0.00000
  largest force 37.9 meV/Å
point 33
DAV:  16    -0.517144665168E+03   -0.14662E-05   -0.14014E-05  9360   0.219E-02
   1 F= -.51714467E+03 E0= -.51714467E+03  d E =-.447554E-20  mag=    -0.0000
  in kB      -7.81491    -7.94657    -7.65449     0.00000     0.00000     0.00000
  largest force 8.7 meV/Å
point 34
DAV:  14    -0.517144476876E+03   -0.11680E-05   -0.14187E-05  9360   0.210E-02
   1 F= -.51714448E+03 E0= -.51714448E+03  d E =-.810872E-20  mag=     0.0000
  in kB      -7.89008    -8.09070    -7.64094     0.00000     0.00000     0.00000
  largest force 32.6 meV/Å
point 35
DAV:  14    -0.517144649694E+03   -0.84632E-06   -0.83375E-06  9360   0.188E-02
   1 F= -.51714465E+03 E0= -.51714465E+03  d E =-.351906E-19  mag=    -0.0000
  in kB      -7.85386    -7.98495    -7.66245     0.00000     0.00000     0.00000
  largest force 7.1 meV/Å
point 36
DAV:  14    -0.517144724552E+03   -0.11833E-05   -0.11525E-05  9360   0.222E-02
   1 F= -.51714472E+03 E0= -.51714472E+03  d E =-.151375E-18  mag=     0.0000
  in kB      -7.86703    -7.85641    -7.65230     0.00000     0.00000     0.00000
  largest force 13.1 meV/Å
point 37
DAV:  14    -0.517144727788E+03   -0.81789E-07   -0.23829E-07  6120   0.799E-03
   1 F= -.51714473E+03 E0= -.51714473E+03  d E =-.629840E-18  mag=    -0.0000
  in kB      -7.88013    -7.86836    -7.66950     0.00000     0.00000     0.00000
  largest force 7.5 meV/Å
```

The last point's cell, and its atoms' positions in Å and forces in eV/Å, follow. The atoms are in the order 20 O, 4 Mn, 4 Sb and 4 Gd.

```
  volume of cell :      389.56
      direct lattice vectors                 reciprocal lattice vectors
     0.000000000 -5.275137721  0.000000000    -0.000000000 -0.189568510 -0.000000000
    -7.262851680  0.000000000  0.000000000    -0.137686964 -0.000000000 -0.000000000
     0.000000000  0.000000000-10.167984695    -0.000000000 -0.000000000 -0.098347906

 POSITION                                       TOTAL-FORCE (eV/Angst)
 -----------------------------------------------------------------------------------
     -3.55692     -4.86596     -9.49170         0.001188     -0.000412     -0.000571
     -0.07451     -2.22839     -4.40771        -0.001188     -0.000412     -0.000571
     -7.18834     -3.04675     -9.49170         0.001188      0.000412     -0.000571
     -3.70593     -0.40918     -4.40771        -0.001188      0.000412     -0.000571
     -2.32291     -2.24620    -10.15456         0.001093      0.000353     -0.000090
     -1.30852     -4.88377     -5.07057        -0.001093      0.000353     -0.000090
     -5.95433     -0.39137    -10.15456         0.001093     -0.000353     -0.000090
     -4.93994     -3.02893     -5.07057        -0.001093     -0.000353     -0.000090
     -2.82958     -3.10635     -3.33010        -0.000389     -0.001405      0.001175
     -4.43327     -2.16879     -8.41409         0.000389      0.001405      0.001175
     -6.46101     -4.80636     -3.33010        -0.000389      0.001405      0.001175
     -0.80184     -0.46878     -8.41409         0.000389     -0.001405      0.001175
     -7.17123     -3.24950     -6.89016         0.000861     -0.000848     -0.000324
     -3.72304     -0.61194     -1.80617        -0.000861     -0.000848     -0.000324
     -3.53981     -4.66320     -6.89016         0.000861      0.000848     -0.000324
     -0.09162     -2.02563     -1.80617        -0.000861      0.000848     -0.000324
     -4.82314     -2.85165     -1.10227        -0.001812     -0.000693      0.000781
     -6.07114     -0.21408     -6.18626         0.001812     -0.000693      0.000781
     -1.19171     -5.06105     -1.10227        -0.001812      0.000693      0.000781
     -2.43972     -2.42349     -6.18626         0.001812      0.000693      0.000781
     -6.66231     -3.94543     -1.35446        -0.001730      0.001011     -0.001078
     -0.60054     -1.32970     -6.43845         0.001730     -0.001011     -0.001078
     -3.03088     -3.96727     -1.35446        -0.001730     -0.001011     -0.001078
     -4.23197     -1.30787     -6.43845         0.001730      0.001011     -0.001078
     -0.49955     -1.30188     -0.00991        -0.000663      0.000040     -0.000179
     -6.76330     -3.97326     -5.09390         0.000663     -0.000040     -0.000179
     -4.13098     -1.33569     -0.00991        -0.000663     -0.000040     -0.000179
     -3.13188     -3.93945     -5.09390         0.000663      0.000040     -0.000179
     -5.58694     -4.18196     -8.27178        -0.004529     -0.005934      0.000287
     -1.67591     -1.09318     -3.18779         0.004529      0.005934      0.000287
     -1.95552     -3.73075     -8.27178        -0.004529      0.005934      0.000287
     -5.30734     -1.54439     -3.18779         0.004529     -0.005934      0.000287
 -----------------------------------------------------------------------------------
    total drift:                               -0.000000     -0.000000      0.005954
```

This is the unstrained structure of polymorph S2. Reduced by its symmetry, with the conventional cell in Å and degrees and one atom of each site, it is:

```
Pna21; a 7.263, b 5.275, c 10.168, α 90.0, β 90.0, γ 90.0
Gd 4a 0.231 0.207 0.686
Mn 4a 0.083 0.252 0.367
Sb 4a 0.931 0.753 0.499
O 4a 0.510 0.078 0.567
O 4a 0.680 0.574 0.501
O 4a 0.610 0.411 0.172
O 4a 0.013 0.384 0.822
O 4a 0.336 0.459 0.392
Gd has 7 O at 2.30–2.52 Å; Mn has 6 O at 2.09–2.31 Å; Sb has 6 O at 1.96–2.05 Å.
```

Tensors and directions refer to the frame that has x along a, y along b and z along c. In it the conventional cell's vectors, in Å, are:

```
a = 7.2629 0.0000 0.0000
b = 0.0000 5.2751 0.0000
c = 0.0000 0.0000 10.1680
```

### The strained cells

Hooke's law in Voigt's notation is σ = C ε, where the indices 1 to 6 stand for xx, yy, zz, yz, xz and xy, and a shear is the engineering strain, twice the tensor's entry. The symmetry of this cell leaves 9 independent constants. Each strain gives six stresses, and 3 strains fix them all. Each is taken with both signs, and half the difference of the two stresses is used, which cancels the stress at rest and the term of second order. In each run the first point has the atoms carried along by the strain, and the later ones relax them at a fixed cell. The last geometry is calculated again, from its own orbitals, since the stress settles later than the energy. The forces' change between such repeats is their noise, and can take them a little over the limit.

Strain 1 is ε₁ = 1%, ε₄ = 1.5%.

```
point 1
DAV:  61    -0.517073421096E+03   -0.11767E-05   -0.12352E-05 10120   0.241E-02
   1 F= -.51707342E+03 E0= -.51707342E+03  d E =-.170110E-52  mag=    -0.0000
  in kB     -38.88241   -18.31664   -17.76323     0.00000   -17.43132     0.00000
  largest force 164.9 meV/Å
point 2
DAV:  40    -0.517087195706E+03   -0.15895E-05   -0.12671E-05  8360   0.289E-02
   1 F= -.51708720E+03 E0= -.51708720E+03  d E =-.162630E-23  mag=     0.0000
  in kB     -35.75184   -16.85981   -18.14771     0.00000   -12.01726     0.00000
  largest force 28.6 meV/Å
point 3
DAV:  24    -0.517087215554E+03   -0.15136E-05   -0.13930E-05  8464   0.247E-02
   1 F= -.51708722E+03 E0= -.51708722E+03  d E =-.419240E-17  mag=     0.0000
  in kB     -36.19250   -17.16433   -18.43988     0.00000   -11.92486     0.00000
  largest force 51.8 meV/Å
point 4
DAV:  23    -0.517087271783E+03   -0.15183E-05   -0.12868E-05  8104   0.227E-02
   1 F= -.51708727E+03 E0= -.51708727E+03  d E =-.500452E-16  mag=     0.0000
  in kB     -35.82719   -16.86041   -17.99777     0.00000   -11.92502     0.00000
  largest force 34.2 meV/Å
point 5
DAV:  22    -0.517087277310E+03   -0.14441E-05   -0.15648E-05  8624   0.234E-02
   1 F= -.51708728E+03 E0= -.51708728E+03  d E =-.518266E-15  mag=     0.0000
  in kB     -35.76854   -16.71906   -18.19598     0.00000   -11.92756     0.00000
  largest force 39.6 meV/Å
point 6
DAV:  20    -0.517087275604E+03   -0.13684E-05   -0.14227E-05  8248   0.232E-02
   1 F= -.51708728E+03 E0= -.51708728E+03  d E =-.321521E-14  mag=     0.0000
  in kB     -35.83630   -16.86361   -18.10183     0.00000   -11.94412     0.00000
  largest force 37.8 meV/Å
point 7
DAV:  14    -0.517087292676E+03   -0.15342E-05   -0.15486E-05  8680   0.255E-02
   1 F= -.51708729E+03 E0= -.51708729E+03  d E =-.794863E-14  mag=     0.0000
  in kB     -35.73455   -16.69984   -18.07444     0.00000   -11.93033     0.00000
  largest force 19.9 meV/Å
point 8
DAV:  14    -0.517087290381E+03   -0.67612E-06   -0.62712E-06  7632   0.205E-02
   1 F= -.51708729E+03 E0= -.51708729E+03  d E =-.182781E-13  mag=     0.0000
  in kB     -35.79256   -16.78078   -18.06964     0.00000   -11.91714     0.00000
  largest force 16.1 meV/Å
point 9
DAV:  14    -0.517087289346E+03   -0.46125E-06   -0.47403E-06  7000   0.188E-02
   1 F= -.51708729E+03 E0= -.51708729E+03  d E =-.410366E-13  mag=     0.0000
  in kB     -35.77887   -16.78483   -18.07670     0.00000   -11.94820     0.00000
  largest force 17.7 meV/Å
point 10
DAV:  14    -0.517087293301E+03   -0.12378E-06   -0.16070E-06  6504   0.154E-02
   1 F= -.51708729E+03 E0= -.51708729E+03  d E =-.961850E-13  mag=     0.0000
  in kB     -35.69965   -16.74649   -18.06405     0.00000   -11.93977     0.00000
  largest force 10.4 meV/Å
point 11
DAV:  14    -0.517087286926E+03   -0.99721E-06   -0.99224E-06  8808   0.244E-02
   1 F= -.51708729E+03 E0= -.51708729E+03  d E =-.103246E-12  mag=     0.0000
  in kB     -35.74313   -16.72095   -18.07057     0.00000   -11.91613     0.00000
  largest force 20.2 meV/Å
point 12
DAV:  66    -0.517087357907E+03    0.13270E-05   -0.75758E-06  8896   0.259E-02
   1 F= -.51708736E+03 E0= -.51708736E+03  d E =-.108390E-36  mag=     0.0000
  in kB     -39.51202   -20.37779   -21.72798     0.00000   -11.93812     0.00000
  largest force 6.9 meV/Å
point 13
DAV:  15    -0.517087305477E+03   -0.84044E-06   -0.76196E-06  9224   0.292E-02
   1 F= -.51708731E+03 E0= -.51708731E+03  d E =-.187148E-30  mag=     0.0000
  in kB     -33.81372   -14.82072   -16.13711     0.00000   -11.91844     0.00000
  largest force 13.9 meV/Å
point 14
DAV:  69    -0.517004226105E+03    0.13251E-05   -0.15968E-06  8272   0.207E-02
   1 F= -.51700423E+03 E0= -.51700423E+03  d E =-.437397E-34  mag=    -0.0000
  in kB     -33.73837   -13.14653   -15.69248     0.00000   -10.90646     0.00000
  largest force 755.2 meV/Å
point 15
DAV:  69    -0.517086205545E+03    0.10039E-05   -0.13289E-05 11704   0.459E-02
   1 F= -.51708621E+03 E0= -.51708621E+03  d E =-.103480E-15  mag=     0.0000
  in kB     -30.54123   -11.42968   -12.44632     0.00000   -12.07037     0.00000
  largest force 206.4 meV/Å
point 16
DAV:  14    -0.517087133517E+03   -0.21618E-06   -0.18244E-06  7768   0.169E-02
   1 F= -.51708713E+03 E0= -.51708713E+03  d E =-.229381E-15  mag=     0.0000
  in kB     -35.69521   -16.64007   -17.96774     0.00000   -11.84751     0.00000
  largest force 26.5 meV/Å
point 17
DAV:  14    -0.517087257935E+03   -0.13998E-05   -0.13574E-05  8792   0.260E-02
   1 F= -.51708726E+03 E0= -.51708726E+03  d E =-.856039E-15  mag=     0.0000
  in kB     -35.73863   -16.66827   -18.03533     0.00000   -11.91309     0.00000
  largest force 11.5 meV/Å
point 18
DAV:  60    -0.517087300445E+03   -0.12017E-05   -0.14679E-05 10456   0.271E-02
   1 F= -.51708730E+03 E0= -.51708730E+03  d E =-.913271E-51  mag=    -0.0000
  in kB     -35.32977   -16.37456   -17.67841     0.00000   -11.93925     0.00000
  largest force 7.2 meV/Å
point 19
DAV:  14    -0.517087293593E+03   -0.74476E-06   -0.78939E-06  9688   0.218E-02
   1 F= -.51708729E+03 E0= -.51708729E+03  d E =-.544913E-39  mag=     0.0000
  in kB     -35.66790   -16.68789   -18.02541     0.00000   -11.92118     0.00000
  largest force 17.0 meV/Å
point 20
DAV:  14    -0.517087296309E+03   -0.31728E-06   -0.29527E-06  7488   0.166E-02
   1 F= -.51708730E+03 E0= -.51708730E+03  d E =-.336128E-32  mag=     0.0000
  in kB     -35.76224   -16.75620   -18.09661     0.00000   -11.93497     0.00000
  largest force 12.3 meV/Å
point 21
DAV:  14    -0.517087293383E+03   -0.79701E-07   -0.95805E-07  6144   0.144E-02
   1 F= -.51708729E+03 E0= -.51708729E+03  d E =-.749033E-28  mag=     0.0000
  in kB     -35.68255   -16.73127   -18.05551     0.00000   -11.94191     0.00000
  largest force 12.6 meV/Å
point 22
DAV:  14    -0.517087293874E+03   -0.19434E-07   -0.22894E-07  5760   0.836E-03
   1 F= -.51708729E+03 E0= -.51708729E+03  d E =-.566644E-25  mag=     0.0000
  in kB     -35.69285   -16.73786   -18.06161     0.00000   -11.94140     0.00000
  largest force 11.5 meV/Å
```

The last point's cell, positions and forces are:

```
  volume of cell :      393.43
      direct lattice vectors                 reciprocal lattice vectors
     0.000000000 -5.275137700 -0.039563500     0.000000000 -0.189579175  0.001421844
    -7.335480200  0.000000000  0.000000000    -0.136323727  0.000000000  0.000000000
     0.000000000 -0.076259900-10.167984700     0.000000000  0.000737650 -0.098353438

 POSITION                                       TOTAL-FORCE (eV/Angst)
 -----------------------------------------------------------------------------------
     -3.60195     -4.94180     -9.52749         0.000657      0.000450     -0.000273
     -0.06579     -2.26610     -4.42371        -0.000657      0.000450     -0.000273
     -7.27594     -3.12877     -9.51552         0.002561      0.000621      0.000540
     -3.72728     -0.45307     -4.41174        -0.002561      0.000621      0.000540
     -2.35312     -2.31491    -10.16642         0.000262      0.001156     -0.000147
     -1.31462     -4.91435     -5.10221        -0.000262      0.001156     -0.000147
     -6.02164     -0.46939    -10.15541         0.000481      0.000995      0.000187
     -4.98158     -3.06883     -5.09120        -0.000481      0.000995      0.000187
     -2.84996     -3.14107     -3.35823        -0.000478      0.000973     -0.000183
     -4.49262     -2.23328     -8.42564         0.001146      0.000529      0.000295
     -6.51060     -4.83272     -3.36143        -0.001146      0.000529      0.000295
     -0.81778     -0.54163     -8.42244         0.000478      0.000973     -0.000183
     -7.23470     -3.29242     -6.91948        -0.001700      0.001117      0.000478
     -3.76852     -0.61672     -1.81571         0.001700      0.001117      0.000478
     -3.57710     -4.70536     -6.92076         0.001123      0.001214      0.000578
     -0.09064     -2.02966     -1.81699        -0.001123      0.001214      0.000578
     -4.87574     -2.85579     -1.11380         0.001353      0.001709      0.000814
     -6.12748     -0.25635     -6.17801        -0.001353      0.001709      0.000814
     -1.20894     -5.06678     -1.15246        -0.000032      0.002601      0.001106
     -2.45880     -2.46734     -6.21667         0.000032      0.002601      0.001106
     -6.73725     -3.95263     -1.38553        -0.000597      0.000529     -0.000924
     -0.59818     -1.37679     -6.44314        -0.002605      0.000769      0.000224
     -3.06956     -3.97623     -1.37893         0.002605      0.000769      0.000224
     -4.26597     -1.35319     -6.44974         0.000597      0.000529     -0.000924
     -0.50752     -1.30092     -0.02015        -0.001218      0.000729     -0.000818
     -6.82398     -4.00911     -5.12462        -0.001353      0.001034     -0.000687
     -4.17924     -1.33342     -0.02085         0.001353      0.001034     -0.000687
     -3.16022     -3.97662     -5.12393         0.001218      0.000729     -0.000818
     -5.64678     -4.24085     -8.30767        -0.000804     -0.003158     -0.003280
     -1.69018     -1.13170     -3.19760         0.001394     -0.011270      0.002091
     -1.97756     -3.80740     -8.30138        -0.001394     -0.011270      0.002091
     -5.35644     -1.56516     -3.20389         0.000804     -0.003158     -0.003280
 -----------------------------------------------------------------------------------
    total drift:                               -0.000000     -0.020164      0.005453
```

Strain 1 reversed is ε₁ = −1%, ε₄ = −1.5%.

```
point 1
DAV:  62    -0.517070176326E+03   -0.93489E-06   -0.10060E-05  9864   0.224E-02
   1 F= -.51707018E+03 E0= -.51707018E+03  d E =-.618808E-53  mag=     0.0000
  in kB      25.96613     4.13951     3.56886     0.00000    18.30620     0.00000
  largest force 171.2 meV/Å
point 2
DAV:  40    -0.517084779372E+03    0.10454E-05   -0.95864E-06  8256   0.285E-02
   1 F= -.51708478E+03 E0= -.51708478E+03  d E =-.624104E-37  mag=    -0.0000
  in kB      21.90174     1.90909     3.03310     0.00000    12.68992     0.00000
  largest force 52.0 meV/Å
point 3
DAV:  27    -0.517084583304E+03   -0.14027E-05   -0.14975E-05  8368   0.281E-02
   1 F= -.51708458E+03 E0= -.51708458E+03  d E =-.462933E-36  mag=    -0.0000
  in kB      23.07786     2.79030     3.70635     0.00000    12.55708     0.00000
  largest force 75.6 meV/Å
point 4
DAV:  24    -0.517084860333E+03   -0.14684E-05   -0.14508E-05  8240   0.285E-02
   1 F= -.51708486E+03 E0= -.51708486E+03  d E =-.514628E-35  mag=    -0.0000
  in kB      22.69720     2.39209     3.45825     0.00000    12.62818     0.00000
  largest force 21.6 meV/Å
point 5
DAV:  18    -0.517084784888E+03   -0.14294E-05   -0.14351E-05  8496   0.226E-02
   1 F= -.51708478E+03 E0= -.51708478E+03  d E =-.734589E-35  mag=    -0.0000
  in kB      22.79997     2.42263     3.47300     0.00000    12.58021     0.00000
  largest force 45.3 meV/Å
point 6
DAV:  16    -0.517084842101E+03   -0.15468E-05   -0.15203E-05  8704   0.237E-02
   1 F= -.51708484E+03 E0= -.51708484E+03  d E =-.189484E-34  mag=    -0.0000
  in kB      22.66995     2.37182     3.37112     0.00000    12.61136     0.00000
  largest force 23.6 meV/Å
point 7
DAV:  20    -0.517084849873E+03   -0.67383E-06   -0.12680E-05  8288   0.294E-02
   1 F= -.51708485E+03 E0= -.51708485E+03  d E =-.210529E-34  mag=    -0.0000
  in kB      22.47375     2.12006     3.36306     0.00000    12.62733     0.00000
  largest force 35.6 meV/Å
point 8
DAV:  17    -0.517084856383E+03   -0.12805E-05   -0.12818E-05  8512   0.262E-02
   1 F= -.51708486E+03 E0= -.51708486E+03  d E =-.196276E-34  mag=    -0.0000
  in kB      22.62364     2.32765     3.40076     0.00000    12.59079     0.00000
  largest force 29.4 meV/Å
point 9
DAV:  14    -0.517084871697E+03   -0.67174E-06   -0.66403E-06  7640   0.204E-02
   1 F= -.51708487E+03 E0= -.51708487E+03  d E =-.411901E-34  mag=    -0.0000
  in kB      22.62739     2.28757     3.44020     0.00000    12.60588     0.00000
  largest force 15.9 meV/Å
point 10
DAV:  14    -0.517084846710E+03   -0.92977E-06   -0.92081E-06  9152   0.243E-02
   1 F= -.51708485E+03 E0= -.51708485E+03  d E =-.176953E-33  mag=    -0.0000
  in kB      22.58802     2.23033     3.44371     0.00000    12.58779     0.00000
  largest force 16.1 meV/Å
point 11
DAV:  14    -0.517084871640E+03   -0.96071E-06   -0.90593E-06  8552   0.229E-02
   1 F= -.51708487E+03 E0= -.51708487E+03  d E =-.730294E-34  mag=    -0.0000
  in kB      22.59121     2.27470     3.42923     0.00000    12.55802     0.00000
  largest force 20.3 meV/Å
point 12
DAV:  14    -0.517084872017E+03   -0.97362E-06   -0.96058E-06  8208   0.235E-02
   1 F= -.51708487E+03 E0= -.51708487E+03  d E =-.521886E-34  mag=    -0.0000
  in kB      22.58293     2.25103     3.43403     0.00000    12.60949     0.00000
  largest force 22.5 meV/Å
point 13
DAV:  61    -0.517084878475E+03    0.18678E-06   -0.11859E-05 10088   0.258E-02
   1 F= -.51708488E+03 E0= -.51708488E+03  d E =-.912276E-63  mag=    -0.0000
  in kB      22.28973     1.96677     3.11373     0.00000    12.60168     0.00000
  largest force 6.8 meV/Å
point 14
DAV:  14    -0.517084884113E+03   -0.12338E-05   -0.15500E-05 10040   0.306E-02
   1 F= -.51708488E+03 E0= -.51708488E+03  d E =-.134939E-42  mag=    -0.0000
  in kB      22.53138     2.23179     3.38424     0.00000    12.58311     0.00000
  largest force 17.6 meV/Å
point 15
DAV:  14    -0.517084880623E+03   -0.43861E-06   -0.48412E-06  7888   0.182E-02
   1 F= -.51708488E+03 E0= -.51708488E+03  d E =-.534091E-37  mag=    -0.0000
  in kB      22.59214     2.25942     3.46327     0.00000    12.59205     0.00000
  largest force 18.7 meV/Å
point 16
DAV:  14    -0.517084866747E+03   -0.74941E-06   -0.76338E-06  7624   0.201E-02
   1 F= -.51708487E+03 E0= -.51708487E+03  d E =-.102552E-33  mag=    -0.0000
  in kB      22.60680     2.29252     3.41025     0.00000    12.60136     0.00000
  largest force 23.2 meV/Å
point 17
DAV:  14    -0.517084869314E+03   -0.81350E-06   -0.82079E-06  7896   0.197E-02
   1 F= -.51708487E+03 E0= -.51708487E+03  d E =-.159463E-31  mag=    -0.0000
  in kB      22.53656     2.19776     3.42264     0.00000    12.57010     0.00000
  largest force 19.5 meV/Å
point 18
DAV:  14    -0.517084879091E+03   -0.38881E-06   -0.38532E-06  6736   0.174E-02
   1 F= -.51708488E+03 E0= -.51708488E+03  d E =-.230757E-30  mag=    -0.0000
  in kB      22.57471     2.27362     3.40655     0.00000    12.57204     0.00000
  largest force 17.9 meV/Å
point 19
DAV:  24    -0.517084412604E+03   -0.10448E-05   -0.13024E-05  8912   0.271E-02
   1 F= -.51708441E+03 E0= -.51708441E+03  d E =-.116918E-29  mag=    -0.0000
  in kB      23.00715     2.89375     3.60721     0.00000    12.67311     0.00000
  largest force 46.3 meV/Å
point 20
DAV:  23    -0.517084870717E+03   -0.14986E-05   -0.14212E-05  9032   0.235E-02
   1 F= -.51708487E+03 E0= -.51708487E+03  d E =-.309671E-28  mag=    -0.0000
  in kB      22.56536     2.28750     3.39366     0.00000    12.62520     0.00000
  largest force 29.5 meV/Å
point 21
DAV:  15    -0.517084759102E+03   -0.13664E-05   -0.13557E-05  9384   0.282E-02
   1 F= -.51708476E+03 E0= -.51708476E+03  d E =-.612154E-28  mag=    -0.0000
  in kB      22.60525     2.37989     3.36414     0.00000    12.66324     0.00000
  largest force 28.2 meV/Å
point 22
DAV:  14    -0.517084875165E+03   -0.71793E-06   -0.71928E-06  9040   0.227E-02
   1 F= -.51708488E+03 E0= -.51708488E+03  d E =-.140339E-27  mag=    -0.0000
  in kB      22.59083     2.29814     3.39684     0.00000    12.60160     0.00000
  largest force 13.1 meV/Å
point 23
DAV:  14    -0.517084868501E+03   -0.13326E-05   -0.13255E-05  9216   0.265E-02
   1 F= -.51708487E+03 E0= -.51708487E+03  d E =-.426517E-27  mag=    -0.0000
  in kB      22.63924     2.29983     3.45521     0.00000    12.60462     0.00000
  largest force 25.9 meV/Å
point 24
DAV:  14    -0.517084873315E+03   -0.66189E-07   -0.67316E-07  6040   0.117E-02
   1 F= -.51708487E+03 E0= -.51708487E+03  d E =-.930885E-27  mag=    -0.0000
  in kB      22.64061     2.30238     3.45475     0.00000    12.60147     0.00000
  largest force 15.5 meV/Å
point 25
DAV:  46    -0.517084870449E+03   -0.12473E-05   -0.12656E-05 11535   0.236E-02
   1 F= -.51708487E+03 E0= -.51708487E+03  d E =-.161765E-45  mag=    -0.0000
  in kB      22.62689     2.29045     3.44366     0.00000    12.60203     0.00000
  largest force 7.0 meV/Å
point 26
DAV:  14    -0.517084890321E+03   -0.54094E-06   -0.51426E-06  8805   0.152E-02
   1 F= -.51708489E+03 E0= -.51708489E+03  d E =-.617477E-29  mag=    -0.0000
  in kB      22.52763     2.23103     3.38086     0.00000    12.58181     0.00000
  largest force 9.6 meV/Å
point 27
DAV:  14    -0.517084885333E+03   -0.80763E-07   -0.84242E-07  6990   0.104E-02
   1 F= -.51708489E+03 E0= -.51708489E+03  d E =-.225209E-24  mag=    -0.0000
  in kB      22.55586     2.24981     3.44193     0.00000    12.58567     0.00000
  largest force 9.2 meV/Å
point 28
DAV:  15    -0.517084627149E+03   -0.14533E-05   -0.14726E-05 10395   0.212E-02
   1 F= -.51708463E+03 E0= -.51708463E+03  d E =-.426536E-22  mag=    -0.0000
  in kB      22.56971     2.33745     3.55905     0.00000    12.61440     0.00000
  largest force 24.5 meV/Å
point 29
DAV:  15    -0.517084869374E+03   -0.12626E-05   -0.12502E-05 10245   0.195E-02
   1 F= -.51708487E+03 E0= -.51708487E+03  d E =-.416477E-19  mag=    -0.0000
  in kB      22.56152     2.28873     3.42349     0.00000    12.60764     0.00000
  largest force 18.5 meV/Å
point 30
DAV:  14    -0.517084758623E+03   -0.57395E-06   -0.57469E-06  9480   0.157E-02
   1 F= -.51708476E+03 E0= -.51708476E+03  d E =-.854963E-18  mag=    -0.0000
  in kB      22.54580     2.31386     3.45313     0.00000    12.59651     0.00000
  largest force 13.2 meV/Å
point 31
DAV:  14    -0.517084869273E+03   -0.17590E-06   -0.17890E-06  8130   0.107E-02
   1 F= -.51708487E+03 E0= -.51708487E+03  d E =-.369322E-16  mag=    -0.0000
  in kB      22.54168     2.26383     3.43393     0.00000    12.58788     0.00000
  largest force 6.2 meV/Å
point 32
DAV:  14    -0.517084829357E+03   -0.49362E-06   -0.46217E-06  8775   0.166E-02
   1 F= -.51708483E+03 E0= -.51708483E+03  d E =-.352376E-15  mag=    -0.0000
  in kB      22.54419     2.26643     3.40163     0.00000    12.53428     0.00000
  largest force 16.0 meV/Å
point 33
DAV:  14    -0.517084849372E+03   -0.82138E-07   -0.10466E-06  7275   0.102E-02
   1 F= -.51708485E+03 E0= -.51708485E+03  d E =-.173987E-14  mag=    -0.0000
  in kB      22.54350     2.24957     3.42058     0.00000    12.57877     0.00000
  largest force 7.1 meV/Å
point 34
DAV:  18    -0.517084804039E+03   -0.13622E-05   -0.13626E-05  9480   0.201E-02
   1 F= -.51708480E+03 E0= -.51708480E+03  d E =-.106049E-13  mag=    -0.0000
  in kB      22.48460     2.11923     3.41071     0.00000    12.69781     0.00000
  largest force 39.5 meV/Å
point 35
DAV:  16    -0.517084864004E+03   -0.15823E-05   -0.15391E-05  9525   0.214E-02
   1 F= -.51708486E+03 E0= -.51708486E+03  d E =-.293057E-13  mag=    -0.0000
  in kB      22.53971     2.25516     3.43040     0.00000    12.59306     0.00000
  largest force 16.7 meV/Å
point 36
DAV:  14    -0.517084868864E+03   -0.23516E-07   -0.22518E-07  6120   0.729E-03
   1 F= -.51708487E+03 E0= -.51708487E+03  d E =-.657799E-13  mag=    -0.0000
  in kB      22.53497     2.25637     3.42885     0.00000    12.58755     0.00000
  largest force 6.5 meV/Å
```

The last point's cell, positions and forces are:

```
  volume of cell :      385.64
      direct lattice vectors                 reciprocal lattice vectors
     0.000000000 -5.275137700  0.039563500    -0.000000000 -0.189579175 -0.001421844
    -7.190223200  0.000000000  0.000000000    -0.139077741  0.000000000  0.000000000
    -0.000000000  0.076259900-10.167984700    -0.000000000 -0.000737650 -0.098353438

 POSITION                                       TOTAL-FORCE (eV/Angst)
 -----------------------------------------------------------------------------------
     -3.51267     -4.79126     -9.45589        -0.000709      0.000767     -0.000244
     -0.08244     -2.19182     -4.39168         0.000709      0.000767     -0.000244
     -7.10186     -2.96371     -9.46667         0.000185      0.000024     -0.000540
     -3.68347     -0.36427     -4.40245        -0.000185      0.000024     -0.000540
     -2.29414     -2.17911    -10.14423        -0.000042      0.000735      0.001693
     -1.30098     -4.85481     -5.04046         0.000042      0.000735      0.001693
     -5.88898     -0.31292    -10.15247        -0.000104      0.001110     -0.002226
     -4.89636     -2.98861     -5.04870         0.000104      0.001110     -0.002226
     -2.80591     -3.07235     -3.30179        -0.002667      0.001374     -0.000387
     -4.37253     -2.10498     -8.40180        -0.004102      0.002073     -0.000140
     -6.41281     -4.78067     -3.29803         0.004102      0.002073     -0.000140
     -0.78920     -0.39665     -8.40556         0.002667      0.001374     -0.000387
     -7.10538     -3.20655     -6.85995        -0.000041     -0.000132     -0.000568
     -3.67996     -0.60711     -1.79574         0.000041     -0.000132     -0.000568
     -3.50169     -4.61991     -6.85962         0.001210     -0.000812     -0.000190
     -0.09342     -2.02047     -1.79541        -0.001210     -0.000812     -0.000190
     -4.77319     -2.84763     -1.09041        -0.000518      0.000149      0.000530
     -6.01215     -0.17193     -6.19419         0.000518      0.000149      0.000530
     -1.17643     -5.05492     -1.05133        -0.000481      0.000325     -0.000649
     -2.41869     -2.37922     -6.15510         0.000481      0.000325     -0.000649
     -6.59172     -3.93759     -1.32374         0.000632      0.000394     -0.000549
     -0.59936     -1.28325     -6.43626         0.001594     -0.000407      0.001313
     -2.99575     -3.95895     -1.33248        -0.001594     -0.000407      0.001313
     -4.19361     -1.26189     -6.42751        -0.000632      0.000394     -0.000549
     -0.49324     -1.30241      0.00043         0.000232      0.000355     -0.000294
     -6.70103     -3.93800     -5.06276         0.000606      0.000454     -0.000176
     -4.08431     -1.33856      0.00145        -0.000606      0.000454     -0.000176
     -3.10187     -3.90185     -5.06378        -0.000232      0.000355     -0.000294
     -5.52776     -4.12246     -8.23581        -0.002106     -0.006026      0.000231
     -1.65987     -1.05386     -3.17949        -0.006147     -0.000381      0.002195
     -1.93524     -3.65330     -8.24370         0.006147     -0.000381      0.002195
     -5.25757     -1.52302     -3.17160         0.002106     -0.006026      0.000231
 -----------------------------------------------------------------------------------
    total drift:                                0.000000     -0.016672      0.017527
```

Strain 2 is ε₂ = 1%, ε₅ = 1.5%.

```
point 1
DAV:  62    -0.517078335061E+03    0.63032E-07   -0.11697E-05  9968   0.288E-02
   1 F= -.51707834E+03 E0= -.51707834E+03  d E =-.512100E-61  mag=     0.0000
  in kB     -18.78499   -40.47237   -20.53462     0.00000     0.00000   -14.29950
  largest force 192.2 meV/Å
point 2
DAV:  41    -0.517094904299E+03   -0.12531E-05   -0.12379E-05  8720   0.286E-02
   1 F= -.51709490E+03 E0= -.51709490E+03  d E =-.786789E-40  mag=    -0.0000
  in kB     -16.39483   -32.25161   -19.47261     0.00000     0.00000   -10.14741
  largest force 28.9 meV/Å
point 3
DAV:  24    -0.517094870914E+03   -0.13258E-05   -0.13414E-05  8184   0.226E-02
   1 F= -.51709487E+03 E0= -.51709487E+03  d E =-.308451E-36  mag=     0.0000
  in kB     -16.72947   -32.35801   -19.41058     0.00000     0.00000   -10.29810
  largest force 50.7 meV/Å
point 4
DAV:  21    -0.517094959407E+03   -0.11435E-05   -0.12355E-05  8272   0.255E-02
   1 F= -.51709496E+03 E0= -.51709496E+03  d E =-.121301E-34  mag=    -0.0000
  in kB     -16.55755   -32.19209   -19.46858     0.00000     0.00000   -10.34252
  largest force 23.5 meV/Å
point 5
DAV:  21    -0.517094948701E+03   -0.13551E-05   -0.13577E-05  8208   0.254E-02
   1 F= -.51709495E+03 E0= -.51709495E+03  d E =-.501043E-34  mag=     0.0000
  in kB     -16.51573   -32.34357   -19.33947     0.00000     0.00000   -10.31126
  largest force 32.2 meV/Å
point 6
DAV:  19    -0.517094961367E+03   -0.13300E-05   -0.13549E-05  8280   0.277E-02
   1 F= -.51709496E+03 E0= -.51709496E+03  d E =-.227587E-33  mag=     0.0000
  in kB     -16.64663   -32.37346   -19.49708     0.00000     0.00000   -10.37113
  largest force 29.1 meV/Å
point 7
DAV:  14    -0.517094966907E+03   -0.13625E-05   -0.13642E-05  8680   0.239E-02
   1 F= -.51709497E+03 E0= -.51709497E+03  d E =-.199105E-33  mag=    -0.0000
  in kB     -16.55100   -32.29605   -19.40887     0.00000     0.00000   -10.35000
  largest force 21.4 meV/Å
point 8
DAV:  14    -0.517094964810E+03   -0.34172E-06   -0.33146E-06  6480   0.176E-02
   1 F= -.51709496E+03 E0= -.51709496E+03  d E =-.415085E-33  mag=     0.0000
  in kB     -16.56237   -32.30711   -19.42257     0.00000     0.00000   -10.28944
  largest force 19.1 meV/Å
point 9
DAV:  14    -0.517094958478E+03   -0.13356E-06   -0.14582E-06  6208   0.157E-02
   1 F= -.51709496E+03 E0= -.51709496E+03  d E =-.516624E-33  mag=     0.0000
  in kB     -16.49166   -32.25132   -19.40382     0.00000     0.00000   -10.28274
  largest force 10.8 meV/Å
point 10
DAV:  14    -0.517094938519E+03   -0.53995E-07   -0.80503E-07  6048   0.142E-02
   1 F= -.51709494E+03 E0= -.51709494E+03  d E =-.126253E-32  mag=     0.0000
  in kB     -16.42667   -32.28756   -19.40518     0.00000     0.00000   -10.22730
  largest force 9.3 meV/Å
point 11
DAV:  14    -0.517094970925E+03   -0.63956E-07   -0.58022E-07  5184   0.129E-02
   1 F= -.51709497E+03 E0= -.51709497E+03  d E =-.181899E-32  mag=     0.0000
  in kB     -16.52869   -32.34558   -19.43828     0.00000     0.00000   -10.27760
  largest force 9.6 meV/Å
point 12
DAV:  20    -0.517094554538E+03   -0.15871E-05   -0.14487E-05  9992   0.292E-02
   1 F= -.51709455E+03 E0= -.51709455E+03  d E =-.386153E-32  mag=     0.0000
  in kB     -16.95033   -32.33319   -19.48729     0.00000     0.00000   -10.68625
  largest force 29.1 meV/Å
point 13
DAV:  19    -0.517094965207E+03   -0.14445E-05   -0.13793E-05  9976   0.271E-02
   1 F= -.51709497E+03 E0= -.51709497E+03  d E =-.472608E-32  mag=    -0.0000
  in kB     -16.60829   -32.28815   -19.47073     0.00000     0.00000   -10.36973
  largest force 18.8 meV/Å
point 14
DAV:  15    -0.517094859274E+03   -0.13118E-05   -0.13327E-05  9648   0.293E-02
   1 F= -.51709486E+03 E0= -.51709486E+03  d E =-.514188E-32  mag=    -0.0000
  in kB     -16.68935   -32.17415   -19.47111     0.00000     0.00000   -10.52184
  largest force 19.1 meV/Å
point 15
DAV:  14    -0.517094970204E+03   -0.31292E-06   -0.28467E-06  7984   0.180E-02
   1 F= -.51709497E+03 E0= -.51709497E+03  d E =-.999290E-32  mag=    -0.0000
  in kB     -16.59804   -32.26352   -19.45635     0.00000     0.00000   -10.38938
  largest force 7.5 meV/Å
point 16
DAV:  14    -0.517094920773E+03   -0.95845E-06   -0.94950E-06  8064   0.235E-02
   1 F= -.51709492E+03 E0= -.51709492E+03  d E =-.139988E-31  mag=    -0.0000
  in kB     -16.61984   -32.19337   -19.45966     0.00000     0.00000   -10.41123
  largest force 20.9 meV/Å
point 17
DAV:  14    -0.517094944153E+03   -0.59920E-06   -0.59894E-06  6880   0.188E-02
   1 F= -.51709494E+03 E0= -.51709494E+03  d E =-.165969E-31  mag=     0.0000
  in kB     -16.62455   -32.22674   -19.45589     0.00000     0.00000   -10.38790
  largest force 14.8 meV/Å
point 18
DAV:  14    -0.517094970833E+03   -0.50852E-06   -0.59360E-06  8744   0.220E-02
   1 F= -.51709497E+03 E0= -.51709497E+03  d E =-.326220E-31  mag=    -0.0000
  in kB     -16.53548   -32.26816   -19.44659     0.00000     0.00000   -10.35729
  largest force 12.4 meV/Å
point 19
DAV:  14    -0.517094970541E+03   -0.89523E-07   -0.88783E-07  5592   0.127E-02
   1 F= -.51709497E+03 E0= -.51709497E+03  d E =-.483219E-31  mag=    -0.0000
  in kB     -16.59481   -32.26025   -19.45373     0.00000     0.00000   -10.38845
  largest force 10.2 meV/Å
point 20
DAV:  14    -0.517094971156E+03   -0.22737E-07   -0.23766E-07  5184   0.769E-03
   1 F= -.51709497E+03 E0= -.51709497E+03  d E =-.720755E-31  mag=     0.0000
  in kB     -16.60997   -32.27821   -19.47069     0.00000     0.00000   -10.38913
  largest force 8.7 meV/Å
```

The last point's cell, positions and forces are:

```
  volume of cell :      393.43
      direct lattice vectors                 reciprocal lattice vectors
     0.000000000 -5.327889100  0.000000000     0.000000000 -0.187691594  0.000000000
    -7.262851700 -0.000000000 -0.054471400    -0.137694709  0.000000000  0.001032711
    -0.076259900 -0.000000000-10.167984700     0.000737651  0.000000000 -0.098353438

 POSITION                                       TOTAL-FORCE (eV/Angst)
 -----------------------------------------------------------------------------------
     -3.63143     -4.92669     -9.52012        -0.001672      0.001567     -0.001355
     -0.10946     -2.25957     -4.40861         0.000281      0.000225      0.000463
     -7.26286     -3.06514     -9.54736        -0.001672     -0.001567     -0.001355
     -3.74089     -0.40437     -4.43585         0.000281     -0.000225      0.000463
     -2.39737     -2.26614    -10.17696        -0.000547      0.000030     -0.000592
     -1.34699     -4.92860     -5.06975        -0.000629      0.000302      0.001099
     -6.02880     -0.39780    -10.20420        -0.000547     -0.000030     -0.000592
     -4.97841     -3.06323     -5.09699        -0.000629     -0.000302      0.001099
     -2.86951     -3.12902     -3.35406        -0.000653      0.000630     -0.000488
     -4.50486     -2.18999     -8.44393        -0.003498      0.001672     -0.000990
     -6.50093     -4.86281     -3.38129        -0.000653     -0.000630     -0.000488
     -0.87344     -0.47396     -8.41670        -0.003498     -0.001672     -0.000990
     -7.21525     -3.28572     -6.93878         0.001140      0.001141     -0.000629
     -3.72884     -0.62394     -1.83650        -0.001178      0.000584     -0.000962
     -3.58382     -4.70612     -6.91155         0.001140     -0.001141     -0.000629
     -0.09741     -2.04000     -1.80926        -0.001178     -0.000584     -0.000962
     -4.82825     -2.87631     -1.12543        -0.001022      0.000355      0.000315
     -6.11681     -0.20808     -6.24158        -0.000402      0.000567     -0.001758
     -1.19683     -5.11552     -1.09819        -0.001022     -0.000355      0.000315
     -2.48539     -2.45587     -6.21434        -0.000402     -0.000567     -0.001758
     -6.68079     -3.97568     -1.40539        -0.000046     -0.000649      0.000668
     -0.63372     -1.35404     -6.44447        -0.000563      0.000410     -0.001222
     -3.04936     -4.01615     -1.37816        -0.000046      0.000649      0.000668
     -4.26515     -1.30990     -6.47170        -0.000563     -0.000410     -0.001222
     -0.49856     -1.31152     -0.01220        -0.001601     -0.000367     -0.001011
     -6.80175     -4.01423     -5.14261        -0.000357      0.000635      0.000047
     -4.12998     -1.35242     -0.03944        -0.001601      0.000367     -0.001011
     -3.17032     -3.97761     -5.11538        -0.000357     -0.000635      0.000047
     -5.64825     -4.21348     -8.32678         0.006957      0.002768      0.004513
     -1.70004     -1.11168     -3.19846         0.003791     -0.006581      0.001900
     -2.01683     -3.77835     -8.29955         0.006957     -0.002768      0.004513
     -5.33147     -1.55227     -3.22569         0.003791      0.006581      0.001900
 -----------------------------------------------------------------------------------
    total drift:                                0.019588     -0.000000      0.024120
```

Strain 2 reversed is ε₂ = −1%, ε₅ = −1.5%.

```
point 1
DAV:  60    -0.517075830290E+03   -0.13031E-05   -0.15080E-05 10496   0.277E-02
   1 F= -.51707583E+03 E0= -.51707583E+03  d E =-.772062E-60  mag=     0.0000
  in kB       3.73332    26.39362     5.88770     0.00000     0.00000    14.96035
  largest force 214.0 meV/Å
point 2
DAV:  40    -0.517094136517E+03   -0.89614E-06   -0.10245E-05  8496   0.229E-02
   1 F= -.51709414E+03 E0= -.51709414E+03  d E =-.117728E-32  mag=     0.0000
  in kB       2.44202    17.93212     5.86655     0.00000     0.00000    10.77173
  largest force 58.2 meV/Å
point 3
DAV:  30    -0.517093963520E+03   -0.14229E-05   -0.15488E-05  8280   0.266E-02
   1 F= -.51709396E+03 E0= -.51709396E+03  d E =-.397932E-30  mag=    -0.0000
  in kB       2.72980    17.88810     5.53590     0.00000     0.00000    11.09515
  largest force 96.6 meV/Å
point 4
DAV:  28    -0.517094261634E+03   -0.14129E-05   -0.14144E-05  8016   0.256E-02
   1 F= -.51709426E+03 E0= -.51709426E+03  d E =-.308040E-28  mag=    -0.0000
  in kB       2.79332    17.89030     5.96845     0.00000     0.00000    11.08684
  largest force 38.8 meV/Å
point 5
DAV:  26    -0.517094109155E+03   -0.15551E-05   -0.15171E-05  8088   0.224E-02
   1 F= -.51709411E+03 E0= -.51709411E+03  d E =-.499335E-27  mag=     0.0000
  in kB       2.09228    17.04783     4.87906     0.00000     0.00000    11.21142
  largest force 65.0 meV/Å
point 6
DAV:  61    -0.517094271720E+03   -0.11432E-05   -0.12550E-05 10584   0.272E-02
   1 F= -.51709427E+03 E0= -.51709427E+03  d E =-.196985E-13  mag=     0.0000
  in kB       2.90576    17.97237     6.05702     0.00000     0.00000    11.07996
  largest force 18.0 meV/Å
point 7
DAV:  19    -0.517094317254E+03   -0.10847E-05   -0.12082E-05  8848   0.275E-02
   1 F= -.51709432E+03 E0= -.51709432E+03  d E =-.549485E-53  mag=     0.0000
  in kB       2.38606    17.51853     5.66360     0.00000     0.00000    10.98217
  largest force 27.2 meV/Å
point 8
DAV:  14    -0.517094300436E+03   -0.11965E-05   -0.12058E-05  8440   0.251E-02
   1 F= -.51709430E+03 E0= -.51709430E+03  d E =-.982676E-43  mag=    -0.0000
  in kB       2.51943    17.63257     5.76218     0.00000     0.00000    11.01159
  largest force 27.1 meV/Å
point 9
DAV:  14    -0.517094312323E+03   -0.87606E-06   -0.85962E-06  7840   0.215E-02
   1 F= -.51709431E+03 E0= -.51709431E+03  d E =-.445765E-36  mag=    -0.0000
  in kB       2.45123    17.59505     5.66540     0.00000     0.00000    11.04448
  largest force 18.3 meV/Å
point 10
DAV:  17    -0.517094315606E+03   -0.11419E-05   -0.12288E-05  7944   0.272E-02
   1 F= -.51709432E+03 E0= -.51709432E+03  d E =-.128238E-30  mag=    -0.0000
  in kB       2.41252    17.46818     5.74427     0.00000     0.00000    10.99906
  largest force 23.6 meV/Å
point 11
DAV:  14    -0.517094318479E+03   -0.10834E-05   -0.10036E-05  7768   0.222E-02
   1 F= -.51709432E+03 E0= -.51709432E+03  d E =-.397740E-28  mag=    -0.0000
  in kB       2.46502    17.57337     5.69725     0.00000     0.00000    10.99659
  largest force 20.7 meV/Å
point 12
DAV:  14    -0.517094320799E+03   -0.21872E-06   -0.21707E-06  6592   0.159E-02
   1 F= -.51709432E+03 E0= -.51709432E+03  d E =-.209383E-26  mag=    -0.0000
  in kB       2.40821    17.53490     5.71258     0.00000     0.00000    11.00016
  largest force 17.8 meV/Å
point 13
DAV:  14    -0.517094287696E+03   -0.57786E-06   -0.58846E-06  7952   0.226E-02
   1 F= -.51709429E+03 E0= -.51709429E+03  d E =-.273691E-25  mag=     0.0000
  in kB       2.38663    17.54041     5.74875     0.00000     0.00000    10.90879
  largest force 10.2 meV/Å
point 14
DAV:  14    -0.517094313553E+03   -0.30493E-06   -0.30013E-06  6968   0.164E-02
   1 F= -.51709431E+03 E0= -.51709431E+03  d E =-.254573E-24  mag=     0.0000
  in kB       2.40400    17.54281     5.72113     0.00000     0.00000    10.95211
  largest force 11.0 meV/Å
point 15
DAV:  14    -0.517094272246E+03   -0.58150E-06   -0.83191E-06  9648   0.269E-02
   1 F= -.51709427E+03 E0= -.51709427E+03  d E =-.107569E-23  mag=     0.0000
  in kB       2.31389    17.40511     5.52264     0.00000     0.00000    11.08985
  largest force 24.5 meV/Å
point 16
DAV:  14    -0.517094319961E+03   -0.56055E-06   -0.56224E-06  7656   0.199E-02
   1 F= -.51709432E+03 E0= -.51709432E+03  d E =-.947883E-23  mag=     0.0000
  in kB       2.41995    17.54109     5.70593     0.00000     0.00000    10.97996
  largest force 12.4 meV/Å
point 17
DAV:  14    -0.517094301394E+03   -0.72967E-06   -0.75684E-06  8296   0.219E-02
   1 F= -.51709430E+03 E0= -.51709430E+03  d E =-.197375E-22  mag=    -0.0000
  in kB       2.37338    17.52353     5.71190     0.00000     0.00000    10.96122
  largest force 22.3 meV/Å
point 18
DAV:  14    -0.517094323765E+03   -0.30503E-06   -0.31934E-06  7152   0.169E-02
   1 F= -.51709432E+03 E0= -.51709432E+03  d E =-.112972E-21  mag=     0.0000
  in kB       2.44696    17.56471     5.72124     0.00000     0.00000    10.97930
  largest force 13.4 meV/Å
point 19
DAV:  15    -0.517094204204E+03   -0.63295E-06   -0.99465E-06  9840   0.374E-02
   1 F= -.51709420E+03 E0= -.51709420E+03  d E =-.535487E-21  mag=    -0.0000
  in kB       2.50484    17.52471     5.72222     0.00000     0.00000    11.03919
  largest force 15.9 meV/Å
point 20
DAV:  21    -0.517094289633E+03   -0.12084E-05   -0.48117E-06  9304   0.380E-02
   1 F= -.51709429E+03 E0= -.51709429E+03  d E =-.201487E-20  mag=     0.0000
  in kB       2.43623    17.58816     5.79433     0.00000     0.00000    10.91481
  largest force 7.1 meV/Å
point 21
DAV:  14    -0.517094289672E+03   -0.46581E-07   -0.30735E-07  5400   0.863E-03
   1 F= -.51709429E+03 E0= -.51709429E+03  d E =-.624603E-20  mag=    -0.0000
  in kB       2.38512    17.53917     5.74470     0.00000     0.00000    10.91304
  largest force 10.5 meV/Å
```

The last point's cell, positions and forces are:

```
  volume of cell :      385.64
      direct lattice vectors                 reciprocal lattice vectors
     0.000000000 -5.222386300  0.000000000     0.000000000 -0.191483345  0.000000000
    -7.262851700  0.000000000  0.054471400    -0.137694709 -0.000000000 -0.001032711
     0.076259900 -0.000000000-10.167984700    -0.000737651 -0.000000000 -0.098353438

 POSITION                                       TOTAL-FORCE (eV/Angst)
 -----------------------------------------------------------------------------------
     -3.48299     -4.80633     -9.46242        -0.004184      0.002138     -0.003388
     -0.03939     -2.19770     -4.40716        -0.001370      0.001246      0.001402
     -7.11441     -3.02725     -9.43519        -0.004184     -0.002138     -0.003388
     -3.67081     -0.41350     -4.37992        -0.001370     -0.001246      0.001402
     -2.24892     -2.22481    -10.13065        -0.000860     -0.000472     -0.008237
     -1.26971     -4.83786     -5.07182        -0.000577      0.001328      0.010389
     -5.88034     -0.38638    -10.10341        -0.000860      0.000472     -0.008237
     -4.90114     -2.99572     -5.04459        -0.000577     -0.001328      0.010389
     -2.78991     -3.08323     -3.30625         0.004302     -0.001124      0.001413
     -4.36131     -2.14861     -8.38369         0.001953     -0.004128     -0.002362
     -6.42133     -4.75035     -3.27902         0.004302      0.001124      0.001413
     -0.72989     -0.46258     -8.41093         0.001953      0.004128     -0.002362
     -7.12650     -3.21333     -6.84084         0.000459      0.001237      0.001570
     -3.71801     -0.59949     -1.77476         0.005035     -0.004244     -0.001129
     -3.49507     -4.62025     -6.86808         0.000459     -0.001237      0.001570
     -0.08658     -2.01171     -1.80200         0.005035      0.004244     -0.001129
     -4.81772     -2.82803     -1.07816         0.000780     -0.002718      0.001739
     -6.02490     -0.22127     -6.13062        -0.003391      0.001061     -0.001664
     -1.18629     -5.00555     -1.10539         0.000780      0.002718      0.001739
     -2.39348     -2.38992     -6.15786        -0.003391     -0.001061     -0.001664
     -6.64425     -3.91573     -1.30455         0.002001     -0.002601      0.000256
     -0.56694     -1.30511     -6.43461         0.003359     -0.000572      0.002804
     -3.01282     -3.91785     -1.33179         0.002001      0.002601      0.000256
     -4.19837     -1.30609     -6.40738         0.003359      0.000572      0.002804
     -0.50163     -1.29179     -0.00700         0.001211      0.001620     -0.003784
     -6.72418     -3.93278     -5.04539         0.001045      0.000587      0.001419
     -4.13306     -1.31940      0.02023         0.001211     -0.001620     -0.003784
     -3.09276     -3.90080     -5.07263         0.001045     -0.000587      0.001419
     -5.52922     -4.15094     -8.21749        -0.002336      0.002715     -0.001054
     -1.64817     -1.07379     -3.17866        -0.007429     -0.000295      0.000627
     -1.89779     -3.68264     -8.24472        -0.002336     -0.002715     -0.001054
     -5.27960     -1.53741     -3.15142        -0.007429      0.000295      0.000627
 -----------------------------------------------------------------------------------
    total drift:                               -0.015953     -0.000000      0.026721
```

Strain 3 is ε₃ = 1%, ε₆ = 1.5%.

```
point 1
DAV:  61    -0.517072700206E+03   -0.12507E-05   -0.13455E-05 11776   0.251E-02
   1 F= -.51707270E+03 E0= -.51707270E+03  d E =-.102766E-49  mag=     0.0000
  in kB     -17.90765   -20.19246   -40.65429   -16.76015     0.00000     0.00000
  largest force 248.7 meV/Å
point 2
DAV:  41    -0.517092428802E+03   -0.39436E-06   -0.15095E-05 10080   0.279E-02
   1 F= -.51709243E+03 E0= -.51709243E+03  d E =-.469059E-30  mag=    -0.0000
  in kB     -17.82961   -19.66077   -34.39055   -10.25549     0.00000     0.00000
  largest force 88.8 meV/Å
point 3
DAV:  39    -0.517091367923E+03   -0.10391E-06   -0.13780E-05  9792   0.329E-02
   1 F= -.51709137E+03 E0= -.51709137E+03  d E =-.142908E-28  mag=    -0.0000
  in kB     -18.11394   -19.41050   -34.74683   -10.54574     0.00000     0.00000
  largest force 82.5 meV/Å
point 4
DAV:  40    -0.517092409554E+03    0.89292E-06   -0.64910E-06  9024   0.286E-02
   1 F= -.51709241E+03 E0= -.51709241E+03  d E =-.175681E-28  mag=    -0.0000
  in kB     -17.45783   -19.05987   -33.94275   -10.36838     0.00000     0.00000
  largest force 45.0 meV/Å
point 5
DAV:  34    -0.517091969298E+03   -0.15667E-05   -0.87558E-06  8848   0.231E-02
   1 F= -.51709197E+03 E0= -.51709197E+03  d E =-.125511E-27  mag=     0.0000
  in kB     -18.19346   -19.67127   -35.08619   -10.32760     0.00000     0.00000
  largest force 87.8 meV/Å
point 6
DAV:  29    -0.517092416407E+03   -0.13790E-05   -0.12116E-05  9408   0.276E-02
   1 F= -.51709242E+03 E0= -.51709242E+03  d E =-.637161E-28  mag=     0.0000
  in kB     -17.81026   -19.33941   -34.33991   -10.37997     0.00000     0.00000
  largest force 24.8 meV/Å
point 7
DAV:  24    -0.517092324284E+03   -0.11537E-05   -0.12430E-05  9768   0.245E-02
   1 F= -.51709232E+03 E0= -.51709232E+03  d E =-.560404E-27  mag=     0.0000
  in kB     -17.99914   -19.46360   -34.81563   -10.20605     0.00000     0.00000
  largest force 45.3 meV/Å
point 8
DAV:  20    -0.517092442652E+03   -0.15352E-05   -0.14675E-05  9456   0.258E-02
   1 F= -.51709244E+03 E0= -.51709244E+03  d E =-.207001E-27  mag=     0.0000
  in kB     -17.93028   -19.50833   -34.63610   -10.29689     0.00000     0.00000
  largest force 29.9 meV/Å
point 9
DAV:  24    -0.517092361576E+03   -0.14911E-05   -0.15083E-05  9656   0.247E-02
   1 F= -.51709236E+03 E0= -.51709236E+03  d E =-.639036E-27  mag=     0.0000
  in kB     -17.90078   -19.41489   -34.83641   -10.06224     0.00000     0.00000
  largest force 63.5 meV/Å
point 10
DAV:  20    -0.517092464040E+03   -0.15392E-05   -0.15008E-05  9744   0.258E-02
   1 F= -.51709246E+03 E0= -.51709246E+03  d E =-.439214E-27  mag=    -0.0000
  in kB     -17.90504   -19.47334   -34.67122   -10.20356     0.00000     0.00000
  largest force 28.3 meV/Å
point 11
DAV:  14    -0.517092480732E+03   -0.93380E-06   -0.93742E-06  8792   0.219E-02
   1 F= -.51709248E+03 E0= -.51709248E+03  d E =-.602582E-27  mag=    -0.0000
  in kB     -17.86266   -19.43665   -34.65159   -10.13225     0.00000     0.00000
  largest force 21.7 meV/Å
point 12
DAV:  16    -0.517092485184E+03   -0.14316E-05   -0.13551E-05 10256   0.283E-02
   1 F= -.51709249E+03 E0= -.51709249E+03  d E =-.100011E-26  mag=    -0.0000
  in kB     -17.86609   -19.47892   -34.65326   -10.05656     0.00000     0.00000
  largest force 24.4 meV/Å
point 13
DAV:  14    -0.517092504750E+03   -0.67922E-06   -0.69874E-06  9200   0.235E-02
   1 F= -.51709250E+03 E0= -.51709250E+03  d E =-.716822E-27  mag=    -0.0000
  in kB     -17.86396   -19.47972   -34.61191   -10.14298     0.00000     0.00000
  largest force 16.8 meV/Å
point 14
DAV:  14    -0.517092520130E+03   -0.58416E-06   -0.67014E-06  9152   0.209E-02
   1 F= -.51709252E+03 E0= -.51709252E+03  d E =-.465903E-27  mag=     0.0000
  in kB     -17.79360   -19.38642   -34.53140   -10.14087     0.00000     0.00000
  largest force 15.5 meV/Å
point 15
DAV:  14    -0.517092485114E+03   -0.12160E-05   -0.12433E-05 11248   0.282E-02
   1 F= -.51709249E+03 E0= -.51709249E+03  d E =-.203152E-27  mag=    -0.0000
  in kB     -17.91610   -19.50098   -34.54293   -10.11004     0.00000     0.00000
  largest force 20.5 meV/Å
point 16
DAV:  14    -0.517092539827E+03   -0.26013E-06   -0.34528E-06  8352   0.178E-02
   1 F= -.51709254E+03 E0= -.51709254E+03  d E =-.653117E-27  mag=    -0.0000
  in kB     -17.86882   -19.47374   -34.55806   -10.11207     0.00000     0.00000
  largest force 15.5 meV/Å
point 17
DAV:  14    -0.517092549595E+03   -0.27136E-06   -0.27419E-06  7568   0.166E-02
   1 F= -.51709255E+03 E0= -.51709255E+03  d E =-.652390E-27  mag=    -0.0000
  in kB     -17.83438   -19.47736   -34.48077   -10.13706     0.00000     0.00000
  largest force 7.9 meV/Å
point 18
DAV:  14    -0.517092558874E+03   -0.92975E-06   -0.93330E-06  9296   0.232E-02
   1 F= -.51709256E+03 E0= -.51709256E+03  d E =-.104441E-26  mag=    -0.0000
  in kB     -17.87408   -19.53473   -34.48525   -10.13480     0.00000     0.00000
  largest force 16.2 meV/Å
point 19
DAV:  14    -0.517092548784E+03   -0.54912E-06   -0.54502E-06  8160   0.195E-02
   1 F= -.51709255E+03 E0= -.51709255E+03  d E =-.100234E-26  mag=    -0.0000
  in kB     -17.85011   -19.49079   -34.49409   -10.14163     0.00000     0.00000
  largest force 19.2 meV/Å
point 20
DAV:  62    -0.517092555611E+03    0.10499E-05   -0.10932E-05 11560   0.318E-02
   1 F= -.51709256E+03 E0= -.51709256E+03  d E =-.429957E-40  mag=     0.0000
  in kB     -20.73432   -22.25603   -37.30492   -10.12709     0.00000     0.00000
  largest force 11.7 meV/Å
point 21
DAV:  24    -0.517092570725E+03   -0.14120E-05   -0.14123E-05  9720   0.292E-02
   1 F= -.51709257E+03 E0= -.51709257E+03  d E =-.220305E-26  mag=     0.0000
  in kB     -17.81435   -19.62703   -34.33052   -10.13392     0.00000     0.00000
  largest force 19.9 meV/Å
point 22
DAV:  19    -0.517092578309E+03   -0.13273E-05   -0.12903E-05  9864   0.287E-02
   1 F= -.51709258E+03 E0= -.51709258E+03  d E =-.790454E-24  mag=     0.0000
  in kB     -17.85448   -19.53713   -34.46350   -10.13341     0.00000     0.00000
  largest force 27.3 meV/Å
point 23
DAV:  14    -0.517092583559E+03   -0.13401E-05   -0.13468E-05 10232   0.241E-02
   1 F= -.51709258E+03 E0= -.51709258E+03  d E =-.396632E-23  mag=     0.0000
  in kB     -17.81908   -19.55478   -34.35530   -10.15185     0.00000     0.00000
  largest force 19.4 meV/Å
point 24
DAV:  14    -0.517092574222E+03   -0.37389E-06   -0.39176E-06  8208   0.181E-02
   1 F= -.51709257E+03 E0= -.51709257E+03  d E =-.161681E-22  mag=     0.0000
  in kB     -17.80992   -19.53214   -34.36247   -10.13622     0.00000     0.00000
  largest force 17.4 meV/Å
point 25
DAV:  14    -0.517092462860E+03   -0.10265E-05   -0.11669E-05 11096   0.251E-02
   1 F= -.51709246E+03 E0= -.51709246E+03  d E =-.215851E-22  mag=    -0.0000
  in kB     -17.76640   -19.44006   -34.35397   -10.22138     0.00000     0.00000
  largest force 23.8 meV/Å
point 26
DAV:  14    -0.517092558230E+03   -0.66712E-06   -0.65584E-06  9696   0.218E-02
   1 F= -.51709256E+03 E0= -.51709256E+03  d E =-.139822E-21  mag=    -0.0000
  in kB     -17.80388   -19.49376   -34.38165   -10.15035     0.00000     0.00000
  largest force 16.4 meV/Å
point 27
DAV:  18    -0.517092471903E+03   -0.15502E-05   -0.15706E-05  9920   0.243E-02
   1 F= -.51709247E+03 E0= -.51709247E+03  d E =-.317682E-21  mag=    -0.0000
  in kB     -17.83649   -19.48737   -34.38563   -10.30998     0.00000     0.00000
  largest force 27.6 meV/Å
point 28
DAV:  14    -0.517092556899E+03   -0.13237E-05   -0.12803E-05 10800   0.253E-02
   1 F= -.51709256E+03 E0= -.51709256E+03  d E =-.934590E-21  mag=    -0.0000
  in kB     -17.83122   -19.54593   -34.37457   -10.21052     0.00000     0.00000
  largest force 20.1 meV/Å
point 29
DAV:  28    -0.517092287814E+03   -0.12702E-05   -0.11368E-05  9552   0.246E-02
   1 F= -.51709229E+03 E0= -.51709229E+03  d E =-.455635E-20  mag=    -0.0000
  in kB     -17.86252   -19.65774   -34.26324   -10.65492     0.00000     0.00000
  largest force 63.2 meV/Å
point 30
DAV:  29    -0.517092534986E+03   -0.15015E-05   -0.12504E-05  9552   0.261E-02
   1 F= -.51709253E+03 E0= -.51709253E+03  d E =-.375625E-19  mag=     0.0000
  in kB     -17.76041   -19.42307   -34.39529   -10.15984     0.00000     0.00000
  largest force 53.7 meV/Å
point 31
DAV:  14    -0.517092548477E+03   -0.95344E-07   -0.94165E-07  6912   0.138E-02
   1 F= -.51709255E+03 E0= -.51709255E+03  d E =-.691107E-19  mag=     0.0000
  in kB     -17.85320   -19.49714   -34.49598   -10.13797     0.00000     0.00000
  largest force 24.5 meV/Å
point 32
DAV:  14    -0.517092549121E+03   -0.70861E-07   -0.38066E-07  6096   0.110E-02
   1 F= -.51709255E+03 E0= -.51709255E+03  d E =-.126509E-18  mag=     0.0000
  in kB     -17.84365   -19.48767   -34.48773   -10.13744     0.00000     0.00000
  largest force 22.5 meV/Å
point 33
DAV:  59    -0.517092546664E+03   -0.96989E-06   -0.10055E-05 11040   0.310E-02
   1 F= -.51709255E+03 E0= -.51709255E+03  d E =-.735816E-35  mag=    -0.0000
  in kB     -18.50437   -20.18014   -35.17344   -10.13650     0.00000     0.00000
  largest force 10.9 meV/Å
point 34
DAV:  21    -0.517092577302E+03   -0.15294E-05   -0.15452E-05 11100   0.280E-02
   1 F= -.51709258E+03 E0= -.51709258E+03  d E =-.316228E-16  mag=    -0.0000
  in kB     -17.81260   -19.59616   -34.37519   -10.13257     0.00000     0.00000
  largest force 19.2 meV/Å
point 35
DAV:  18    -0.517092575258E+03   -0.12732E-05   -0.12085E-05 10830   0.214E-02
   1 F= -.51709258E+03 E0= -.51709258E+03  d E =-.343337E-86  mag=     0.0000
  in kB     -17.82973   -19.51392   -34.47512   -10.13676     0.00000     0.00000
  largest force 25.2 meV/Å
point 36
DAV:  14    -0.517092584250E+03   -0.92316E-06   -0.92346E-06 10710   0.212E-02
   1 F= -.51709258E+03 E0= -.51709258E+03  d E =-.653588E-21  mag=    -0.0000
  in kB     -17.84201   -19.57080   -34.38352   -10.15517     0.00000     0.00000
  largest force 13.0 meV/Å
point 37
DAV:  14    -0.517092578405E+03   -0.25919E-06   -0.25112E-06  7950   0.155E-02
   1 F= -.51709258E+03 E0= -.51709258E+03  d E =-.317669E-18  mag=    -0.0000
  in kB     -17.80499   -19.50106   -34.37590   -10.14593     0.00000     0.00000
  largest force 12.3 meV/Å
point 38
DAV:  14    -0.517092518202E+03   -0.71203E-06   -0.69802E-06 10160   0.213E-02
   1 F= -.51709252E+03 E0= -.51709252E+03  d E =-.240943E-16  mag=     0.0000
  in kB     -17.75199   -19.43548   -34.36106   -10.21295     0.00000     0.00000
  largest force 16.9 meV/Å
point 39
DAV:  14    -0.517092573993E+03   -0.18055E-06   -0.17824E-06  8280   0.159E-02
   1 F= -.51709257E+03 E0= -.51709257E+03  d E =-.223873E-14  mag=    -0.0000
  in kB     -17.80573   -19.52673   -34.38533   -10.15245     0.00000     0.00000
  largest force 12.6 meV/Å
point 40
DAV:  15    -0.517092569084E+03   -0.14557E-05   -0.14490E-05 10130   0.280E-02
   1 F= -.51709257E+03 E0= -.51709257E+03  d E =-.129593E-12  mag=    -0.0000
  in kB     -17.83989   -19.54261   -34.40457   -10.22892     0.00000     0.00000
  largest force 27.4 meV/Å
point 41
DAV:  14    -0.517092576143E+03   -0.79473E-06   -0.79328E-06  9340   0.207E-02
   1 F= -.51709258E+03 E0= -.51709258E+03  d E =-.344730E-11  mag=    -0.0000
  in kB     -17.80843   -19.51180   -34.41060   -10.19396     0.00000     0.00000
  largest force 16.4 meV/Å
point 42
DAV:  14    -0.517092581894E+03   -0.44711E-07   -0.59417E-07  6580   0.124E-02
   1 F= -.51709258E+03 E0= -.51709258E+03  d E =-.950367E-71  mag=     0.0000
  in kB     -17.80044   -19.56164   -34.40088   -10.16700     0.00000     0.00000
  largest force 7.8 meV/Å
point 43
DAV:  14    -0.517092582152E+03   -0.20125E-07   -0.19687E-07  6440   0.779E-03
   1 F= -.51709258E+03 E0= -.51709258E+03  d E =-.154710E-70  mag=     0.0000
  in kB     -17.78037   -19.54036   -34.38316   -10.16936     0.00000     0.00000
  largest force 6.5 meV/Å
```

The last point's cell, positions and forces are:

```
  volume of cell :      393.43
      direct lattice vectors                 reciprocal lattice vectors
    -0.039563500 -5.275137700 -0.000000000     0.001421844 -0.189579175  0.000000000
    -7.262851700 -0.054471400 -0.000000000    -0.137694709  0.001032709  0.000000000
     0.000000000  0.000000000-10.269664500     0.000000000  0.000000000 -0.097374164

 POSITION                                       TOTAL-FORCE (eV/Angst)
 -----------------------------------------------------------------------------------
     -3.60466     -4.89483     -9.58520         0.000702      0.000735      0.000687
     -0.09318     -2.23029     -4.44570        -0.002179     -0.000616     -0.000325
     -7.20923     -3.09932     -9.58053         0.002179      0.000616     -0.000325
     -3.69775     -0.43478     -4.45037        -0.000702     -0.000735      0.000687
     -2.33532     -2.26123    -10.26574         0.000312     -0.000102      0.001042
     -1.33255     -4.89731     -5.10746        -0.000281     -0.000002     -0.000106
     -5.96986     -0.43230    -10.24229         0.000281      0.000002     -0.000106
     -4.96710     -3.06838     -5.13091        -0.000312      0.000102      0.001042
     -2.87094     -3.12100     -3.37669         0.000170     -0.000666      0.000632
     -4.43147     -2.20860     -8.51152        -0.000170      0.000666      0.000632
     -6.47979     -4.85123     -3.37055        -0.001253      0.000122      0.000490
     -0.82263     -0.47838     -8.50539         0.001253     -0.000122      0.000490
     -7.20038     -3.30348     -6.94753        -0.000549     -0.000061     -0.000332
     -3.74090     -0.63408     -1.81730        -0.000446      0.000407      0.000657
     -3.56152     -4.69553     -6.95213         0.000446     -0.000407      0.000657
     -0.10203     -2.02613     -1.81270         0.000549      0.000061     -0.000332
     -4.83976     -2.87717     -1.11420         0.000727     -0.000060      0.002011
     -6.07325     -0.26961     -6.24925        -0.001666     -0.000311     -0.001010
     -1.22917     -5.06000     -1.11442         0.001666      0.000311     -0.001010
     -2.46266     -2.45244     -6.24904        -0.000727      0.000060      0.002011
     -6.68310     -4.00282     -1.36839        -0.001311     -0.001889      0.000631
     -0.61932     -1.32679     -6.50322         0.001311      0.001889      0.000631
     -3.06342     -3.99300     -1.37133        -0.001632     -0.002080     -0.000968
     -4.23900     -1.33661     -6.50616         0.001632      0.002080     -0.000968
     -0.51470     -1.30187     -0.00912         0.001815      0.001876      0.000547
     -6.78771     -4.02774     -5.14395        -0.001815     -0.001876      0.000547
     -4.14516     -1.36216     -0.01410        -0.003182      0.001138      0.000800
     -3.15726     -3.96745     -5.14894         0.003182     -0.001138      0.000800
     -5.61904     -4.21326     -8.35139        -0.005200     -0.000617      0.001570
     -1.68338     -1.11635     -3.21656         0.005200      0.000617      0.001570
     -2.00475     -3.73458     -8.35834         0.001354      0.000414     -0.006326
     -5.29767     -1.59502     -3.22351        -0.001354     -0.000414     -0.006326
 -----------------------------------------------------------------------------------
    total drift:                                0.000000      0.000000      0.018230
```

Strain 3 reversed is ε₃ = −1%, ε₆ = −1.5%.

```
point 1
DAV:  61    -0.517069651671E+03   -0.13113E-05   -0.12991E-05 11648   0.236E-02
   1 F= -.51706965E+03 E0= -.51706965E+03  d E =-.577896E-65  mag=     0.0000
  in kB       3.46812     6.23088    28.29746    17.59138     0.00000     0.00000
  largest force 257.1 meV/Å
point 2
DAV:  46    -0.517090916759E+03    0.11669E-05   -0.91338E-06  9568   0.256E-02
   1 F= -.51709092E+03 E0= -.51709092E+03  d E =-.622350E-25  mag=    -0.0000
  in kB       2.69603     4.87960    19.96984    10.04805     0.00000     0.00000
  largest force 142.4 meV/Å
point 3
DAV:  42    -0.517088608480E+03   -0.10625E-05   -0.11416E-05  9832   0.278E-02
   1 F= -.51708861E+03 E0= -.51708861E+03  d E =-.914498E-24  mag=     0.0000
  in kB       3.78863     5.33641    21.37525    10.87577     0.00000     0.00000
  largest force 121.1 meV/Å
point 4
DAV:  40    -0.517090965412E+03   -0.14606E-05   -0.14440E-05 10440   0.344E-02
   1 F= -.51709097E+03 E0= -.51709097E+03  d E =-.765821E-22  mag=    -0.0000
  in kB       3.58803     5.70335    21.23812    10.50186     0.00000     0.00000
  largest force 31.4 meV/Å
point 5
DAV:  15    -0.517091169610E+03   -0.13105E-05   -0.15225E-05 12104   0.362E-02
   1 F= -.51709117E+03 E0= -.51709117E+03  d E =-.190174E-22  mag=     0.0000
  in kB       3.62572     5.50885    21.37684    10.56250     0.00000     0.00000
  largest force 34.4 meV/Å
point 6
DAV:  18    -0.517091218081E+03   -0.13087E-05   -0.13130E-05  9488   0.252E-02
   1 F= -.51709122E+03 E0= -.51709122E+03  d E =-.596251E-22  mag=     0.0000
  in kB       3.67043     5.60143    21.29435    10.51522     0.00000     0.00000
  largest force 24.5 meV/Å
point 7
DAV:  15    -0.517091241160E+03   -0.14887E-05   -0.14737E-05 10160   0.314E-02
   1 F= -.51709124E+03 E0= -.51709124E+03  d E =-.127269E-21  mag=     0.0000
  in kB       3.57587     5.51888    21.26164    10.49188     0.00000     0.00000
  largest force 27.5 meV/Å
point 8
DAV:  14    -0.517091249839E+03   -0.97088E-06   -0.97374E-06  9856   0.245E-02
   1 F= -.51709125E+03 E0= -.51709125E+03  d E =-.226059E-21  mag=    -0.0000
  in kB       3.58915     5.52449    21.29952    10.45495     0.00000     0.00000
  largest force 19.8 meV/Å
point 9
DAV:  14    -0.517091261739E+03   -0.37972E-06   -0.37184E-06  8192   0.202E-02
   1 F= -.51709126E+03 E0= -.51709126E+03  d E =-.319145E-21  mag=     0.0000
  in kB       3.66748     5.58941    21.28595    10.42303     0.00000     0.00000
  largest force 16.4 meV/Å
point 10
DAV:  15    -0.517091271305E+03   -0.14672E-05   -0.14566E-05  9600   0.292E-02
   1 F= -.51709127E+03 E0= -.51709127E+03  d E =-.101324E-20  mag=     0.0000
  in kB       3.55222     5.50749    21.22253    10.46964     0.00000     0.00000
  largest force 26.5 meV/Å
point 11
DAV:  61    -0.517091258893E+03   -0.13523E-05   -0.13828E-05 11904   0.246E-02
   1 F= -.51709126E+03 E0= -.51709126E+03  d E =-.583599E-44  mag=    -0.0000
  in kB       3.67886     5.60143    21.29436    10.42260     0.00000     0.00000
  largest force 12.0 meV/Å
point 12
DAV:  21    -0.517091301260E+03   -0.14745E-05   -0.14725E-05 10320   0.273E-02
   1 F= -.51709130E+03 E0= -.51709130E+03  d E =-.498083E-32  mag=    -0.0000
  in kB       3.59893     5.56555    21.13833    10.29910     0.00000     0.00000
  largest force 30.4 meV/Å
point 13
DAV:  17    -0.517091281051E+03   -0.15916E-05   -0.15973E-05  9592   0.309E-02
   1 F= -.51709128E+03 E0= -.51709128E+03  d E =-.804974E-29  mag=    -0.0000
  in kB       3.61960     5.53507    21.24064    10.39166     0.00000     0.00000
  largest force 29.5 meV/Å
point 14
DAV:  14    -0.517091301401E+03   -0.72877E-06   -0.68307E-06  8912   0.206E-02
   1 F= -.51709130E+03 E0= -.51709130E+03  d E =-.429792E-28  mag=    -0.0000
  in kB       3.64265     5.59773    21.19704    10.34312     0.00000     0.00000
  largest force 10.8 meV/Å
point 15
DAV:  15    -0.517091274223E+03   -0.14167E-05   -0.14242E-05 10792   0.292E-02
   1 F= -.51709127E+03 E0= -.51709127E+03  d E =-.201016E-27  mag=    -0.0000
  in kB       3.59159     5.48926    21.21061    10.24272     0.00000     0.00000
  largest force 25.0 meV/Å
point 16
DAV:  14    -0.517091289911E+03   -0.11950E-05   -0.11654E-05  9360   0.251E-02
   1 F= -.51709129E+03 E0= -.51709129E+03  d E =-.225063E-27  mag=    -0.0000
  in kB       3.60522     5.53452    21.19634    10.34109     0.00000     0.00000
  largest force 20.9 meV/Å
point 17
DAV:  14    -0.517091295102E+03   -0.45068E-06   -0.47338E-06  9720   0.214E-02
   1 F= -.51709130E+03 E0= -.51709130E+03  d E =-.102270E-27  mag=     0.0000
  in kB       3.65622     5.57911    21.24686    10.33842     0.00000     0.00000
  largest force 19.9 meV/Å
point 18
DAV:  14    -0.517091286606E+03   -0.70724E-06   -0.69645E-06  9192   0.203E-02
   1 F= -.51709129E+03 E0= -.51709129E+03  d E =-.119190E-27  mag=     0.0000
  in kB       3.54968     5.50116    21.20216    10.33392     0.00000     0.00000
  largest force 20.0 meV/Å
point 19
DAV:  14    -0.517091295531E+03   -0.29095E-06   -0.28359E-06  7808   0.159E-02
   1 F= -.51709130E+03 E0= -.51709130E+03  d E =-.161875E-27  mag=    -0.0000
  in kB       3.60992     5.56872    21.21366    10.33849     0.00000     0.00000
  largest force 13.0 meV/Å
point 20
DAV:  19    -0.517091188377E+03   -0.14726E-05   -0.14324E-05 11168   0.308E-02
   1 F= -.51709119E+03 E0= -.51709119E+03  d E =-.226411E-26  mag=     0.0000
  in kB       3.75371     5.70411    21.18609    10.30336     0.00000     0.00000
  largest force 34.4 meV/Å
point 21
DAV:  15    -0.517091297354E+03   -0.15712E-05   -0.15575E-05 11456   0.282E-02
   1 F= -.51709130E+03 E0= -.51709130E+03  d E =-.726960E-27  mag=    -0.0000
  in kB       3.62200     5.56856    21.17585    10.33938     0.00000     0.00000
  largest force 21.6 meV/Å
point 22
DAV:  14    -0.517091303401E+03   -0.63352E-07   -0.64865E-07  6736   0.109E-02
   1 F= -.51709130E+03 E0= -.51709130E+03  d E =-.971411E-27  mag=    -0.0000
  in kB       3.64023     5.58883    21.19344    10.34244     0.00000     0.00000
  largest force 11.7 meV/Å
```

The last point's cell, positions and forces are:

```
  volume of cell :      385.64
      direct lattice vectors                 reciprocal lattice vectors
     0.039563500 -5.275137700 -0.000000000    -0.001421844 -0.189579175 -0.000000000
    -7.262851700  0.054471400  0.000000000    -0.137694709 -0.001032709 -0.000000000
     0.000000000  0.000000000-10.066304900     0.000000000  0.000000000 -0.099341318

 POSITION                                       TOTAL-FORCE (eV/Angst)
 -----------------------------------------------------------------------------------
     -3.51053     -4.83877     -9.39761         0.000279      0.000573      0.000085
     -0.05582     -2.22688     -4.37024         0.000386     -0.000548      0.000164
     -7.16747     -2.99379     -9.40339        -0.000386      0.000548      0.000164
     -3.71276     -0.38190     -4.36446        -0.000279     -0.000573      0.000085
     -2.31150     -2.23165    -10.03673        -0.000186      0.000753      0.002065
     -1.28430     -4.86868     -5.04019        -0.000218     -0.000745     -0.001420
     -5.93899     -0.35198     -0.00704         0.000218      0.000745     -0.001420
     -4.91179     -2.98902     -5.00358         0.000186     -0.000753      0.002065
     -2.78237     -3.09312     -3.28365         0.001238     -0.001583     -0.000100
     -4.44091     -2.12755     -8.31680        -0.001238      0.001583     -0.000100
     -6.44759     -4.76356     -3.29008        -0.001447     -0.001010      0.000601
     -0.77570     -0.45711     -8.32324         0.001447      0.001010      0.000601
     -7.13591     -3.19316     -6.83293         0.000742      0.000055      0.000862
     -3.70279     -0.59226     -1.79493         0.001155     -0.000420      0.000287
     -3.52049     -4.62840     -6.82808        -0.001155      0.000420      0.000287
     -0.08738     -2.02750     -1.79978        -0.000742     -0.000055      0.000862
     -4.80723     -2.82723     -1.09173         0.000047      0.000385      0.000306
     -6.06700     -0.15833     -6.12019        -0.000493     -0.000320      0.000692
     -1.15629     -5.06234     -1.08704         0.000493      0.000320      0.000692
     -2.41606     -2.39343     -6.12488        -0.000047     -0.000385      0.000306
     -6.64549     -3.88814     -1.34167         0.000618     -0.000477      0.000083
     -0.57780     -1.33253     -6.37482        -0.000618      0.000477      0.000083
     -2.99947     -3.94258     -1.33621         0.002723      0.000049      0.000506
     -4.22382     -1.27808     -6.36936        -0.002723     -0.000049      0.000506
     -0.48553     -1.30266     -0.01088        -0.000875      0.000508     -0.000359
     -6.73776     -3.91800     -5.04403         0.000875     -0.000508     -0.000359
     -4.11731     -1.31084     -0.00583         0.000607      0.000406      0.000130
     -3.10598     -3.90983     -5.03898        -0.000607     -0.000406      0.000130
     -5.55526     -4.15222     -8.19508         0.000752      0.003095     -0.003131
     -1.66803     -1.06844     -3.16193        -0.000752     -0.003095     -0.003131
     -1.90581     -3.72983     -8.18351         0.003700     -0.011019     -0.000771
     -5.31748     -1.49084     -3.15036        -0.003700      0.011019     -0.000771
 -----------------------------------------------------------------------------------
    total drift:                               -0.000000     -0.000000     -0.008763
```

### From the stresses to their changes

With a finite basis, VASP's normal stresses carry an offset, which its energies don't, and which falls as one over the volume. It can be read from any strain that changes the volume, provided that both its cells settled and stayed in the same state. Between the two signs, Simpson's rule gives the work per volume as (σ₊ + 4σ₀ + σ₋)·ε/3, and the excess of that over the rise in energy per volume, divided by the change in relative volume, is the offset.

| strain | work (MPa) | rise in energy (MPa) | change in relative volume | offset (GPa) |
| --- | --- | --- | --- | --- |
| 1 | 14.57 | -1.00 | 0.020 | 0.778 |
| 2 | 15.14 | -0.28 | 0.020 | 0.771 |
| 3 | 14.54 | -0.53 | 0.020 | 0.753 |

Their median, 0.771 GPa, times the unstrained volume over the cell's own, is taken off every normal stress from here on. The values span 0.025 GPa. That leaves the unstrained cell with a stress of 0.017 0.016 -0.004 0.000 0.000 0.000 GPa.

Strain 1. Less the offset, the relaxed stress is 2.806 0.910 1.043 1.194 0.000 0.000 GPa, and the opposite strain's -3.032 -1.005 -1.122 -1.259 0.000 0.000. Half their difference is 2.919 0.957 1.082 1.226 0.000 0.000 GPa. From the first points, with the atoms clamped, it is 3.250 1.131 1.074 1.787 0.000 0.000 GPa. The atoms relaxed away from where the strain put them. Taking half the difference between the two signs, the root mean square and the largest shift of each element are, in mÅ: O 12.8 and 19.0; Mn 8.2 and 9.4; Sb 5.1 and 6.8; Gd 11.6 and 15.1.

Strain 2. Less the offset, the relaxed stress is 0.897 2.464 1.184 0.000 1.039 0.000 GPa, and the opposite strain's -1.017 -2.533 -1.353 0.000 -1.091 0.000. Half their difference is 0.957 2.499 1.268 0.000 1.065 0.000 GPa. From the first points, with the atoms clamped, it is 1.134 3.351 1.329 0.000 1.463 0.000 GPa. The atoms relaxed away from where the strain put them. Taking half the difference between the two signs, the root mean square and the largest shift of each element are, in mÅ: O 11.6 and 17.1; Mn 15.9 and 18.6; Sb 3.1 and 3.7; Gd 13.3 and 16.7.

Strain 3. Less the offset, the relaxed stress is 1.015 1.191 2.675 0.000 0.000 1.017 GPa, and the opposite strain's -1.143 -1.338 -2.898 0.000 0.000 -1.034. Half their difference is 1.079 1.264 2.787 0.000 0.000 1.026 GPa. From the first points, with the atoms clamped, it is 1.077 1.329 3.455 0.000 0.000 1.718 GPa. The atoms relaxed away from where the strain put them. Taking half the difference between the two signs, the root mean square and the largest shift of each element are, in mÅ: O 16.5 and 25.8; Mn 9.9 and 13.1; Sb 7.1 and 7.7; Gd 19.8 and 25.2.

### Checks

The energies give a second estimate of each strain's stiffness, ε·Cε/|ε|², which owes nothing to the stresses. It can be much noisier, since the number of plane waves changes in steps with the cell, and so is only a check against gross errors. The sag is the work done on a cell, by the trapezoid rule, less its rise in energy, as a mean over the two signs. It is near zero if the response is linear, and large if the atoms or electrons fell into another state.

| strain | stiffness from the stresses (GPa) | from the energies (GPa) | mean sag (meV/atom) | largest shift of an atom (mÅ) | largest stress that the fit misses (GPa) |
| --- | --- | --- | --- | --- | --- |
| 1 | 146.4 | 148.4 | -0.025 | 19.1 | 0.002 |
| 2 | 126.0 | 126.8 | -0.009 | 18.8 | 0.002 |
| 3 | 133.1 | 133.6 | -0.006 | 28.4 | 0.002 |

To test the k-mesh, strain 1's relaxed cells were calculated again on a 5×4×3 mesh, without relaxing further. Less the offset, the stress came out, in GPa, as:

```
strain 1          2.8042 0.9079 1.0421 1.1944 0.0000 0.0000
strain 1 reversed -3.0334 -1.0061 -1.1220 -1.2588 0.0000 0.0000
```

Divided by the strain's smallest component, 1%, the change in half their difference moves a constant by at most 0.04 GPa.

To test the strain's size, strain 3 was repeated at half of it.

For ε₃ = 0.5%, ε₆ = 0.75%, the points were:

```
point 1
DAV:  62    -0.517127013661E+03    0.23725E-06   -0.96100E-06 11648   0.285E-02
   1 F= -.51712701E+03 E0= -.51712701E+03  d E =-.705017E-55  mag=     0.0000
  in kB     -12.89365   -14.07833   -24.35746    -8.48674     0.00000     0.00000
  largest force 127.3 meV/Å
point 2
DAV:  37    -0.517131968037E+03   -0.14874E-05   -0.15085E-05 10368   0.303E-02
   1 F= -.51713197E+03 E0= -.51713197E+03  d E =-.117956E-40  mag=     0.0000
  in kB     -13.03587   -13.97206   -21.30472    -5.16765     0.00000     0.00000
  largest force 20.7 meV/Å
point 3
DAV:  24    -0.517131894010E+03   -0.15174E-05   -0.14513E-05 10056   0.246E-02
   1 F= -.51713189E+03 E0= -.51713189E+03  d E =-.104567E-28  mag=    -0.0000
  in kB     -13.14896   -13.87437   -21.38678    -5.17440     0.00000     0.00000
  largest force 54.8 meV/Å
point 4
DAV:  23    -0.517131978493E+03   -0.12750E-05   -0.12812E-05  9392   0.235E-02
   1 F= -.51713198E+03 E0= -.51713198E+03  d E =-.405569E-27  mag=     0.0000
  in kB     -13.08415   -13.97143   -21.29422    -5.16151     0.00000     0.00000
  largest force 31.4 meV/Å
point 5
DAV:  19    -0.517131979793E+03   -0.13575E-05   -0.13671E-05  9744   0.271E-02
   1 F= -.51713198E+03 E0= -.51713198E+03  d E =-.157968E-26  mag=     0.0000
  in kB     -13.03972   -13.86858   -21.41767    -5.11166     0.00000     0.00000
  largest force 33.2 meV/Å
point 6
DAV:  19    -0.517131971709E+03   -0.12849E-05   -0.12742E-05  9504   0.262E-02
   1 F= -.51713197E+03 E0= -.51713197E+03  d E =-.578049E-26  mag=    -0.0000
  in kB     -13.07312   -13.92455   -21.36195    -5.22354     0.00000     0.00000
  largest force 28.8 meV/Å
point 7
DAV:  15    -0.517131988769E+03   -0.13599E-05   -0.13724E-05  9304   0.294E-02
   1 F= -.51713199E+03 E0= -.51713199E+03  d E =-.208532E-25  mag=    -0.0000
  in kB     -13.06467   -13.90317   -21.34404    -5.12483     0.00000     0.00000
  largest force 17.8 meV/Å
point 8
DAV:  14    -0.517131992511E+03   -0.44543E-06   -0.43876E-06  8016   0.179E-02
   1 F= -.51713199E+03 E0= -.51713199E+03  d E =-.425431E-25  mag=     0.0000
  in kB     -13.03204   -13.88188   -21.33818    -5.16286     0.00000     0.00000
  largest force 20.2 meV/Å
point 9
DAV:  14    -0.517131924612E+03   -0.11670E-05   -0.11956E-05 11232   0.270E-02
   1 F= -.51713192E+03 E0= -.51713192E+03  d E =-.869102E-25  mag=     0.0000
  in kB     -13.07660   -13.88948   -21.38774    -5.27835     0.00000     0.00000
  largest force 20.7 meV/Å
point 10
DAV:  14    -0.517131985809E+03   -0.90848E-06   -0.91951E-06 10640   0.240E-02
   1 F= -.51713199E+03 E0= -.51713199E+03  d E =-.225138E-24  mag=    -0.0000
  in kB     -13.07720   -13.90507   -21.34758    -5.18085     0.00000     0.00000
  largest force 17.4 meV/Å
point 11
DAV:  14    -0.517131975792E+03   -0.14349E-05   -0.14702E-05  9944   0.281E-02
   1 F= -.51713198E+03 E0= -.51713198E+03  d E =-.364196E-24  mag=    -0.0000
  in kB     -12.97091   -13.82388   -21.27795    -5.19766     0.00000     0.00000
  largest force 24.7 meV/Å
point 12
DAV:  14    -0.517131978371E+03   -0.50278E-06   -0.46555E-06  8408   0.210E-02
   1 F= -.51713198E+03 E0= -.51713198E+03  d E =-.839414E-24  mag=     0.0000
  in kB     -13.05506   -13.91029   -21.32659    -5.22144     0.00000     0.00000
  largest force 18.9 meV/Å
point 13
DAV:  14    -0.517131963360E+03   -0.65440E-07   -0.67862E-07  6824   0.145E-02
   1 F= -.51713196E+03 E0= -.51713196E+03  d E =-.139773E-23  mag=    -0.0000
  in kB     -12.99792   -13.84805   -21.30451    -5.23010     0.00000     0.00000
  largest force 8.9 meV/Å
point 14
DAV:  14    -0.517131968350E+03   -0.20119E-06   -0.19827E-06  7448   0.157E-02
   1 F= -.51713197E+03 E0= -.51713197E+03  d E =-.264360E-23  mag=     0.0000
  in kB     -13.01079   -13.92466   -21.29576    -5.22412     0.00000     0.00000
  largest force 14.0 meV/Å
point 15
DAV:  14    -0.517131912671E+03   -0.18994E-06   -0.62429E-06 10752   0.281E-02
   1 F= -.51713191E+03 E0= -.51713191E+03  d E =-.539557E-23  mag=     0.0000
  in kB     -13.00781   -14.04582   -21.31111    -5.14419     0.00000     0.00000
  largest force 21.4 meV/Å
point 16
DAV:  14    -0.517131985350E+03   -0.36427E-06   -0.32525E-06  8552   0.204E-02
   1 F= -.51713199E+03 E0= -.51713199E+03  d E =-.103322E-22  mag=    -0.0000
  in kB     -13.01890   -13.91864   -21.31485    -5.19112     0.00000     0.00000
  largest force 12.3 meV/Å
point 17
DAV:  14    -0.517131979169E+03   -0.10245E-06   -0.10549E-06  7056   0.163E-02
   1 F= -.51713198E+03 E0= -.51713198E+03  d E =-.156954E-22  mag=     0.0000
  in kB     -13.00419   -13.94137   -21.28333    -5.16949     0.00000     0.00000
  largest force 9.7 meV/Å
point 18
DAV:  14    -0.517131954369E+03   -0.77765E-07   -0.80774E-07  7264   0.130E-02
   1 F= -.51713195E+03 E0= -.51713195E+03  d E =-.275306E-22  mag=    -0.0000
  in kB     -12.99612   -13.93979   -21.26928    -5.09991     0.00000     0.00000
  largest force 6.9 meV/Å
point 19
DAV:  14    -0.517131954885E+03   -0.26193E-07   -0.26355E-07  6456   0.989E-03
   1 F= -.51713195E+03 E0= -.51713195E+03  d E =-.446648E-22  mag=     0.0000
  in kB     -12.99613   -13.94002   -21.26532    -5.10179     0.00000     0.00000
  largest force 6.6 meV/Å
```

For ε₃ = −0.5%, ε₆ = −0.75%, the points were:

```
point 1
DAV:  63    -0.517126218510E+03   -0.71258E-06   -0.10311E-05 11592   0.251E-02
   1 F= -.51712622E+03 E0= -.51712622E+03  d E =-.698512E-55  mag=     0.0000
  in kB      -6.40953    -5.18309     5.79699     8.70056     0.00000     0.00000
  largest force 125.3 meV/Å
point 2
DAV:  43    -0.517131445643E+03   -0.44081E-06   -0.95301E-06 11120   0.300E-02
   1 F= -.51713145E+03 E0= -.51713145E+03  d E =-.341337E-33  mag=     0.0000
  in kB      -2.19818    -1.10566     6.64606     5.17972     0.00000     0.00000
  largest force 20.1 meV/Å
point 3
DAV:  24    -0.517131386681E+03   -0.13973E-05   -0.14900E-05 10048   0.248E-02
   1 F= -.51713139E+03 E0= -.51713139E+03  d E =-.148041E-31  mag=     0.0000
  in kB      -2.32759    -1.47115     6.53521     5.28742     0.00000     0.00000
  largest force 56.4 meV/Å
point 4
DAV:  22    -0.517131474327E+03   -0.12788E-05   -0.13019E-05  9528   0.245E-02
   1 F= -.51713147E+03 E0= -.51713147E+03  d E =-.682200E-30  mag=    -0.0000
  in kB      -2.32893    -1.38341     6.44989     5.20828     0.00000     0.00000
  largest force 27.4 meV/Å
point 5
DAV:  16    -0.517131462179E+03   -0.14300E-05   -0.13775E-05 10560   0.270E-02
   1 F= -.51713146E+03 E0= -.51713146E+03  d E =-.435128E-29  mag=     0.0000
  in kB      -2.34458    -1.41869     6.58690     5.19785     0.00000     0.00000
  largest force 28.5 meV/Å
point 6
DAV:  17    -0.517131454997E+03   -0.15765E-05   -0.15869E-05  9856   0.302E-02
   1 F= -.51713145E+03 E0= -.51713145E+03  d E =-.348787E-28  mag=     0.0000
  in kB      -2.34806    -1.35633     6.53510     5.30268     0.00000     0.00000
  largest force 31.2 meV/Å
point 7
DAV:  15    -0.517131480531E+03   -0.14538E-05   -0.14465E-05  9712   0.304E-02
   1 F= -.51713148E+03 E0= -.51713148E+03  d E =-.176763E-27  mag=    -0.0000
  in kB      -2.33032    -1.36693     6.53204     5.20008     0.00000     0.00000
  largest force 17.6 meV/Å
point 8
DAV:  14    -0.517131477820E+03   -0.36761E-06   -0.36758E-06  7736   0.170E-02
   1 F= -.51713148E+03 E0= -.51713148E+03  d E =-.865194E-27  mag=    -0.0000
  in kB      -2.35816    -1.39331     6.52523     5.22429     0.00000     0.00000
  largest force 18.3 meV/Å
point 9
DAV:  14    -0.517131465362E+03   -0.73539E-06   -0.73821E-06  9192   0.238E-02
   1 F= -.51713147E+03 E0= -.51713147E+03  d E =-.405947E-26  mag=    -0.0000
  in kB      -2.30746    -1.38145     6.55180     5.25831     0.00000     0.00000
  largest force 17.7 meV/Å
point 10
DAV:  14    -0.517131448640E+03   -0.26826E-06   -0.30192E-06  8192   0.250E-02
   1 F= -.51713145E+03 E0= -.51713145E+03  d E =-.153043E-25  mag=    -0.0000
  in kB      -2.26245    -1.39294     6.56726     5.28057     0.00000     0.00000
  largest force 12.5 meV/Å
point 11
DAV:  14    -0.517131471727E+03   -0.25566E-06   -0.24647E-06  7536   0.171E-02
   1 F= -.51713147E+03 E0= -.51713147E+03  d E =-.566164E-25  mag=    -0.0000
  in kB      -2.31804    -1.42272     6.55364     5.25599     0.00000     0.00000
  largest force 13.8 meV/Å
point 12
DAV:  53    -0.517020110649E+03   -0.11586E-05   -0.74316E-06 10112   0.300E-02
   1 F= -.51702011E+03 E0= -.51702011E+03  d E =-.187418E-17  mag=     0.0000
  in kB      -6.04046    -2.47002     6.08728     2.26987     0.00000     0.00000
  largest force 476.0 meV/Å
point 13
DAV:  50    -0.517131445556E+03   -0.96038E-06   -0.84579E-06  9560   0.261E-02
   1 F= -.51713145E+03 E0= -.51713145E+03  d E =-.266046E-22  mag=     0.0000
  in kB      -2.65109    -1.49659     6.28591     5.27662     0.00000     0.00000
  largest force 43.1 meV/Å
point 14
DAV:  25    -0.517130814193E+03   -0.10681E-05   -0.10712E-05  9608   0.264E-02
   1 F= -.51713081E+03 E0= -.51713081E+03  d E =-.149862E-21  mag=    -0.0000
  in kB      -3.03387    -1.79710     6.12785     4.77762     0.00000     0.00000
  largest force 57.8 meV/Å
point 15
DAV:  23    -0.517131447298E+03   -0.12557E-05   -0.12241E-05 10776   0.295E-02
   1 F= -.51713145E+03 E0= -.51713145E+03  d E =-.245499E-21  mag=    -0.0000
  in kB      -2.44478    -1.43469     6.51074     5.11370     0.00000     0.00000
  largest force 32.3 meV/Å
point 16
DAV:  16    -0.517131384303E+03   -0.13233E-05   -0.13747E-05  9632   0.289E-02
   1 F= -.51713138E+03 E0= -.51713138E+03  d E =-.377973E-21  mag=     0.0000
  in kB      -2.54496    -1.48081     6.43117     5.00497     0.00000     0.00000
  largest force 33.6 meV/Å
point 17
DAV:  14    -0.517131460149E+03   -0.91842E-06   -0.93083E-06 10352   0.271E-02
   1 F= -.51713146E+03 E0= -.51713146E+03  d E =-.556553E-21  mag=    -0.0000
  in kB      -2.46842    -1.45982     6.43536     5.08807     0.00000     0.00000
  largest force 10.8 meV/Å
point 18
DAV:  14    -0.517131438269E+03   -0.13348E-05   -0.12045E-05 10864   0.290E-02
   1 F= -.51713144E+03 E0= -.51713144E+03  d E =-.748625E-21  mag=    -0.0000
  in kB      -2.48745    -1.50383     6.49207     5.06396     0.00000     0.00000
  largest force 23.1 meV/Å
point 19
DAV:  14    -0.517131459442E+03   -0.94283E-06   -0.10166E-05 10376   0.269E-02
   1 F= -.51713146E+03 E0= -.51713146E+03  d E =-.113243E-20  mag=    -0.0000
  in kB      -2.43307    -1.42819     6.46393     5.08403     0.00000     0.00000
  largest force 20.4 meV/Å
point 20
DAV:  14    -0.517131463145E+03   -0.34328E-07   -0.36081E-07  6144   0.106E-02
   1 F= -.51713146E+03 E0= -.51713146E+03  d E =-.155850E-20  mag=    -0.0000
  in kB      -2.42486    -1.42135     6.47275     5.08412     0.00000     0.00000
  largest force 14.7 meV/Å
```

Less the offset, the relaxed stress is 0.532 0.627 1.359 0.000 0.000 0.510 GPa, and the opposite strain's -0.533 -0.633 -1.422 0.000 0.000 -0.508. Half their difference is 0.532 0.630 1.391 0.000 0.000 0.509 GPa. Doubled, that is 1.065 1.260 2.782 0.000 0.000 1.019 GPa, against the whole strain's 1.079 1.264 2.787 0.000 0.000 1.026. The difference has a part of 0.0078 GPa that is common to the three normal stresses, and at most 0.0070 GPa besides. The first is read as noise in the pressure, which any strain would have, and over a normal strain of 1% it is 0.78 GPa in a constant. The second holds noise as well as any curvature, and over the whole strain's smallest component, 1%, it is 0.70 GPa.

### The tensor

A least-squares fit of a tensor with the crystal's symmetry to all these stresses has 3 to spare. It leaves at most 0.22 GPa unexplained in a constant, and a standard deviation of 0.23 GPa. With the atoms relaxed it is, in GPa:

```
   291.9     95.7    108.0      0.0      0.0      0.0
    95.7    249.9    126.6      0.0      0.0      0.0
   108.0    126.6    278.7      0.0      0.0      0.0
     0.0      0.0      0.0     81.8      0.0      0.0
     0.0      0.0      0.0      0.0     71.0      0.0
     0.0      0.0      0.0      0.0      0.0     68.4
```

With the atoms clamped it is:

```
   325.0    113.2    107.5      0.0      0.0      0.0
   113.2    335.1    132.9      0.0      0.0      0.0
   107.5    132.9    345.5      0.0      0.0      0.0
     0.0      0.0      0.0    119.1      0.0      0.0
     0.0      0.0      0.0      0.0     97.5      0.0
     0.0      0.0      0.0      0.0      0.0    114.5
```

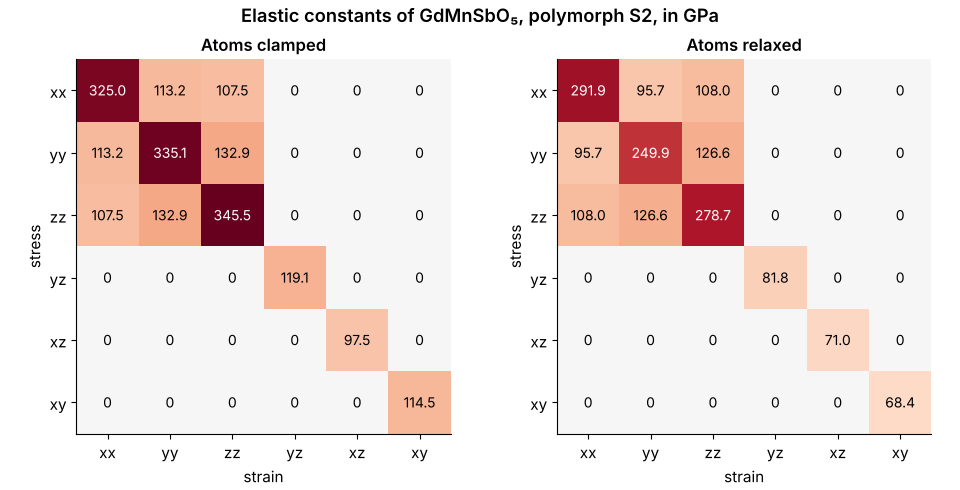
The elastic constants of polymorph S2 in GPa, with the atoms carried along by the strain (left) and after they relax (right). The atoms' own relaxation lowers the six diagonal constants by 10 to 40%.

The error bar of a constant is taken as the root of the summed squares of the fit's scatter, the change with the mesh and the change with the size of the strain, which is √(0.23² + 0.04² + 0.70²) = 0.74 GPa. A constant with an index of 1, 2 or 3 also has the noise in the pressure, which makes √(0.74² + 0.78²) = 1.08 GPa. It covers those alone, as far as the runs here test them. It leaves out the cutoff, the Fourier grids, the limit on forces, the stress left in the unstrained cell, the functional's error and the effect of temperature.

A crystal is mechanically stable if every strain costs energy, which needs all six eigenvalues to be positive in Kelvin's form, where each shear's row and column is multiplied by √2. They are 136.7, 136.8, 142.0, 163.5, 189.1 and 494.6 GPa. It is mechanically stable, since the tensor's least eigenvalue is 136.7 GPa, for a strain in the proportions ε₆ = 1. This tests uniform strains only. The atoms relax within each strained cell's own size and symmetry, so an unstable vibration need not show.

In 8 of the 9 cells, the unstrained one among them, the relaxation stopped above the limit on forces, at up to 15 meV/Å.

### A polycrystal's moduli

The compliance is the tensor's inverse. In 1/TPa it is:

```
    4.19    -1.02    -1.16     0.00     0.00     0.00
   -1.02     5.45    -2.08     0.00     0.00     0.00
   -1.16    -2.08     4.99     0.00     0.00     0.00
    0.00     0.00     0.00    12.23     0.00     0.00
    0.00     0.00     0.00     0.00    14.08     0.00
    0.00     0.00     0.00     0.00     0.00    14.63
```

Voigt's bound gives every grain the same strain. With A = C₁₁ + C₂₂ + C₃₃ = 820.4, B = C₁₂ + C₁₃ + C₂₃ = 330.4 and D = C₄₄ + C₅₅ + C₆₆ = 221.1 GPa, the bulk modulus is (A + 2B)/9 = 164.6 GPa and the shear modulus (A − B + 3D)/15 = 76.9 GPa. Reuss's bound gives every grain the same stress. The same sums of the compliance are A′ = 14.62, B′ = -4.26 and D′ = 40.94 per TPa, so the bulk modulus is 1/(A′ + 2B′) = 163.9 GPa and the shear modulus 15/(4A′ − 4B′ + 3D′) = 75.6 GPa.

Hill's means of the two bounds are K = 164.2 GPa and G = 76.3 GPa. Young's modulus is then 9KG/(3K + G) = 198.1 GPa, and Poisson's ratio (3K − 2G)/(6K + 2G) = 0.299. The universal index of anisotropy comes from the ratios of the bounds, as 5 × 76.895/75.627 + 164.586/163.900 − 6 = 0.09, where an isotropic solid has 0.

Pugh's ratio K/G is 2.15. The larger it is, the more easily the crystal shears for its resistance to compression.

### How it depends on direction

Written with four indices, C_ijkl is the entry of Voigt's matrix, and S_ijkl is that of the compliance above, halved for each of its two pairs of indices that is a shear. Along a unit vector n, Young's modulus is 1/(S_ijkl n_i n_j n_k n_l), and the linear compressibility, by which a pressure shortens that direction, is S_ijkk n_i n_j. The shear modulus and Poisson's ratio also depend on a second direction at right angles, so the table has their ranges. The squares of the three sound speeds are the eigenvalues of C_ijkl n_j n_l over the density. The directions are those of the conventional cell.

| direction | Young's modulus (GPa) | linear compressibility (1/TPa) | shear modulus (GPa) | Poisson's ratio | sound speeds (km/s) |
| --- | --- | --- | --- | --- | --- |
| [1 0 0] | 238.7 | 2.01 | 68.4 to 71.0 | 0.24 to 0.28 | 3.11, 3.17, 6.43 |
| [0 1 0] | 183.6 | 2.35 | 68.4 to 81.8 | 0.19 to 0.38 | 3.11, 3.40, 5.95 |
| [0 0 1] | 200.6 | 1.74 | 71.0 to 81.8 | 0.23 to 0.42 | 3.17, 3.40, 6.28 |
| [1 1 0] | 189.0 | 2.13 | 74.4 to 83.7 | 0.28 to 0.32 | 3.25, 3.46, 6.09 |
| [1 0 1] | 188.9 | 1.83 | 76.7 to 84.9 | 0.33 | 3.31, 3.51, 6.16 |
| [0 1 1] | 213.3 | 1.87 | 70.4 to 72.4 | 0.24 to 0.36 | 3.16, 3.22, 6.31 |
| [1 1 1] | 193.4 | 1.91 | 71.0 to 86.0 | 0.28 to 0.35 | 3.18, 3.51, 6.16 |

Over all directions, given as Cartesian unit vectors, Young's modulus runs from 175.7 GPa along (-0.54, 0.84, 0.00) to 238.7 GPa along (1.00, 0.00, 0.00), and the linear compressibility runs from 1.74 per TPa along (0.00, 0.00, 1.00) to 2.35 per TPa along (0.00, 1.00, 0.00). The shear modulus runs from 68.4 to 91.0 GPa, and Poisson's ratio from 0.19 to 0.42.

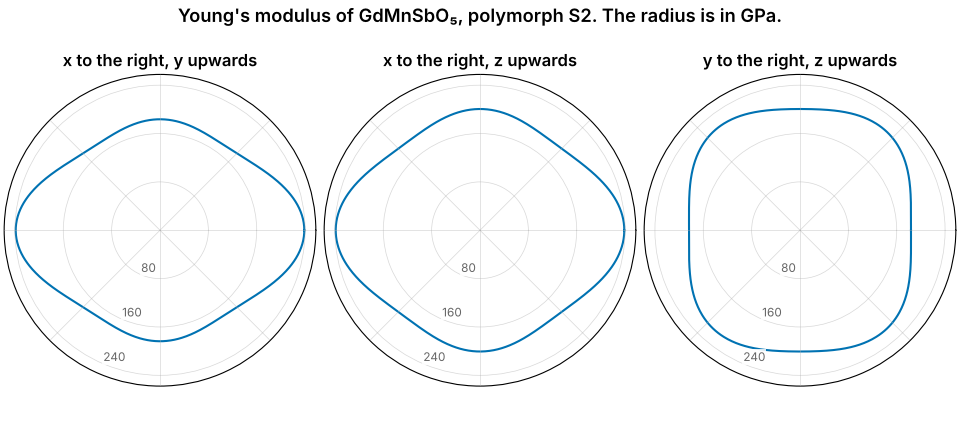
Young's modulus of polymorph S2 along each direction in the three Cartesian planes. An isotropic solid would give three equal circles. Over all directions, in these planes or not, it runs from 175.7 to 238.7 GPa.

### Sound and the Debye temperature

With the standard atomic masses, the cell's 1655.77 u in 389.56 Å³ make a density ρ of 7.058 g/cm³. In a polycrystal the longitudinal speed is √((K + 4G/3)/ρ) = 6.138 km/s and the transverse √(G/ρ) = 3.287 km/s. With these as v_l and v_t, Debye's mean speed is v = [(2/v_t³ + 1/v_l³)/3]^(−1/3) = 3.671 km/s. Averaging the single crystal's own 1/v³ over directions gives 3.665 km/s instead. With 32 atoms in the cell, Debye's wave number is k_D = (6π² N/V)^(1/3) = 1.6944 per Å, and the Debye temperature is ħ k_D v/k_B = 475 K. It governs the lattice's heat capacity at low temperatures, and ignores the optical branches.

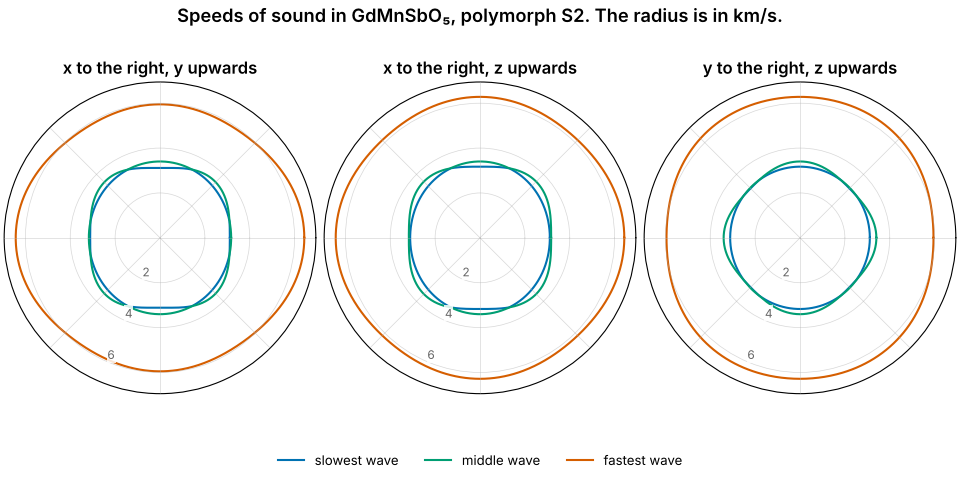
The phase speeds of the three sound waves of polymorph S2 along each direction in the three Cartesian planes. In these planes the slowest falls to 3.11 km/s, and the fastest reaches 6.43 km/s.

For error bars, the working above was repeated on 1,000 tensors. In each, every independent constant was shifted by a Gaussian draw with a standard deviation of 0.74 GPa. The noise in the pressure, 0.78 GPa, was drawn once for all the constants whose indices are both at most 3, and separately for each that has one such index. Half the range that holds the middle 68% of the results gives K = 164.2 ± 0.8 GPa, G = 76.3 ± 0.3 GPa, a Young's modulus of 198.1 ± 0.7 GPa, a Poisson's ratio of 0.299 ± 0.001, a longitudinal speed of 6.14 ± 0.01 km/s, a transverse speed of 3.29 ± 0.01 km/s and a Debye temperature of 475 ± 1 K. These leave out the uncertainty of Hill's mean itself, which the bounds put within ±0.3 GPa for K and ±0.6 GPa for G.

### Films

A film that is held to a substrate has an equal strain e in its plane and no stress on its faces. Its energy per volume is M e², where M is the plane's biaxial modulus, and its strain along the normal is proportional to e. The tensor gives these for the low-index planes:

| plane | biaxial modulus (GPa) | normal strain over e | energy at a misfit of 2% (meV/atom) |
| --- | --- | --- | --- |
| (1 0 0) | 319.8 | -0.70 | 9.7 |
| (0 1 0) | 294.4 | -0.89 | 8.9 |
| (0 0 1) | 267.8 | -0.84 | 8.1 |
| (1 1 0) | 273.6 | -0.94 | 8.3 |
| (1 0 1) | 274.1 | -0.86 | 8.3 |
| (0 1 1) | 303.4 | -0.82 | 9.2 |
| (1 1 1) | 278.6 | -0.90 | 8.5 |

### How far to trust it

These are the constants of a perfect crystal at 0 K without vibrations. Warming usually softens a crystal, and pores soften a polycrystal much more. No error bar here covers the functional's own error. The cell has no centre of inversion, so a strain may polarise it. These constants are at zero electric field, and the sound speeds leave out the stiffening that such a polarisation would bring.

## Ideal strength of GdMnSbO5, polymorph S2

The ideal strength is the highest stress that a perfect crystal bears before it gives way. A real one fails at its flaws far sooner, but the ideal strength sets the limit, and shows which bonds go first and whether shear or tension is the easier way to fail.

The settings and the unstrained structure are those of the elastic constants: VASP with plane waves up to 600 eV and r²SCAN+rVV10 with a Hubbard U of 4.7 eV on Gd's f shell (from linear response) and 1.8 eV on Mn's d shell (fitted to HSE06's moment), in a cell of 32 atoms with a 4×3×2 k-mesh. There is no spin–orbit coupling. The spins are in the lowest collinear order that was found for this structure. A load is applied in steps, each to the last one's relaxed cell. One strain is imposed, and the other five and the atoms relax until those stresses match the unstrained cell's, to forces under 10 meV/Å, or 20 after eight points. A relaxation starts from a guess in the open learned potential PET-OMat, where that stays near the start. That guess could break a bond too soon, so where the stress falls by over 3% straight after its highest, the step is done again without it. A load ends once its stress has fallen by about 2% from its highest, or after twelve steps, or at a step that doesn't settle. So only the first peak is found, which may be a slip or a change of structure rather than a fracture. The first pull is across the most widely spaced planes. The shear slides the most widely spaced planes along their shortest repeat, in one sense only. The cell keeps whatever symmetry the load leaves it, so a weaker way of failing that breaks that symmetry, or needs a larger cell, would be missed. The numbers of k-points and of points in the Fourier grids stay as they were, so along a stretch the k-mesh gets finer and the grids coarser.

For each point the listings have VASP's last cycle, its energy in eV and its stress, and then the largest force. The stress is in kbar, in the order xx, yy, zz, xy, yz, zx, and is positive in compression. In the tables it is multiplied by −0.1 and resolved on the load. It is the true stress, and the strain is the engineering one. Normal stresses first have the finite basis's offset taken off, which is 0.771 GPa, with tension positive, times the unstrained volume over the cell's own. The unstrained cell keeps a stress of 0.017 0.016 -0.004 0.000 0.000 0.000 GPa, with tension positive and in the order xx, yy, zz, yz, xz, xy. Indices are the conventional cell's, and Cartesian directions refer to the frame that has x along a, y along b and z along c. The unstrained cell's last point was:

```
DAV:  14    -0.517144727788E+03   -0.81789E-07   -0.23829E-07  6120   0.799E-03
   1 F= -.51714473E+03 E0= -.51714473E+03  d E =-.629840E-18  mag=    -0.0000
  in kB      -7.88013    -7.86836    -7.66950     0.00000     0.00000     0.00000
```

Gaps are followed on the k-mesh alone, whose points are in the calculated cell's reciprocal vectors, so the true one may be smaller.

The levels, in eV, are:

```
on the mesh  k = 0.0000 0.3333 0.0000  spin 1  highest filled 6.3920  lowest empty 8.8061
on the mesh  k = 0.0000 0.0000 0.0000  spin 1  highest filled 6.3471  lowest empty 8.1660
```

The gap is 8.1660 − 6.3920 = 1.7740 eV.

### The pull along [0 0 1]

In Cartesian axes the pull is along (0.00, 0.00, 1.00). Each step adds a strain of 4% to the last cell.

Step 1:

```
point 1
DAV:  61    -0.516781750563E+03   -0.11557E-05   -0.12696E-05 11720   0.250E-02
   1 F= -.51678175E+03 E0= -.51678175E+03  d E =-.536306E-35  mag=     0.0000
  in kB      -7.20092    -5.28962   -78.42276     0.00156     0.00000     0.00000
  largest force 55.1 meV/Å
point 2
DAV:  28    -0.516783948672E+03   -0.15513E-05   -0.15178E-05 10040   0.324E-02
   1 F= -.51678395E+03 E0= -.51678395E+03  d E =-.525217E-24  mag=    -0.0000
  in kB      -7.73648    -7.73472   -80.49660     0.00043     0.00000     0.00000
  largest force 22.8 meV/Å
point 3
DAV:  28    -0.516783578692E+03   -0.14017E-05   -0.15145E-05 10104   0.253E-02
   1 F= -.51678358E+03 E0= -.51678358E+03  d E =-.200486E-16  mag=    -0.0000
  in kB      -7.57358    -7.80289   -80.98796    -0.00121     0.00000     0.00000
  largest force 61.6 meV/Å
point 4
DAV:  28    -0.516783884304E+03   -0.11969E-05   -0.10602E-05  9712   0.248E-02
   1 F= -.51678388E+03 E0= -.51678388E+03  d E =-.462200E-86  mag=    -0.0000
  in kB      -7.80445    -7.80240   -80.64796     0.00407     0.00000     0.00000
  largest force 21.1 meV/Å
point 5
DAV:  60    -0.516783891199E+03   -0.14906E-05   -0.15242E-05 12376   0.262E-02
   1 F= -.51678389E+03 E0= -.51678389E+03  d E =-.143776E-53  mag=     0.0000
  in kB      -7.98222    -7.91727   -80.77681    -0.00044     0.00000     0.00000
  largest force 7.6 meV/Å
```

The last point's cell, positions and forces are:

```
  volume of cell :      395.43
      direct lattice vectors                 reciprocal lattice vectors
     0.000000000 -5.190910800  0.000000000    -0.000000000 -0.192644420 -0.000000000
    -7.203764100  0.000000000  0.000000000    -0.138816317 -0.000000000 -0.000000000
     0.000000000  0.000000000-10.574704100    -0.000000000 -0.000000000 -0.094565294

 POSITION                                       TOTAL-FORCE (eV/Angst)
 -----------------------------------------------------------------------------------
     -3.54076     -4.78651     -9.84698        -0.000366      0.000230      0.000517
     -0.06112     -2.19105     -4.55962         0.000376      0.000230      0.000514
     -7.14264     -2.99986     -9.84698        -0.000376     -0.000230      0.000514
     -3.66300     -0.40440     -4.55962         0.000366     -0.000230      0.000517
     -2.31927     -2.22121    -10.55877         0.000167     -0.000471     -0.000136
     -1.28262     -4.81666     -5.27141        -0.000163     -0.000461     -0.000145
     -5.92115     -0.37425    -10.55877         0.000163      0.000461     -0.000145
     -4.88450     -2.96970     -5.27141        -0.000167      0.000471     -0.000136
     -2.80848     -3.04770     -3.50462         0.000106     -0.000266      0.000127
     -4.39528     -2.14321     -8.79198        -0.000106      0.000266      0.000127
     -6.41037     -4.73867     -3.50462         0.000110      0.000258      0.000132
     -0.79340     -0.45224     -8.79198        -0.000110     -0.000258      0.000132
     -7.09540     -3.17810     -7.12636         0.000101     -0.000807      0.000483
     -3.71024     -0.58264     -1.83900        -0.000096     -0.000806      0.000485
     -3.49352     -4.60827     -7.12636         0.000096      0.000806      0.000485
     -0.10836     -2.01281     -1.83900        -0.000101      0.000807      0.000483
     -4.77162     -2.81957     -1.15014        -0.000084      0.000574      0.000471
     -6.03403     -0.22411     -6.43749         0.000077      0.000572      0.000482
     -1.16973     -4.96680     -1.15014        -0.000077     -0.000572      0.000482
     -2.43215     -2.37135     -6.43749         0.000084     -0.000574      0.000471
     -6.56992     -3.90955     -1.42625        -0.001397      0.000496      0.000577
     -0.63385     -1.28137     -6.71360         0.001397     -0.000496      0.000577
     -2.96803     -3.87682     -1.42625        -0.001415     -0.000484      0.000585
     -4.23573     -1.31409     -6.71360         0.001415      0.000484      0.000585
     -0.51485     -1.28369     -0.01788        -0.000355      0.000716      0.000193
     -6.68892     -3.90722     -5.30523         0.000355     -0.000716      0.000193
     -4.11673     -1.31177     -0.01788        -0.000364     -0.000703      0.000199
     -3.08704     -3.87914     -5.30523         0.000364      0.000703      0.000199
     -5.59329     -4.13659     -8.59814        -0.004576     -0.005652     -0.002369
     -1.61047     -1.05432     -3.31079         0.004576      0.005652     -0.002369
     -1.99141     -3.64977     -8.59814        -0.004456      0.004873     -0.002115
     -5.21236     -1.54114     -3.31079         0.004456     -0.004873     -0.002115
 -----------------------------------------------------------------------------------
    total drift:                                0.000000     -0.000000     -0.003769
```

The levels, in eV, are:

```
on the mesh  k = 0.0000 0.3333 0.0000  spin 1  highest filled 6.2247  lowest empty 8.5620
on the mesh  k = 0.0000 0.0000 0.0000  spin 1  highest filled 6.1848  lowest empty 7.9009
```

The gap is 7.9009 − 6.2247 = 1.6762 eV.

Step 2:

```
point 1
DAV:  60    -0.515765260689E+03   -0.15145E-05   -0.15330E-05 12384   0.266E-02
   1 F= -.51576526E+03 E0= -.51576526E+03  d E =-.184847E-17  mag=    -0.0000
  in kB      -7.76031    -5.72702  -131.47182    -0.00008     0.00000     0.00000
  largest force 48.8 meV/Å
point 2
DAV:  57    -0.515770926958E+03   -0.21641E-06   -0.68764E-06  8776   0.255E-02
   1 F= -.51577093E+03 E0= -.51577093E+03  d E =-.273935E-65  mag=     0.0000
  in kB      -7.86247    -7.85906  -140.26145     0.00680     0.00000     0.00000
  largest force 22.9 meV/Å
point 3
DAV:  43    -0.515771350523E+03   -0.14915E-05   -0.14391E-05  9648   0.285E-02
   1 F= -.51577135E+03 E0= -.51577135E+03  d E =-.451732E-61  mag=    -0.0000
  in kB      -7.73551    -7.43782  -137.48928    -0.00258     0.00000     0.00000
  largest force 24.3 meV/Å
point 4
DAV:  61    -0.515771354701E+03   -0.15842E-05   -0.15785E-05 12064   0.289E-02
   1 F= -.51577135E+03 E0= -.51577135E+03  d E =-.118740E-10  mag=    -0.0000
  in kB      -7.75171    -7.40051  -137.42493     0.00145     0.00000     0.00000
  largest force 7.1 meV/Å
point 5
DAV:  36    -0.515771906087E+03   -0.11993E-05   -0.13684E-05  9880   0.284E-02
   1 F= -.51577191E+03 E0= -.51577191E+03  d E =-.853386E-12  mag=    -0.0000
  in kB      -7.59019    -7.54561  -138.77344    -0.00037     0.00000     0.00000
  largest force 24.0 meV/Å
point 6
DAV:  34    -0.515771634337E+03   -0.14721E-05   -0.12319E-05 10192   0.316E-02
   1 F= -.51577163E+03 E0= -.51577163E+03  d E =-.148441E-55  mag=    -0.0000
  in kB      -7.48095    -7.47702  -137.61217    -0.00124     0.00000     0.00000
  largest force 66.3 meV/Å
point 7
DAV:  30    -0.515771636560E+03   -0.12307E-05   -0.15050E-05 10912   0.330E-02
   1 F= -.51577164E+03 E0= -.51577164E+03  d E =-.418420E-53  mag=    -0.0000
  in kB      -7.22641    -7.97272  -137.89232    -0.00424     0.00000     0.00000
  largest force 35.6 meV/Å
point 8
DAV:  28    -0.515771386940E+03   -0.13687E-05   -0.87205E-06  9984   0.196E-02
   1 F= -.51577139E+03 E0= -.51577139E+03  d E =-.157396E-48  mag=    -0.0000
  in kB      -7.53826    -7.68760  -138.68565    -0.00074     0.00000     0.00000
  largest force 41.4 meV/Å
point 9
DAV:  67    -0.515771777243E+03   -0.83216E-06   -0.45403E-06 10168   0.190E-02
   1 F= -.51577178E+03 E0= -.51577178E+03  d E =-.324845E-15  mag=    -0.0000
  in kB      -7.68841    -7.97278  -138.15630     0.00094     0.00000     0.00000
  largest force 13.5 meV/Å
point 10
DAV:  21    -0.515771819257E+03   -0.11536E-05   -0.13551E-05 10232   0.344E-02
   1 F= -.51577182E+03 E0= -.51577182E+03  d E =-.176351E-69  mag=     0.0000
  in kB      -7.01858    -7.14755  -137.76775     0.00042     0.00000     0.00000
  largest force 12.6 meV/Å
point 11
DAV:  16    -0.515771694203E+03   -0.15420E-05   -0.15401E-05 10464   0.321E-02
   1 F= -.51577169E+03 E0= -.51577169E+03  d E =-.635288E-64  mag=     0.0000
  in kB      -7.53902    -7.54412  -138.20400    -0.00059     0.00000     0.00000
  largest force 23.3 meV/Å
point 12
DAV:  28    -0.515771503044E+03   -0.12587E-05   -0.12847E-05  9736   0.263E-02
   1 F= -.51577150E+03 E0= -.51577150E+03  d E =-.178721E-57  mag=     0.0000
  in kB      -8.34197    -8.01985  -137.80396     0.00019     0.00000     0.00000
  largest force 10.3 meV/Å
```

The last point's cell, positions and forces are:

```
  volume of cell :      402.99
      direct lattice vectors                 reciprocal lattice vectors
     0.000000000 -5.108904392  0.000000000    -0.000000000 -0.195736683 -0.000000000
    -7.172363866  0.000000000  0.000000000    -0.139424047 -0.000000000 -0.000000000
     0.000000000  0.000000000-10.997692300    -0.000000000 -0.000000000 -0.090928167

 POSITION                                       TOTAL-FORCE (eV/Angst)
 -----------------------------------------------------------------------------------
     -3.58581     -4.72462    -10.18613         0.002396      0.004422      0.002896
     -0.00037     -2.17016     -4.68728        -0.002365      0.004338      0.002840
     -7.17199     -2.93874    -10.18613         0.002365     -0.004338      0.002840
     -3.58655     -0.38429     -4.68728        -0.002396     -0.004422      0.002896
     -2.35699     -2.19044    -10.98021         0.001294     -0.002338     -0.001522
     -1.22919     -4.74490     -5.48136        -0.001162     -0.002317     -0.001514
     -5.94318     -0.36401    -10.98021         0.001162      0.002317     -0.001514
     -4.81537     -2.91846     -5.48136        -0.001294      0.002338     -0.001522
     -2.76737     -2.97691     -3.68793        -0.004049      0.001890      0.000877
     -4.40500     -2.13199     -9.18677         0.004049     -0.001890      0.000877
     -6.35355     -4.68644     -3.68793        -0.004069     -0.001859      0.000816
     -0.81881     -0.42246     -9.18677         0.004069      0.001859      0.000816
     -7.00519     -3.09067     -7.35264        -0.002620     -0.002508      0.000377
     -3.75336     -0.53622     -1.85379         0.002589     -0.002465      0.000303
     -3.41900     -4.57268     -7.35264        -0.002589      0.002465      0.000303
     -0.16718     -2.01823     -1.85379         0.002620      0.002508      0.000377
     -4.75582     -2.79531     -1.19655         0.001830      0.000305     -0.003465
     -6.00273     -0.24086     -6.69540        -0.001870      0.000370     -0.003407
     -1.16964     -4.86805     -1.19655         0.001870     -0.000370     -0.003407
     -2.41654     -2.31359     -6.69540        -0.001830     -0.000305     -0.003465
     -6.51393     -3.88430     -1.52879        -0.001141      0.002650      0.002432
     -0.65844     -1.22460     -7.02763         0.001141     -0.002650      0.002432
     -2.92775     -3.77905     -1.52879        -0.001121     -0.002606      0.002418
     -4.24462     -1.32985     -7.02763         0.001121      0.002606      0.002418
     -0.56296     -1.26455     -0.02630         0.003190      0.001600     -0.003365
     -6.60940     -3.84436     -5.52515        -0.003190     -0.001600     -0.003365
     -4.14914     -1.28991     -0.02630         0.003031     -0.001597     -0.003321
     -3.02322     -3.81900     -5.52515        -0.003031      0.001597     -0.003321
     -5.65792     -4.08382     -8.95975         0.009961     -0.001869      0.001887
     -1.51444     -1.02509     -3.46090        -0.009961      0.001869      0.001887
     -2.07174     -3.57954     -8.95975         0.010009      0.001947      0.001748
     -5.10062     -1.52937     -3.46090        -0.010009     -0.001947      0.001748
 -----------------------------------------------------------------------------------
    total drift:                               -0.000000     -0.000000      0.034444
```

The levels, in eV, are:

```
on the mesh  k = 0.0000 0.3333 0.0000  spin 1  highest filled 6.0247  lowest empty 8.2467
on the mesh  k = 0.0000 0.0000 0.0000  spin 1  highest filled 6.0038  lowest empty 7.5640
```

The gap is 7.5640 − 6.0247 = 1.5393 eV.

Step 3:

```
point 1
DAV:  61    -0.514255200786E+03   -0.11809E-05   -0.12485E-05 11932   0.307E-02
   1 F= -.51425520E+03 E0= -.51425520E+03  d E =-.258042E-13  mag=    -0.0000
  in kB      -6.57654    -5.89287  -174.58029    -0.00185     0.00000     0.00000
  largest force 52.8 meV/Å
point 2
DAV:  68    -0.514261895185E+03    0.12874E-05   -0.10898E-05 11960   0.464E-02
   1 F= -.51426190E+03 E0= -.51426190E+03  d E =-.116305E-67  mag=    -0.0000
  in kB      -7.53713    -8.95579  -180.95086     0.02416     0.00000     0.00000
  largest force 126.8 meV/Å
point 3
DAV:  63    -0.514261170885E+03   -0.38794E-06   -0.58616E-06  9624   0.222E-02
   1 F= -.51426117E+03 E0= -.51426117E+03  d E =-.672121E-59  mag=    -0.0000
  in kB      -7.16472    -6.61025  -176.72011     0.00128     0.00000     0.00000
  largest force 52.9 meV/Å
point 4
DAV:  49    -0.514263999045E+03   -0.13815E-05   -0.89700E-06  8872   0.270E-02
   1 F= -.51426400E+03 E0= -.51426400E+03  d E =-.557248E-53  mag=     0.0000
  in kB      -8.84008    -8.68411  -180.05619     0.00358     0.00000     0.00000
  largest force 28.4 meV/Å
point 5
DAV:  25    -0.514264364145E+03   -0.10850E-05   -0.10900E-05  9856   0.249E-02
   1 F= -.51426436E+03 E0= -.51426436E+03  d E =-.206026E-55  mag=    -0.0000
  in kB      -7.23461    -6.91276  -178.20111    -0.00014     0.00000     0.00000
  largest force 36.5 meV/Å
point 6
DAV:  31    -0.514264612995E+03   -0.14792E-05   -0.15996E-05  9680   0.255E-02
   1 F= -.51426461E+03 E0= -.51426461E+03  d E =-.610821E-56  mag=    -0.0000
  in kB      -6.58938    -6.45568  -178.11082    -0.00018     0.00000     0.00000
  largest force 37.5 meV/Å
point 7
DAV:  25    -0.514264579660E+03   -0.14665E-05   -0.14894E-05  9232   0.262E-02
   1 F= -.51426458E+03 E0= -.51426458E+03  d E =-.209060E-54  mag=     0.0000
  in kB      -7.41668    -7.35714  -178.54175     0.00011     0.00000     0.00000
  largest force 37.4 meV/Å
point 8
DAV:  27    -0.514264640544E+03   -0.14098E-05   -0.13937E-05  9512   0.248E-02
   1 F= -.51426464E+03 E0= -.51426464E+03  d E =-.599155E-54  mag=     0.0000
  in kB      -7.61585    -7.60229  -178.78114     0.00036     0.00000     0.00000
  largest force 36.7 meV/Å
point 9
DAV:  16    -0.514264728749E+03   -0.14161E-05   -0.14372E-05 11656   0.307E-02
   1 F= -.51426473E+03 E0= -.51426473E+03  d E =-.142620E-54  mag=     0.0000
  in kB      -6.80906    -7.08704  -178.24144    -0.00074     0.00000     0.00000
  largest force 34.8 meV/Å
point 10
DAV:  19    -0.514264717053E+03   -0.13248E-05   -0.14773E-05 11480   0.275E-02
   1 F= -.51426472E+03 E0= -.51426472E+03  d E =-.207897E-54  mag=     0.0000
  in kB      -7.70003    -7.61533  -178.74940     0.00002     0.00000     0.00000
  largest force 21.2 meV/Å
point 11
DAV:  20    -0.514264733714E+03   -0.14282E-05   -0.12827E-05 10216   0.270E-02
   1 F= -.51426473E+03 E0= -.51426473E+03  d E =-.512173E-54  mag=    -0.0000
  in kB      -7.65323    -7.61488  -178.89006    -0.00033     0.00000     0.00000
  largest force 20.8 meV/Å
point 12
DAV:  16    -0.514264812931E+03   -0.14068E-05   -0.13856E-05 10432   0.258E-02
   1 F= -.51426481E+03 E0= -.51426481E+03  d E =-.319486E-54  mag=    -0.0000
  in kB      -7.43257    -7.44409  -178.71523     0.00061     0.00000     0.00000
  largest force 14.9 meV/Å
```

The last point's cell, positions and forces are:

```
  volume of cell :      412.56
      direct lattice vectors                 reciprocal lattice vectors
     0.000000000 -5.031382564  0.000000000    -0.000000000 -0.198752527 -0.000000000
    -7.169184708  0.000000000  0.000000000    -0.139485875 -0.000000000 -0.000000000
     0.000000000  0.000000000-11.437600000    -0.000000000 -0.000000000 -0.087430930

 POSITION                                       TOTAL-FORCE (eV/Angst)
 -----------------------------------------------------------------------------------
     -3.70906     -4.68146    -10.51285        -0.000439     -0.000272     -0.002688
     -7.04472     -2.16577     -4.79405         0.000433     -0.000270     -0.002688
     -0.12447     -2.86562    -10.51285        -0.000433      0.000270     -0.002688
     -3.46012     -0.34993     -4.79405         0.000439      0.000272     -0.002688
     -2.44446     -2.15291    -11.42161         0.000030     -0.000288     -0.002290
     -1.14014     -4.66860     -5.70281        -0.000041     -0.000284     -0.002283
     -6.02905     -0.36278    -11.42161         0.000041      0.000284     -0.002283
     -4.72473     -2.87847     -5.70281        -0.000030      0.000288     -0.002290
     -2.69816     -2.89701     -3.87857         0.000615      0.001348     -0.001772
     -4.47103     -2.13437     -9.59737        -0.000615     -0.001348     -0.001772
     -6.28275     -4.65006     -3.87857         0.000621     -0.001342     -0.001765
     -0.88644     -0.38132     -9.59737        -0.000621      0.001342     -0.001765
     -6.88596     -2.97684     -7.56786        -0.000829      0.000496     -0.001302
     -3.86782     -0.46115     -1.84906         0.000825      0.000496     -0.001300
     -3.30137     -4.57023     -7.56786        -0.000825     -0.000496     -0.001300
     -0.28322     -2.05454     -1.84906         0.000829     -0.000496     -0.001302
     -4.77614     -2.77078     -1.24654        -0.000282      0.000101     -0.001941
     -5.97764     -0.25508     -6.96534         0.000281      0.000082     -0.001928
     -1.19155     -4.77630     -1.24654        -0.000281     -0.000082     -0.001928
     -2.39305     -2.26061     -6.96534         0.000282     -0.000101     -0.001941
     -6.48864     -3.87202     -1.65658         0.006249     -0.000812      0.000383
     -0.68055     -1.15936     -7.37538        -0.006249      0.000812      0.000383
     -2.90404     -3.67506     -1.65658         0.006253      0.000810      0.000379
     -4.26514     -1.35633     -7.37538        -0.006253     -0.000810      0.000379
     -0.65149     -1.24730     -0.03721        -0.000484      0.000069     -0.000773
     -6.51770     -3.78408     -5.75601         0.000484     -0.000069     -0.000773
     -4.23608     -1.26839     -0.03721        -0.000605     -0.000129     -0.000730
     -2.93310     -3.76300     -5.75601         0.000605      0.000129     -0.000730
     -5.79722     -4.02195     -9.35380        -0.003663     -0.009998      0.010309
     -1.37196     -1.00943     -3.63500         0.003663      0.009998      0.010309
     -2.21263     -3.52512     -9.35380        -0.003700      0.010089      0.010389
     -4.95655     -1.50626     -3.63500         0.003700     -0.010089      0.010389
 -----------------------------------------------------------------------------------
    total drift:                               -0.000000     -0.000000      0.117024
```

The levels, in eV, are:

```
on the mesh  k = 0.0000 0.0000 0.0000  spin 1  highest filled 5.7193  lowest empty 7.1517
```

The gap is 7.1517 − 5.7193 = 1.4324 eV.

Step 4:

```
point 1
DAV:  76    -0.512312148352E+03    0.85449E-06   -0.36911E-06 10632   0.249E-02
   1 F= -.51231215E+03 E0= -.51231215E+03  d E =-.320528E-34  mag=     0.0000
  in kB      -5.67454    -4.42123  -208.11407     0.01182     0.00000     0.00000
  largest force 57.8 meV/Å
point 2
DAV:  51    -0.512329257267E+03   -0.14940E-05   -0.14264E-05 10184   0.255E-02
   1 F= -.51232926E+03 E0= -.51232926E+03  d E =-.149688E-11  mag=    -0.0000
  in kB      -7.21277    -6.56076  -208.41380     0.00225     0.00000     0.00000
  largest force 86.1 meV/Å
point 3
DAV:  49    -0.512339930561E+03   -0.65481E-06   -0.14455E-05  9816   0.316E-02
   1 F= -.51233993E+03 E0= -.51233993E+03  d E =-.831626E-57  mag=    -0.0000
  in kB      -7.49994    -7.33785  -202.13104    -0.00132     0.00000     0.00000
  largest force 61.1 meV/Å
point 4
DAV:  38    -0.512344318992E+03   -0.11155E-05   -0.13218E-05 10600   0.257E-02
   1 F= -.51234432E+03 E0= -.51234432E+03  d E =-.227406E-41  mag=    -0.0000
  in kB      -6.59258    -6.88119  -195.39698    -0.00075     0.00000     0.00000
  largest force 76.1 meV/Å
point 5
DAV:  44    -0.512346804268E+03   -0.13831E-05   -0.14329E-05  9112   0.275E-02
   1 F= -.51234680E+03 E0= -.51234680E+03  d E =-.753133E-29  mag=     0.0000
  in kB      -7.12716    -6.75004  -194.57882     0.00029     0.00000     0.00000
  largest force 36.5 meV/Å
point 6
DAV:  32    -0.512350267854E+03   -0.12304E-05   -0.12600E-05 11016   0.267E-02
   1 F= -.51235027E+03 E0= -.51235027E+03  d E =-.320230E-18  mag=     0.0000
  in kB      -7.92188    -7.19728  -192.67615     0.00026     0.00000     0.00000
  largest force 44.0 meV/Å
point 7
DAV:  62    -0.512350280568E+03   -0.72073E-06   -0.13851E-05 12128   0.351E-02
   1 F= -.51235028E+03 E0= -.51235028E+03  d E =-.189502E-34  mag=     0.0000
  in kB      -6.98262    -6.24242  -191.79791    -0.02284     0.00000     0.00000
  largest force 32.5 meV/Å
point 8
DAV:  45    -0.512356963575E+03   -0.98255E-07   -0.12185E-05 10816   0.283E-02
   1 F= -.51235696E+03 E0= -.51235696E+03  d E =-.769760E-11  mag=     0.0000
  in kB      -7.23475    -6.67129  -187.50830     0.00386     0.00000     0.00000
  largest force 49.7 meV/Å
point 9
DAV:  44    -0.512353860007E+03   -0.12929E-05   -0.14630E-05 10888   0.295E-02
   1 F= -.51235386E+03 E0= -.51235386E+03  d E =-.235268E-62  mag=     0.0000
  in kB      -8.07012    -6.66993  -177.91259     0.00003     0.00000     0.00000
  largest force 120.9 meV/Å
point 10
DAV:  46    -0.512360534139E+03   -0.11145E-05   -0.13411E-05 10056   0.339E-02
   1 F= -.51236053E+03 E0= -.51236053E+03  d E =-.954579E-18  mag=    -0.0000
  in kB      -8.11851    -8.52975  -185.95792     0.00404     0.00000     0.00000
  largest force 52.9 meV/Å
point 11
DAV:  37    -0.512362363095E+03   -0.11239E-05   -0.15860E-05 11312   0.304E-02
   1 F= -.51236236E+03 E0= -.51236236E+03  d E =-.105604E-11  mag=     0.0000
  in kB      -6.23998    -6.43748  -179.70051     0.00124     0.00000     0.00000
  largest force 55.2 meV/Å
point 12
DAV:  33    -0.512363703031E+03   -0.15177E-05   -0.14744E-05 10568   0.246E-02
   1 F= -.51236370E+03 E0= -.51236370E+03  d E =-.155821E-12  mag=     0.0000
  in kB      -6.61196    -6.56775  -182.52842    -0.00092     0.00000     0.00000
  largest force 12.4 meV/Å
```

The last point's cell, positions and forces are:

```
  volume of cell :      433.09
      direct lattice vectors                 reciprocal lattice vectors
     0.000000000 -5.064956070  0.000000000    -0.000000000 -0.197435079 -0.000000000
    -7.188385317  0.000000000  0.000000000    -0.139113300 -0.000000000 -0.000000000
     0.000000000  0.000000000-11.895104000    -0.000000000 -0.000000000 -0.084068202

 POSITION                                       TOTAL-FORCE (eV/Angst)
 -----------------------------------------------------------------------------------
     -3.72014     -4.73471    -11.04821         0.001082     -0.000742     -0.001264
     -7.06244     -2.20224     -5.10065        -0.001072     -0.000764     -0.001279
     -0.12595     -2.86272    -11.04821         0.001072      0.000764     -0.001279
     -3.46825     -0.33024     -5.10065        -0.001082      0.000742     -0.001264
     -2.47573     -2.15983    -11.88267         0.000874      0.000932     -0.001228
     -1.11846     -4.69231     -5.93512        -0.000842      0.000935     -0.001233
     -6.06992     -0.37265    -11.88267         0.000842     -0.000935     -0.001233
     -4.71265     -2.90513     -5.93512        -0.000874     -0.000932     -0.001228
     -2.66135     -2.83744     -4.21556         0.000706      0.000577      0.001151
     -4.52704     -2.22752    -10.16311        -0.000706     -0.000577      0.001151
     -6.25554     -4.76000     -4.21556         0.000709     -0.000577      0.001138
     -0.93284     -0.30496    -10.16311        -0.000709      0.000577      0.001138
     -6.85411     -3.07124     -7.86880        -0.000560      0.000527     -0.002152
     -3.92846     -0.53876     -1.92125         0.000553      0.000533     -0.002157
     -3.25992     -4.52620     -7.86880        -0.000553     -0.000533     -0.002157
     -0.33427     -1.99372     -1.92125         0.000560     -0.000527     -0.002152
     -4.82177     -2.83178     -1.25320         0.000595     -0.004544      0.008381
     -5.96080     -0.29930     -7.20075        -0.000604     -0.004532      0.008402
     -1.22758     -4.76565     -1.25320         0.000604      0.004532      0.008402
     -2.36661     -2.23318     -7.20075        -0.000595      0.004544      0.008381
     -6.61538     -3.76215     -1.38866        -0.002625      0.003359     -0.001135
     -0.57300     -1.30281     -7.33621         0.002625     -0.003359     -0.001135
     -3.02119     -3.83528     -1.38866        -0.002664     -0.003355     -0.001116
     -4.16720     -1.22967     -7.33621         0.002664      0.003355     -0.001116
     -0.70842     -1.21212     -0.06470        -0.001413     -0.000497     -0.002884
     -6.47996     -3.85284     -6.01225         0.001413      0.000497     -0.002884
     -4.30261     -1.32036     -0.06470        -0.001382      0.000459     -0.002783
     -2.88577     -3.74460     -6.01225         0.001382     -0.000459     -0.002783
     -5.88144     -4.01451     -9.78023        -0.012209     -0.001077     -0.000920
     -1.30695     -1.05045     -3.83268         0.012209      0.001077     -0.000920
     -2.28724     -3.58293     -9.78023        -0.012281      0.001072     -0.000921
     -4.90114     -1.48203     -3.83268         0.012281     -0.001072     -0.000921
 -----------------------------------------------------------------------------------
    total drift:                               -0.000000     -0.000000     -0.135264
```

The levels, in eV, are:

```
on the mesh  k = 0.0000 0.3333 0.0000  spin 1  highest filled 5.6112  lowest empty 7.4087
on the mesh  k = 0.0000 0.0000 0.0000  spin 1  highest filled 5.5923  lowest empty 6.7285
```

The gap is 6.7285 − 5.6112 = 1.1173 eV.

Step 5:

```
point 1
DAV:  77    -0.510412870851E+03   -0.82306E-06   -0.28350E-06  9208   0.214E-02
   1 F= -.51041287E+03 E0= -.51041287E+03  d E =-.702895E-47  mag=    -0.0000
  in kB      -5.62223    -1.92703  -185.40935    -0.00186     0.00000     0.00000
  largest force 51.8 meV/Å
point 2
DAV:  57    -0.510433032411E+03   -0.14439E-05   -0.84810E-06  8208   0.224E-02
   1 F= -.51043303E+03 E0= -.51043303E+03  d E =-.434438E-36  mag=    -0.0000
  in kB      -7.47720    -5.56068  -173.80729    -0.00095     0.00000     0.00000
  largest force 64.7 meV/Å
point 3
DAV:  58    -0.510433505250E+03    0.21090E-06   -0.53956E-06  8136   0.254E-02
   1 F= -.51043351E+03 E0= -.51043351E+03  d E =-.719661E-35  mag=    -0.0000
  in kB      -7.36321    -7.32789  -179.40570    -0.00390     0.00000     0.00000
  largest force 37.6 meV/Å
point 4
DAV:  32    -0.510435405719E+03   -0.12340E-05   -0.99444E-06  9936   0.231E-02
   1 F= -.51043541E+03 E0= -.51043541E+03  d E =-.370450E-32  mag=    -0.0000
  in kB      -6.44590    -6.44362  -178.56382    -0.00206     0.00000     0.00000
  largest force 34.6 meV/Å
point 5
DAV:  37    -0.510435057928E+03   -0.13594E-06   -0.15034E-05  9408   0.313E-02
   1 F= -.51043506E+03 E0= -.51043506E+03  d E =-.780519E-32  mag=     0.0000
  in kB      -7.72433    -7.61883  -178.46447    -0.00086     0.00000     0.00000
  largest force 115.5 meV/Å
point 6
DAV:  34    -0.510435427252E+03   -0.12079E-05   -0.12348E-05  9168   0.227E-02
   1 F= -.51043543E+03 E0= -.51043543E+03  d E =-.300054E-30  mag=     0.0000
  in kB      -6.65586    -6.59363  -178.44433     0.00042     0.00000     0.00000
  largest force 48.2 meV/Å
point 7
DAV:  29    -0.510435175089E+03   -0.12049E-05   -0.12932E-05  9096   0.216E-02
   1 F= -.51043518E+03 E0= -.51043518E+03  d E =-.173635E-29  mag=     0.0000
  in kB      -6.94912    -6.79713  -178.24216     0.00001     0.00000     0.00000
  largest force 56.9 meV/Å
point 8
DAV:  24    -0.510435454246E+03   -0.15150E-05   -0.13765E-05  9376   0.250E-02
   1 F= -.51043545E+03 E0= -.51043545E+03  d E =-.106276E-29  mag=    -0.0000
  in kB      -6.86462    -6.81657  -178.25123     0.00062     0.00000     0.00000
  largest force 22.8 meV/Å
point 9
DAV:  30    -0.510435127574E+03   -0.11273E-05   -0.11887E-05  8944   0.264E-02
   1 F= -.51043513E+03 E0= -.51043513E+03  d E =-.580993E-29  mag=     0.0000
  in kB      -7.29441    -7.27783  -179.01250    -0.00041     0.00000     0.00000
  largest force 51.4 meV/Å
point 10
DAV:  25    -0.510435285033E+03   -0.14362E-05   -0.14914E-05  9408   0.252E-02
   1 F= -.51043529E+03 E0= -.51043529E+03  d E =-.464394E-29  mag=     0.0000
  in kB      -6.55674    -6.57803  -178.11742     0.00020     0.00000     0.00000
  largest force 13.9 meV/Å
```

The last point's cell, positions and forces are:

```
  volume of cell :      452.84
      direct lattice vectors                 reciprocal lattice vectors
     0.000000000 -5.071548488  0.000000000    -0.000000000 -0.197178436 -0.000000000
    -7.217757672  0.000000000  0.000000000    -0.138547184 -0.000000000 -0.000000000
     0.000000000  0.000000000-12.370908200    -0.000000000 -0.000000000 -0.080834809

 POSITION                                       TOTAL-FORCE (eV/Angst)
 -----------------------------------------------------------------------------------
     -3.88004     -4.77178    -11.51005         0.001130      0.000476     -0.002967
     -6.94659     -2.23601     -5.32460        -0.001131      0.000471     -0.002984
     -0.27117     -2.83554    -11.51005         0.001131     -0.000471     -0.002984
     -3.33771     -0.29976     -5.32460        -0.001130     -0.000476     -0.002967
     -2.62016     -2.15335    -12.36332        -0.000454     -0.000414     -0.002758
     -0.98872     -4.68913     -6.17786         0.000453     -0.000407     -0.002763
     -6.22904     -0.38242    -12.36332        -0.000453      0.000407     -0.002763
     -4.59760     -2.91820     -6.17786         0.000454      0.000414     -0.002758
     -2.54532     -2.81777     -4.48150        -0.000377      0.000805     -0.000824
     -4.67244     -2.25378    -10.66696         0.000377     -0.000805     -0.000824
     -6.15420     -4.78956     -4.48150        -0.000373     -0.000784     -0.000844
     -1.06356     -0.28199    -10.66696         0.000373      0.000784     -0.000844
     -6.72743     -3.13545     -8.15078        -0.000838     -0.000279     -0.002263
     -4.09921     -0.59968     -1.96533         0.000837     -0.000280     -0.002268
     -3.11855     -4.47187     -8.15078        -0.000837      0.000280     -0.002268
     -0.49033     -1.93610     -1.96533         0.000838      0.000279     -0.002263
     -4.99125     -2.91099     -1.16568         0.000322      0.000449     -0.003258
     -5.83539     -0.37521     -7.35113        -0.000324      0.000442     -0.003251
     -1.38237     -4.69634     -1.16568         0.000324     -0.000442     -0.003251
     -2.22651     -2.16056     -7.35113        -0.000322     -0.000449     -0.003258
     -6.82352     -3.70290     -1.34426         0.003013      0.001056      0.003761
     -0.39424     -1.36865     -7.52972        -0.003013     -0.001056      0.003761
     -3.21464     -3.90442     -1.34426         0.003036     -0.001039      0.003763
     -4.00312     -1.16712     -7.52972        -0.003036      0.001039      0.003763
     -0.85888     -1.19038     -0.09162         0.000944     -0.000402     -0.001559
     -6.35888     -3.88117     -6.27707        -0.000944      0.000402     -0.001559
     -4.46776     -1.34540     -0.09162         0.000758      0.000343     -0.001521
     -2.75000     -3.72615     -6.27707        -0.000758     -0.000343     -0.001521
     -6.02375     -3.97384    -10.29490         0.009612      0.001860      0.009870
     -1.19401     -1.09770     -4.10945        -0.009612     -0.001860      0.009870
     -2.41487     -3.63348    -10.29490         0.009523     -0.001903      0.009868
     -4.80289     -1.43807     -4.10945        -0.009523      0.001903      0.009868
 -----------------------------------------------------------------------------------
    total drift:                                0.000000     -0.000000      0.266744
```

The levels, in eV, are:

```
on the mesh  k = 0.0000 0.3333 0.0000  spin 1  highest filled 5.1631  lowest empty 6.9424
on the mesh  k = 0.0000 0.0000 0.0000  spin 1  highest filled 5.1289  lowest empty 6.2656
```

The gap is 6.2656 − 5.1631 = 1.1025 eV.

The table follows the longest of each kind of bond that the unstrained crystal has, which are the contacts within 1.2 times an atom's nearest distance and under 1 Å longer than the sum of the covalent radii, or else under 1.1 times that sum, counting only a cation's distances to anions. Together, the steps are:

| strain (%) | stress (GPa) | energy (meV/atom) | volume (Å³/atom) | space group | gap on the mesh (eV) | cell's moment (μB) | largest atom's moment (μB) | longest Gd–O (Å) | longest Mn–O (Å) | longest Sb–O (Å) |
| --- | --- | --- | --- | --- | --- | --- | --- | --- | --- | --- |
| 0.00 | -0.004 | 0.00 | 12.174 | Pna21 | 1.774 | 0.00 | 6.91 | 2.516 | 2.310 | 2.054 |
| 4.00 | 7.318 | 11.28 | 12.357 | Pna21 | 1.676 | 0.00 | 6.91 | 2.607 | 2.407 | 2.034 |
| 8.16 | 13.035 | 42.91 | 12.593 | Pna21 | 1.539 | 0.00 | 6.90 | 2.799 | 2.609 | 2.037 |
| 12.49 | 17.143 | 90.00 | 12.893 | Pna21 | 1.432 | 0.00 | 6.89 | 3.118 | 2.885 | 2.081 |
| 16.99 | 17.559 | 149.41 | 13.534 | Pna21 | 1.117 | 0.00 | 6.90 | 3.284 | 3.019 | 2.049 |
| 21.67 | 17.148 | 209.67 | 14.151 | Pna21 | 1.103 | 0.00 | 6.89 | 3.645 | 3.387 | 2.050 |

In the relaxed steps the other five stresses stay within 0.072 GPa of the unstrained cell's. The first step's rise in stress over its strain is 183.1 GPa, where the elastic tensor, calculated separately, gives 200.6 for a very small one. The work of a step is the mean of stress times volume at its two ends, times its logarithmic strain, summed over the components. Up to step 4 that comes to 145.3 meV per atom, against a rise in energy of 149.4.

The highest stress is 17.56 GPa, at step 4, so the peak lies at a strain between 12.5 and 21.7%. If the curve bends downwards, no step rises by more than the one before it, so the peak is at most 2 × 17.143 − 13.035 = 21.25 GPa. The strength is then 17.56 to 21.25 GPa. At step 5 the bond that has stretched most in proportion, which need not be the longest, is Mn–O, from 2.16 Å at rest to 3.39.

### The shear on (0 0 1) along [0 −1 0]

In Cartesian axes the plane's normal is (0.00, 0.00, 1.00), and the side that it faces slides along (0.00, -1.00, 0.00). Each step adds a strain of 5.3% to the last cell.

Step 1:

```
point 1
DAV:  64    -0.516861499028E+03   -0.10006E-05   -0.13075E-05  9496   0.291E-02
   1 F= -.51686150E+03 E0= -.51686150E+03  d E =-.102812E-55  mag=    -0.0000
  in kB      -7.50690    -7.77928    -7.91069     0.00000    43.01627     0.00000
  largest force 32.7 meV/Å
point 2
DAV:  26    -0.516862309100E+03   -0.10696E-05   -0.15770E-05  9288   0.312E-02
   1 F= -.51686231E+03 E0= -.51686231E+03  d E =-.168624E-35  mag=    -0.0000
  in kB      -7.75804    -7.73272    -7.46794     0.00000    43.39679     0.00000
  largest force 34.9 meV/Å
point 3
DAV:  30    -0.516861984150E+03   -0.12185E-05   -0.12504E-05  9306   0.273E-02
   1 F= -.51686198E+03 E0= -.51686198E+03  d E =-.173052E-17  mag=    -0.0000
  in kB      -6.91432    -6.88131    -6.45518     0.00000    43.49439     0.00000
  largest force 62.9 meV/Å
point 4
DAV:  26    -0.516862217352E+03   -0.13018E-05   -0.12795E-05  8616   0.273E-02
   1 F= -.51686222E+03 E0= -.51686222E+03  d E =-.184642E-13  mag=    -0.0000
  in kB      -8.40088    -8.38337    -8.21626     0.00000    43.43241     0.00000
  largest force 26.8 meV/Å
point 5
DAV:  24    -0.516862120638E+03   -0.12234E-05   -0.12675E-05  8256   0.237E-02
   1 F= -.51686212E+03 E0= -.51686212E+03  d E =-.777036E-13  mag=    -0.0000
  in kB      -8.63711    -8.64187    -8.59334     0.00000    43.43287     0.00000
  largest force 42.9 meV/Å
point 6
DAV:  20    -0.516862299158E+03   -0.14463E-05   -0.12470E-05  7912   0.260E-02
   1 F= -.51686230E+03 E0= -.51686230E+03  d E =-.704948E-13  mag=    -0.0000
  in kB      -7.97275    -7.96012    -7.80224     0.00000    43.44284     0.00000
  largest force 18.3 meV/Å
point 7
DAV:  23    -0.516862273393E+03   -0.13504E-05   -0.13441E-05  8240   0.227E-02
   1 F= -.51686227E+03 E0= -.51686227E+03  d E =-.282574E-12  mag=    -0.0000
  in kB      -7.29773    -7.30631    -7.10027     0.00000    43.45929     0.00000
  largest force 47.2 meV/Å
point 8
DAV:  20    -0.516862308667E+03   -0.13288E-05   -0.13234E-05  7992   0.270E-02
   1 F= -.51686231E+03 E0= -.51686231E+03  d E =-.213799E-12  mag=    -0.0000
  in kB      -7.68915    -7.67950    -7.46335     0.00000    43.44148     0.00000
  largest force 23.6 meV/Å
point 9
DAV:  26    -0.516862021093E+03   -0.14391E-05   -0.15592E-05  8744   0.266E-02
   1 F= -.51686202E+03 E0= -.51686202E+03  d E =-.498682E-12  mag=    -0.0000
  in kB      -7.48613    -7.42475    -7.15347     0.00000    43.41850     0.00000
  largest force 56.1 meV/Å
point 10
DAV:  22    -0.516862243143E+03   -0.14475E-05   -0.14522E-05  8520   0.261E-02
   1 F= -.51686224E+03 E0= -.51686224E+03  d E =-.559631E-12  mag=    -0.0000
  in kB      -7.92026    -7.89913    -7.69125     0.00000    43.44433     0.00000
  largest force 23.0 meV/Å
point 11
DAV:  61    -0.516862266848E+03   -0.15271E-05   -0.12365E-05 10384   0.231E-02
   1 F= -.51686227E+03 E0= -.51686227E+03  d E =-.542479E-48  mag=    -0.0000
  in kB      -7.44493    -7.36270    -7.18064     0.00000    43.43310     0.00000
  largest force 13.1 meV/Å
```

The last point's cell, positions and forces are:

```
  volume of cell :      389.72
      direct lattice vectors                 reciprocal lattice vectors
     0.000000000 -5.276571800 -0.000000000    -0.000000000 -0.189516989 -0.010117075
    -7.268735800  0.000000000  0.000000000    -0.137575505  0.000000000 -0.000000000
     0.000000000  0.542440000-10.161197200     0.000000000  0.000000000 -0.098413600

 POSITION                                       TOTAL-FORCE (eV/Angst)
 -----------------------------------------------------------------------------------
     -3.57129     -4.33590     -9.48570         0.000458      0.000318      0.000054
     -0.06308     -1.96884     -4.40510        -0.000458      0.000318      0.000054
     -7.18546     -2.51254     -9.47862         0.000307     -0.000246      0.000219
     -3.71764     -0.14547     -4.39803        -0.000307     -0.000246      0.000219
     -2.32735     -1.71457    -10.15421         0.000172     -0.000098     -0.000079
     -1.30702     -4.62407     -5.07361        -0.000172     -0.000098     -0.000079
     -5.95948      0.13909    -10.14208         0.000487      0.000045     -0.000128
     -4.94362     -2.77042     -5.06148        -0.000487      0.000045     -0.000128
     -2.81529     -2.91137     -3.31153        -0.000031     -0.000569      0.000209
     -4.42587     -1.69979     -8.42548        -0.000183      0.000331     -0.000138
     -6.47723     -4.60929     -3.34488         0.000183      0.000331     -0.000138
     -0.81908     -0.00186     -8.39213         0.000031     -0.000569      0.000209
     -7.19148     -2.91496     -6.86812         0.000309     -0.000146     -0.000459
     -3.71163     -0.54789     -1.78752        -0.000309     -0.000146     -0.000459
     -3.52424     -4.32873     -6.90275        -0.000066     -0.000132     -0.000651
     -0.11013     -1.96166     -1.82215         0.000066     -0.000132     -0.000651
     -4.83068     -2.80761     -1.13890        -0.000160     -0.000025     -0.000096
     -6.07242      0.10189     -6.21950         0.000160     -0.000025     -0.000096
     -1.19176     -5.01483     -1.06211        -0.000433     -0.000013      0.000135
     -2.44260     -2.10533     -6.14271         0.000433     -0.000013      0.000135
     -6.67189     -3.88061     -1.34329         0.000889     -0.000539      0.000199
     -0.59846     -0.99486     -6.44929        -0.000300      0.000613      0.000230
     -3.03591     -3.90436     -1.36869         0.000300      0.000613      0.000230
     -4.23122     -0.97110     -6.42389        -0.000889     -0.000539      0.000199
     -0.50822     -1.30719     -0.01120         0.000310      0.000111      0.000475
     -6.77373     -3.70944     -5.08976        -0.000403     -0.000069     -0.000733
     -4.12937     -1.34238     -0.00916         0.000403     -0.000069     -0.000733
     -3.12615     -3.67425     -5.09180        -0.000310      0.000111      0.000475
     -5.58544     -3.71458     -8.26127        -0.011300     -0.002249      0.001916
     -1.67718     -0.90646     -3.19253         0.012814      0.002666     -0.001152
     -1.95718     -3.27353     -8.27312        -0.012814      0.002666     -0.001152
     -5.31767     -1.34751     -3.18068         0.011300     -0.002249      0.001916
 -----------------------------------------------------------------------------------
    total drift:                               -0.000000      0.011115      0.003779
```

The levels, in eV, are:

```
on the mesh  k = 0.0000 0.3333 0.0000  spin 1  highest filled 6.4680  lowest empty 8.7733
on the mesh  k = 0.0000 0.0000 0.0000  spin 1  highest filled 6.4449  lowest empty 8.1382
```

The gap is 8.1382 − 6.4680 = 1.6702 eV.

Step 2:

```
point 1
DAV:  61    -0.516019415534E+03   -0.11829E-05   -0.11119E-05 10032   0.229E-02
   1 F= -.51601942E+03 E0= -.51601942E+03  d E =-.487162E-39  mag=    -0.0000
  in kB      -7.68349    -7.35187    -8.76169     0.00000    85.38162     0.00000
  largest force 38.3 meV/Å
point 2
DAV:  36    -0.516020941162E+03   -0.13529E-05   -0.13481E-05  8544   0.235E-02
   1 F= -.51602094E+03 E0= -.51602094E+03  d E =-.155615E-20  mag=    -0.0000
  in kB      -7.71851    -7.74688    -7.56443     0.00000    85.69280     0.00000
  largest force 26.6 meV/Å
point 3
DAV:  32    -0.516020859754E+03    0.12605E-05   -0.12268E-05  8560   0.306E-02
   1 F= -.51602086E+03 E0= -.51602086E+03  d E =-.119166E-13  mag=    -0.0000
  in kB      -8.21689    -8.27659    -7.99479     0.00000    85.68039     0.00000
  largest force 87.7 meV/Å
point 4
DAV:  30    -0.516020983918E+03   -0.15833E-05   -0.13234E-05  8672   0.284E-02
   1 F= -.51602098E+03 E0= -.51602098E+03  d E =-.236395E-11  mag=    -0.0000
  in kB      -7.83346    -7.87420    -7.62656     0.00000    85.73902     0.00000
  largest force 27.5 meV/Å
point 5
DAV:  27    -0.516020896301E+03   -0.12074E-05   -0.13376E-05  8256   0.253E-02
   1 F= -.51602090E+03 E0= -.51602090E+03  d E =-.436364E-69  mag=    -0.0000
  in kB      -8.18243    -7.88165    -8.08653     0.00000    85.79392     0.00000
  largest force 52.5 meV/Å
point 6
DAV:  23    -0.516021056580E+03   -0.14769E-05   -0.14618E-05  8256   0.251E-02
   1 F= -.51602106E+03 E0= -.51602106E+03  d E =-.333123E-65  mag=    -0.0000
  in kB      -7.61097    -7.53891    -7.45215     0.00000    85.74410     0.00000
  largest force 31.6 meV/Å
point 7
DAV:  28    -0.516020810657E+03   -0.11548E-05   -0.11116E-05  7944   0.211E-02
   1 F= -.51602081E+03 E0= -.51602081E+03  d E =-.190179E-62  mag=    -0.0000
  in kB      -7.79900    -7.59838    -7.83240     0.00000    85.73025     0.00000
  largest force 64.3 meV/Å
point 8
DAV:  23    -0.516020916857E+03   -0.13128E-05   -0.14343E-05  8256   0.292E-02
   1 F= -.51602092E+03 E0= -.51602092E+03  d E =-.276708E-61  mag=    -0.0000
  in kB      -8.18386    -8.12825    -8.00884     0.00000    85.72658     0.00000
  largest force 28.3 meV/Å
point 9
DAV:  62    -0.516020920358E+03   -0.82805E-06   -0.11252E-05  9832   0.239E-02
   1 F= -.51602092E+03 E0= -.51602092E+03  d E =-.463825E-17  mag=    -0.0000
  in kB      -7.24763    -7.22047    -6.99305     0.00000    85.73333     0.00000
  largest force 8.5 meV/Å
point 10
DAV:  24    -0.516020761251E+03   -0.12044E-05   -0.13304E-05  8544   0.255E-02
   1 F= -.51602076E+03 E0= -.51602076E+03  d E =-.324196E-19  mag=    -0.0000
  in kB      -8.56534    -8.55619    -8.29165     0.00000    85.65261     0.00000
  largest force 29.1 meV/Å
point 11
DAV:  23    -0.516020771706E+03   -0.10501E-05   -0.11336E-05  8104   0.225E-02
   1 F= -.51602077E+03 E0= -.51602077E+03  d E =-.138732E-17  mag=    -0.0000
  in kB      -8.14311    -8.08848    -7.98184     0.00000    85.66880     0.00000
  largest force 36.9 meV/Å
point 12
DAV:  21    -0.516020256167E+03   -0.14564E-05   -0.14620E-05  8352   0.268E-02
   1 F= -.51602026E+03 E0= -.51602026E+03  d E =-.506517E-17  mag=    -0.0000
  in kB      -9.57693    -9.64034    -9.40055     0.00000    85.51053     0.00000
  largest force 29.8 meV/Å
point 13
DAV:  32    -0.516020698357E+03   -0.98621E-06   -0.13638E-06  6328   0.203E-02
   1 F= -.51602070E+03 E0= -.51602070E+03  d E =-.303912E-16  mag=    -0.0000
  in kB      -8.05852    -8.08278    -7.79384     0.00000    85.65313     0.00000
  largest force 3.9 meV/Å
```

The last point's cell, positions and forces are:

```
  volume of cell :      390.61
      direct lattice vectors                 reciprocal lattice vectors
     0.000000000 -5.280651312  0.000000000    -0.000000000 -0.189370580 -0.020246022
    -7.287400909  0.000000000  0.000000000    -0.137223135  0.000000000  0.000000000
    -0.000000000  1.085208811-10.150469044    -0.000000000 -0.000000000 -0.098517615

 POSITION                                       TOTAL-FORCE (eV/Angst)
 -----------------------------------------------------------------------------------
     -3.59742     -3.81370     -9.46551         0.000311      0.000458      0.001244
     -0.04628     -1.71598     -4.39027        -0.000311      0.000458      0.001244
     -7.20278     -1.97852     -9.45635         0.000897      0.000252      0.000597
     -3.72832      0.11920     -4.38112        -0.000897      0.000252      0.000597
     -2.34069     -2.26550     -0.00185         0.000142      0.000099      0.000537
     -1.30301     -4.36322     -5.07709        -0.000142      0.000099      0.000537
     -5.97942      0.66729    -10.12546         0.000090     -0.000202      0.000063
     -4.95168     -2.51564     -5.05022        -0.000090     -0.000202      0.000063
     -2.79992     -2.71716     -3.29423        -0.000097      0.000947      0.000927
     -4.43280     -1.23202     -8.43651         0.000331     -0.000543      0.000799
     -6.49830     -4.41495     -3.36128        -0.000331     -0.000543      0.000799
     -0.84378      0.46577     -8.36946         0.000097      0.000947      0.000927
     -7.21943     -2.57970     -6.84109         0.000347      0.000177     -0.000519
     -3.71167     -0.48198     -1.76585        -0.000347      0.000177     -0.000519
     -3.51256     -3.99884     -6.90905         0.000439     -0.000462     -0.000394
     -0.13114     -1.90112     -1.83381        -0.000439     -0.000462     -0.000394
     -4.84735     -2.77021     -1.17204        -0.000372     -0.000472     -0.000087
     -6.08375      0.41272     -6.24727         0.000372     -0.000472     -0.000087
     -1.19523     -4.97049     -1.02351         0.000349      0.000940      0.000159
     -2.44847     -1.78756     -6.09875        -0.000349      0.000940      0.000159
     -6.69798     -3.81593     -1.33745        -0.000085      0.000016     -0.000798
     -0.59410     -0.66024     -6.46115         0.000281     -0.000231     -0.000605
     -3.04960     -3.84317     -1.38592        -0.000281     -0.000231     -0.000605
     -4.23312     -0.63300     -6.41268         0.000085      0.000016     -0.000798
     -0.52226     -1.31215     -0.01262         0.001232      0.000488     -0.001012
     -6.79057     -3.44831     -5.08445        -0.000712     -0.000599     -0.000062
     -4.14053     -1.35059     -0.00921         0.000712     -0.000599     -0.000062
     -3.12144     -3.40987     -5.08786        -0.001232      0.000488     -0.001012
     -5.59997     -3.23723     -8.25299        -0.003698      0.000182     -0.001041
     -1.67704     -0.72578     -3.19572         0.001274     -0.001050      0.000192
     -1.96666     -2.82350     -8.27095        -0.001274     -0.001050      0.000192
     -5.33113     -1.13950     -3.17776         0.003698      0.000182     -0.001041
 -----------------------------------------------------------------------------------
    total drift:                               -0.000000      0.014684     -0.002327
```

The levels, in eV, are:

```
on the mesh  k = 0.0000 0.3333 0.0000  spin 1  highest filled 6.4891  lowest empty 8.6910
on the mesh  k = 0.0000 0.0000 0.0000  spin 1  highest filled 6.4794  lowest empty 8.0614
```

The gap is 8.0614 − 6.4891 = 1.5723 eV.

Step 3:

```
point 1
DAV:  61    -0.514643601804E+03    0.39609E-06   -0.13241E-05 10064   0.322E-02
   1 F= -.51464360E+03 E0= -.51464360E+03  d E =-.289123E-15  mag=     0.0000
  in kB      -9.97533    -9.58233   -10.41329     0.00000   123.40489     0.00000
  largest force 53.3 meV/Å
point 2
DAV:  25    -0.514644891833E+03   -0.13125E-05   -0.13717E-05  9848   0.274E-02
   1 F= -.51464489E+03 E0= -.51464489E+03  d E =-.555101E-85  mag=    -0.0000
  in kB      -6.50931    -6.52585    -6.47339     0.00000   124.29914     0.00000
  largest force 23.2 meV/Å
point 3
DAV:  37    -0.514644665391E+03   -0.14791E-05   -0.14925E-05  8344   0.263E-02
   1 F= -.51464467E+03 E0= -.51464467E+03  d E =-.592504E-18  mag=    -0.0000
  in kB      -7.11653    -7.30420    -6.80056     0.00000   124.27518     0.00000
  largest force 43.7 meV/Å
point 4
DAV:  36    -0.514645025832E+03   -0.19806E-06   -0.79105E-06  8048   0.248E-02
   1 F= -.51464503E+03 E0= -.51464503E+03  d E =-.248530E-11  mag=    -0.0000
  in kB      -6.74186    -6.93653    -5.97838     0.00000   124.13435     0.00000
  largest force 89.6 meV/Å
point 5
DAV:  28    -0.514644536147E+03   -0.13267E-05   -0.13307E-05  7928   0.229E-02
   1 F= -.51464454E+03 E0= -.51464454E+03  d E =-.105426E-60  mag=    -0.0000
  in kB     -10.42005   -10.44774    -9.70079     0.00000   123.90178     0.00000
  largest force 88.0 meV/Å
point 6
DAV:  25    -0.514645082226E+03   -0.13214E-05   -0.12242E-05  7704   0.235E-02
   1 F= -.51464508E+03 E0= -.51464508E+03  d E =-.200534E-53  mag=    -0.0000
  in kB      -8.92968    -8.96272    -8.54271     0.00000   123.99739     0.00000
  largest force 12.7 meV/Å
point 7
DAV:  20    -0.514644938291E+03   -0.13790E-05   -0.13925E-05  8520   0.251E-02
   1 F= -.51464494E+03 E0= -.51464494E+03  d E =-.275146E-53  mag=    -0.0000
  in kB      -8.29853    -8.31058    -7.92511     0.00000   124.07450     0.00000
  largest force 37.5 meV/Å
point 8
DAV:  17    -0.514645038883E+03   -0.15099E-05   -0.14672E-05  9256   0.259E-02
   1 F= -.51464504E+03 E0= -.51464504E+03  d E =-.486072E-53  mag=    -0.0000
  in kB      -7.95333    -8.01903    -7.60639     0.00000   124.11720     0.00000
  largest force 18.6 meV/Å
point 9
DAV:  21    -0.514644953904E+03   -0.11256E-05   -0.84693E-06  7904   0.218E-02
   1 F= -.51464495E+03 E0= -.51464495E+03  d E =-.656630E-53  mag=    -0.0000
  in kB      -7.42848    -7.43989    -7.18885     0.00000   124.22892     0.00000
  largest force 27.9 meV/Å
point 10
DAV:  16    -0.514645025734E+03   -0.11583E-05   -0.14205E-05  9640   0.293E-02
   1 F= -.51464503E+03 E0= -.51464503E+03  d E =-.131719E-52  mag=    -0.0000
  in kB      -7.64889    -7.65115    -7.42791     0.00000   124.18169     0.00000
  largest force 23.1 meV/Å
point 11
DAV:  19    -0.514644920572E+03   -0.14236E-05   -0.14300E-05  8968   0.274E-02
   1 F= -.51464492E+03 E0= -.51464492E+03  d E =-.159797E-52  mag=    -0.0000
  in kB      -7.59698    -7.44054    -7.50339     0.00000   124.15145     0.00000
  largest force 44.5 meV/Å
point 12
DAV:  13    -0.514645079494E+03   -0.14779E-05   -0.14666E-05 10016   0.287E-02
   1 F= -.51464508E+03 E0= -.51464508E+03  d E =-.529223E-52  mag=    -0.0000
  in kB      -7.80056    -7.80656    -7.57401     0.00000   124.18404     0.00000
  largest force 18.1 meV/Å
```

The last point's cell, positions and forces are:

```
  volume of cell :      392.30
      direct lattice vectors                 reciprocal lattice vectors
     0.000000000 -5.284705566 -0.000000000    -0.000000000 -0.189225301 -0.030356432
    -7.315880032  0.000000000  0.000000000    -0.136688955  0.000000000 -0.000000000
     0.000000000  1.627815995-10.146909479     0.000000000  0.000000000 -0.098552175

 POSITION                                       TOTAL-FORCE (eV/Angst)
 -----------------------------------------------------------------------------------
     -3.63883     -3.30044     -9.43318         0.000309     -0.001407      0.000430
     -0.01911     -1.47200     -4.35973        -0.000309     -0.001407      0.000430
     -7.24277     -1.44645     -9.43669        -0.000084     -0.001982     -0.000556
     -3.73105      0.38200     -4.36323         0.000084     -0.001982     -0.000556
     -2.36751     -2.26805     -0.00576        -0.000053     -0.001185      0.000200
     -1.29043     -4.09650     -5.07922         0.000053     -0.001185      0.000200
     -6.01703      1.19220    -10.12400         0.000075     -0.001687     -0.001293
     -4.95679     -2.26406     -5.05054        -0.000075     -0.001687     -0.001293
     -2.79307     -2.51618     -3.28467        -0.001614     -0.000973     -0.001395
     -4.46286     -0.75909     -8.45666        -0.000778     -0.001359     -0.000946
     -6.51096     -4.21535     -3.38320         0.000778     -0.001359     -0.000946
     -0.86487      0.94008     -8.35813         0.001614     -0.000973     -0.001395
     -7.24735     -2.24233     -6.81196         0.000288     -0.001278     -0.000001
     -3.72647     -0.41389     -1.73850        -0.000288     -0.001278     -0.000001
     -3.48744     -3.68311     -6.91246         0.001352     -0.002959     -0.000196
     -0.17050     -1.85467     -1.83900        -0.001352     -0.002959     -0.000196
     -4.87161     -2.74774     -1.19178         0.000311     -0.001164     -0.000648
     -6.10221      0.70852     -6.26524        -0.000311     -0.001164     -0.000648
     -1.20429     -4.92572     -0.99238         0.000188     -0.002018     -0.000818
     -2.45365     -1.46946     -6.06584        -0.000188     -0.002018     -0.000818
     -6.73713     -3.74942     -1.34301         0.000002     -0.002707     -0.000034
     -0.58977     -0.32361     -6.47979         0.000256     -0.001216     -0.001051
     -3.06817     -3.77987     -1.40633        -0.000256     -0.001216     -0.001051
     -4.23669     -0.29316     -6.41646        -0.000002     -0.002707     -0.000034
     -0.54664     -1.31657     -0.01566         0.001140     -0.000859      0.000338
     -6.80429     -3.18709     -5.08309        -0.000323     -0.001639     -0.001306
     -4.16953     -1.35865     -0.00964         0.000323     -0.001639     -0.001306
     -3.11130     -3.14502     -5.08912        -0.001140     -0.000859      0.000338
     -5.64270     -2.73434     -8.27438         0.011969      0.009986      0.000084
     -1.67322     -0.55333     -3.19607        -0.010955      0.012447      0.007193
     -1.98472     -2.38177     -8.26953         0.010955      0.012447      0.007193
     -5.33112     -0.90589     -3.20093        -0.011969      0.009986      0.000084
 -----------------------------------------------------------------------------------
    total drift:                                0.000000      0.024986      0.016277
```

The levels, in eV, are:

```
on the mesh  k = 0.0000 0.3333 0.0000  spin 1  highest filled 6.4283  lowest empty 8.5836
on the mesh  k = 0.0000 0.0000 0.0000  spin 1  highest filled 6.4262  lowest empty 7.9547
```

The gap is 7.9547 − 6.4283 = 1.5264 eV.

Step 4:

```
point 1
DAV:  60    -0.512614925658E+03   -0.15407E-05   -0.15847E-05 10360   0.264E-02
   1 F= -.51261493E+03 E0= -.51261493E+03  d E =-.681107E-56  mag=    -0.0000
  in kB       4.81779     3.23660     7.09206     0.00000   186.87927     0.00000
  largest force 676.4 meV/Å
point 2
DAV:  83    -0.512835078157E+03    0.36474E-07   -0.34283E-06  7824   0.243E-02
   1 F= -.51283508E+03 E0= -.51283508E+03  d E =-.152520E-15  mag=    -0.0000
  in kB      -4.74300    -3.37736    -3.22779     0.00000   153.51538     0.00000
  largest force 165.8 meV/Å
point 3
DAV:  59    -0.512898323643E+03   -0.14088E-05   -0.14078E-05  9504   0.286E-02
   1 F= -.51289832E+03 E0= -.51289832E+03  d E =-.278653E-21  mag=     0.0000
  in kB      -5.79418    -8.91042    -7.66590     0.00000   139.39822     0.00000
  largest force 306.8 meV/Å
point 4
DAV:  54    -0.512943780702E+03   -0.12291E-05   -0.14488E-05  8920   0.289E-02
   1 F= -.51294378E+03 E0= -.51294378E+03  d E =-.504629E-18  mag=    -0.0000
  in kB     -17.44278   -23.63722   -20.04262     0.00000   126.48131     0.00000
  largest force 431.7 meV/Å
point 5
DAV:  60    -0.512943923252E+03   -0.12001E-05   -0.15231E-05 10552   0.273E-02
   1 F= -.51294392E+03 E0= -.51294392E+03  d E =-.222783E-47  mag=    -0.0000
  in kB     -14.11187   -19.20042   -16.47104     0.00000   126.36176     0.00000
  largest force 433.9 meV/Å
point 6
DAV:  61    -0.513032170045E+03   -0.13633E-05   -0.12723E-05  8768   0.332E-02
   1 F= -.51303217E+03 E0= -.51303217E+03  d E =-.787088E-16  mag=    -0.0000
  in kB      -7.86756    -6.49919    -6.24428     0.00000   117.62268     0.00000
  largest force 187.0 meV/Å
point 7
DAV:  53    -0.513071257954E+03   -0.11494E-05   -0.15677E-05  9232   0.314E-02
   1 F= -.51307126E+03 E0= -.51307126E+03  d E =-.295787E-33  mag=     0.0000
  in kB      -6.45724    -0.06765     2.27070     0.00000   114.99336     0.00000
  largest force 198.3 meV/Å
point 8
DAV:  52    -0.513093537943E+03    0.53205E-06   -0.61913E-06  7424   0.262E-02
   1 F= -.51309354E+03 E0= -.51309354E+03  d E =-.696048E-18  mag=    -0.0000
  in kB      -4.30823    -1.32632     0.61635     0.00000   105.27087     0.00000
  largest force 211.1 meV/Å
point 9
DAV:  51    -0.513063488597E+03   -0.14146E-05   -0.13257E-05  8360   0.266E-02
   1 F= -.51306349E+03 E0= -.51306349E+03  d E =-.342367E-40  mag=    -0.0000
  in kB      -7.44641   -10.92532   -13.11096     0.00000   111.40112     0.00000
  largest force 323.6 meV/Å
point 10
DAV:  68    -0.513094344571E+03   -0.30544E-07   -0.48591E-06  8632   0.204E-02
   1 F= -.51309434E+03 E0= -.51309434E+03  d E =-.429193E-44  mag=    -0.0000
  in kB     -15.76205   -12.30239   -10.48596     0.00000   105.28315     0.00000
  largest force 206.7 meV/Å
point 11
DAV:  48    -0.513099841851E+03   -0.10429E-05   -0.12555E-05  8200   0.275E-02
   1 F= -.51309984E+03 E0= -.51309984E+03  d E =-.305651E-43  mag=    -0.0000
  in kB       1.81413     1.84836     1.83845     0.00000   112.39953     0.00000
  largest force 38.6 meV/Å
point 12
DAV:  45    -0.513112275416E+03    0.72573E-06   -0.12935E-05  8152   0.258E-02
   1 F= -.51311228E+03 E0= -.51311228E+03  d E =-.913673E-39  mag=     0.0000
  in kB      -2.92546    -3.30039    -2.94549     0.00000   108.36966     0.00000
  largest force 83.0 meV/Å
point 13
DAV:  42    -0.513112157589E+03   -0.12700E-05   -0.11353E-05  8272   0.240E-02
   1 F= -.51311216E+03 E0= -.51311216E+03  d E =-.235871E-29  mag=    -0.0000
  in kB     -10.30338   -10.49089   -10.09281     0.00000   106.79874     0.00000
  largest force 106.3 meV/Å
point 14
DAV:  40    -0.513115461526E+03   -0.10119E-05   -0.13715E-05  8648   0.271E-02
   1 F= -.51311546E+03 E0= -.51311546E+03  d E =-.201608E-26  mag=     0.0000
  in kB      -7.98601    -7.76701    -7.61483     0.00000   106.96226     0.00000
  largest force 53.8 meV/Å
point 15
DAV:  33    -0.513115431217E+03   -0.15747E-05   -0.15162E-05  8536   0.243E-02
   1 F= -.51311543E+03 E0= -.51311543E+03  d E =-.873035E-27  mag=     0.0000
  in kB      -6.58933    -6.56994    -6.37892     0.00000   107.05424     0.00000
  largest force 47.1 meV/Å
point 16
DAV:  23    -0.513115727402E+03   -0.11686E-05   -0.13842E-05  8256   0.247E-02
   1 F= -.51311573E+03 E0= -.51311573E+03  d E =-.947871E-26  mag=     0.0000
  in kB      -7.45340    -7.43390    -7.21844     0.00000   106.68310     0.00000
  largest force 26.3 meV/Å
point 17
DAV:  26    -0.513115948840E+03   -0.12894E-05   -0.13409E-05  7888   0.255E-02
   1 F= -.51311595E+03 E0= -.51311595E+03  d E =-.253462E-25  mag=     0.0000
  in kB      -7.93411    -7.94961    -7.76063     0.00000   106.06408     0.00000
  largest force 18.9 meV/Å
```

The last point's cell, positions and forces are:

```
  volume of cell :      409.72
      direct lattice vectors                 reciprocal lattice vectors
     0.000000000 -5.297005903 -0.000000000    -0.000000000 -0.188785895 -0.038973463
    -7.345005265  0.000000000  0.000000000    -0.136146941  0.000000000 -0.000000000
     0.000000000  2.174032897-10.530928347     0.000000000  0.000000000 -0.094958390

 POSITION                                       TOTAL-FORCE (eV/Angst)
 -----------------------------------------------------------------------------------
     -3.76803     -2.79928     -9.71430         0.000800      0.000647     -0.000395
     -7.24948     -1.23779     -4.44883        -0.000800      0.000647     -0.000395
     -0.09383     -0.86070     -9.81036        -0.000385     -0.000412      0.000259
     -3.57868      0.70078     -4.54490         0.000385     -0.000412      0.000259
     -2.49709     -0.04261    -10.39472        -0.000312     -0.002322     -0.001588
     -1.17542     -3.77813     -5.12926         0.000312     -0.002322     -0.001588
     -6.12608     -0.46674     -0.16037         0.000607      0.001960      0.001742
     -4.89143     -2.02823     -5.42583        -0.000607      0.001960      0.001742
     -2.95577     -2.02342     -3.63776         0.000955     -0.000345      0.000308
     -4.68929     -0.18172     -8.80786        -0.000463     -0.001064      0.000534
     -6.32822     -3.91723     -3.54239         0.000463     -0.001064      0.000534
     -0.71674      1.71210     -8.90322        -0.000955     -0.000345      0.000308
     -7.17941     -2.00405     -6.99132         0.000584     -0.001317     -0.001777
     -3.83809     -0.44257     -1.72585        -0.000584     -0.001317     -0.001777
     -3.19031     -3.50993     -7.14953        -0.002295      0.001928     -0.002175
     -0.48220     -1.94844     -1.88407         0.002295      0.001928     -0.002175
     -4.92625     -2.92175     -1.03100        -0.002134     -0.000640      0.000745
     -6.09126      0.81377     -6.29647         0.002134     -0.000640      0.000745
     -1.24277     -4.87762     -1.11062        -0.000237      0.000128     -0.000337
     -2.42974     -1.14210     -6.37608         0.000237      0.000128     -0.000337
     -6.79447     -3.68600     -1.51382         0.001134     -0.001381      0.001495
     -0.53372     -0.19500     -6.32781         0.001356     -0.001041     -0.001175
     -3.13878     -3.93052     -1.06235        -0.001356     -0.001041     -0.001175
     -4.22304      0.04952     -6.77929        -0.001134     -0.001381      0.001495
     -0.66431     -1.30348     -0.08468        -0.000671     -0.001265      0.002132
     -6.69037     -2.94757     -5.27009        -0.000743      0.000408      0.000419
     -4.32714     -1.38608     -0.00463         0.000743      0.000408      0.000419
     -3.00819     -2.86497     -5.35014         0.000671     -0.001265      0.002132
     -5.92126     -2.13035     -8.84172         0.005703     -0.011086      0.007420
     -1.60961     -0.35923     -3.26266        -0.007036      0.015802     -0.007608
     -2.06289     -1.92071     -8.52812         0.007036      0.015802     -0.007608
     -5.09625     -0.56886     -3.57626        -0.005703     -0.011086      0.007420
 -----------------------------------------------------------------------------------
    total drift:                               -0.000000      0.000525      0.033378
```

The levels, in eV, are:

```
on the mesh  k = 0.0000 0.3333 0.0000  spin 2  highest filled 6.0175  lowest empty 8.1639
on the mesh  k = 0.0000 0.0000 0.0000  spin 1  highest filled 5.5748  lowest empty 7.3450
```

The gap is 7.3450 − 6.0175 = 1.3275 eV.

The table follows the longest of each kind of bond that the unstrained crystal has, which are the contacts within 1.2 times an atom's nearest distance and under 1 Å longer than the sum of the covalent radii, or else under 1.1 times that sum, counting only a cation's distances to anions. Together, the steps are:

| strain (%) | stress (GPa) | energy (meV/atom) | volume (Å³/atom) | space group | gap on the mesh (eV) | cell's moment (μB) | largest atom's moment (μB) | longest Gd–O (Å) | longest Mn–O (Å) | longest Sb–O (Å) |
| --- | --- | --- | --- | --- | --- | --- | --- | --- | --- | --- |
| 0.00 | 0.000 | 0.00 | 12.174 | Pna21 | 1.774 | 0.00 | 6.91 | 2.516 | 2.310 | 2.054 |
| 5.33 | 4.343 | 8.83 | 12.179 | Pc | 1.670 | 0.00 | 6.90 | 2.557 | 2.367 | 2.057 |
| 10.67 | 8.565 | 35.13 | 12.207 | Pc | 1.572 | 0.00 | 6.89 | 2.630 | 2.432 | 2.062 |
| 16.01 | 12.418 | 78.11 | 12.259 | Pc | 1.526 | 0.00 | 6.88 | 2.764 | 2.504 | 2.066 |
| 21.38 | 10.606 | 125.90 | 12.804 | Pc | 1.327 | 0.00 | 6.87 | 3.496 | 3.210 | 2.087 |

In the relaxed steps the other five stresses stay within 0.050 GPa of the unstrained cell's. The first step's rise in stress over its strain is 81.4 GPa, where the elastic tensor, calculated separately, gives 81.8 for a very small one. The work of a step is the mean of stress times volume at its two ends, times its logarithmic strain, summed over the components. Up to step 3 that comes to 77.8 meV per atom, against a rise in energy of 78.1.

The highest stress is 12.42 GPa, at step 3, so the peak lies at a strain between 10.7 and 21.4%. If the curve bends downwards, no step rises by more than the one before it, so the peak is at most 2 × 12.418 − 8.565 = 16.27 GPa. The strength is then 12.42 to 16.27 GPa. At step 4 the bond that has stretched most in proportion, which need not be the longest, is Mn–O, from 2.16 Å at rest to 3.21. By the last relaxed step a new bond has formed, Gd–O, from 2.93 Å at rest to 2.59, so the structure is rearranging and not only stretching. A contact that was no bond at rest counts as a new one once it comes from beyond 1.25 to within 1.15 times its atom's nearest distance at rest, or from beyond 1.5 to within 1.2, if it is then under 1 Å longer than the sum of the covalent radii.

### All the loads

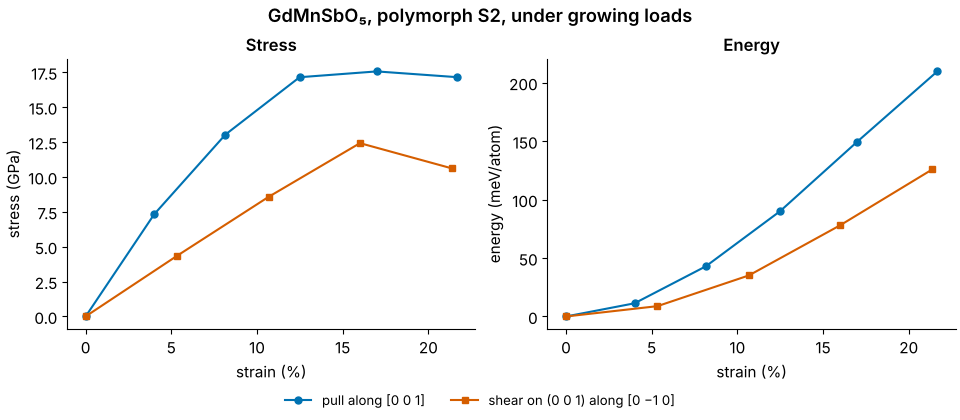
The stress (left) and the energy (right) of polymorph S2 along each load, with the other strains and the atoms relaxed at every step. A curve's peak, which lies near its highest point, is its ideal strength.

These strengths are for a perfect crystal at 0 K, with its symmetry kept, and along these loads alone. The weakest direction may be another, and vibrations and flaws would lower them all. Their ranges come from the steps' size alone, and leave out the k-mesh and the functional's error.

## Vibrations at the zone centre, in DFT: polymorph S2 of GdMnSbO5

### The relaxed cell

A calculation with spin can converge on a state that isn't the lowest. With a U, here 3.2 eV on Gd and 3.65 eV on Mn, several fillings of a partly filled shell can each be self-consistent too. So a single point in r²SCAN+rVV10+U came before the relaxation, on a coarse k-mesh and with scf.lower_state_search set to standard. At that setting our DFT code can try other magnetic orders of the same cell and keep a lower one. It doesn't always try any, and no setting proves that a state is the lowest.

That run ended at an energy of -90365.2630 eV, with a net moment of 0.00 μB in its cell. The magnetic atoms kept the relative signs that they started with. The relaxed cell has a net moment of 0.00 μB, with opposed moments (2 Mn and 2 Gd up, 2 Mn and 2 Gd down). The table has each atom that was given a starting moment or ended either run with at least 0.3 μB. These moments needn't add up to the cell's.

| Atom | Start (μB) | After the single point (μB) | Relaxed (μB) |
|---|---:|---:|---:|
| Mn1 | 4.20 | 4.20 | 4.20 |
| Mn2 | -4.20 | -4.20 | -4.20 |
| Mn3 | -4.20 | -4.20 | -4.20 |
| Mn4 | 4.20 | 4.20 | 4.20 |
| Gd1 | -6.89 | -6.89 | -6.89 |
| Gd2 | 6.89 | 6.89 | 6.89 |
| Gd3 | 6.89 | 6.89 | 6.89 |
| Gd4 | -6.89 | -6.89 | -6.89 |

Frequencies are curvatures of the energy at its minimum, and a low one moves a lot with a small error in the structure. So the cell and the atoms were relaxed again with the settings that give the forces: r²SCAN+rVV10 with a Hubbard U of 3.2 eV on Gd and 3.65 eV on Mn in our DFT code, with projector-augmented waves up to 500 eV and a mesh of 5×3×3 k-points through Γ. All the runs here are without spin–orbit coupling. Our DFT code's steps follow, between which the energy can also shift slightly as the basis follows the cell. The aim was forces under 0.004 eV/Å and stresses under 0.01 GPa.

| Step | Energy above the lowest (meV/atom) | Largest force component (eV/Å) | Pressure (GPa) |
| --- | --- | --- | --- |
| 1 | 0.052 | 0.0338 | -0.194 |
| 2 | 0.014 | 0.0239 | -0.178 |
| 3 | 0.004 | 0.0112 | -0.002 |
| 4 | 0.000 | 0.0028 | -0.005 |

The volume went from 12.240 to 12.217 Å³ per atom. The total energy at rest is -2823.9147 eV per atom, which compares only with runs of the same build and settings and the same U. The space group is Pna2_1 and the point group mm2. The gap on this mesh is 2.45 eV. The primitive cell that it returned, averaged over that symmetry, has these vectors, as rows in Å. They fix the Cartesian axes x, y and z of every tensor below:

```
 5.2887   0.0000   0.0000
 0.0000   7.2642   0.0000
 0.0000   0.0000  10.1758
```

The conventional cell, to whose axes a, b and c the modes' labels refer, is:

```
  0.0000    7.2642    0.0000
  5.2887    0.0000    0.0000
  0.0000    0.0000  -10.1758
```

| Atom | Fractional coordinates in the primitive cell | Moment (μB) |
| --- | --- | --- |
| O1 | 0.92379 0.25933 0.06713 | -0.02 |
| O2 | 0.42379 0.74067 0.56713 | -0.02 |
| O3 | 0.57553 0.75933 0.06713 | 0.02 |
| O4 | 0.07553 0.24067 0.56713 | 0.02 |
| O5 | 0.42400 0.42990 0.00174 | -0.02 |
| O6 | 0.92400 0.57010 0.50174 | -0.02 |
| O7 | 0.07532 0.92990 0.00174 | 0.02 |
| O8 | 0.57532 0.07010 0.50174 | 0.02 |
| O9 | 0.58642 0.36072 0.67103 | -0.03 |
| O10 | 0.41290 0.13928 0.17103 | 0.03 |
| O11 | 0.91290 0.86072 0.67103 | 0.03 |
| O12 | 0.08642 0.63928 0.17103 | -0.03 |
| O13 | 0.61647 0.76290 0.32263 | -0.02 |
| O14 | 0.11647 0.23710 0.82263 | -0.02 |
| O15 | 0.88285 0.26290 0.32263 | 0.02 |
| O16 | 0.38285 0.73710 0.82263 | 0.02 |
| O17 | 0.53795 0.08583 0.89146 | 0.01 |
| O18 | 0.03795 0.91417 0.39146 | 0.01 |
| O19 | 0.96137 0.58583 0.89146 | -0.01 |
| O20 | 0.46137 0.41417 0.39146 | -0.01 |
| Mn1 | 0.74838 0.83271 0.86618 | 4.20 |
| Mn2 | 0.25094 0.66729 0.36618 | -4.20 |
| Mn3 | 0.75094 0.33271 0.86618 | -4.20 |
| Mn4 | 0.24838 0.16729 0.36618 | 4.20 |
| Sb1 | 0.24667 0.68089 0.99882 | 0.00 |
| Sb2 | 0.75265 0.81911 0.49882 | 0.00 |
| Sb3 | 0.25265 0.18089 0.99882 | 0.00 |
| Sb4 | 0.74667 0.31911 0.49882 | 0.00 |
| Gd1 | 0.79211 0.97971 0.18600 | -6.89 |
| Gd2 | 0.20721 0.52029 0.68600 | 6.89 |
| Gd3 | 0.70721 0.47971 0.18600 | 6.89 |
| Gd4 | 0.29211 0.02029 0.68600 | -6.89 |

The spins are collinear and not all parallel, with 0.0 μB in the cell: opposed moments (2 Mn and 2 Gd up, 2 Mn and 2 Gd down); started from the lowest order of the magnetic calculations.

The U is the same as in the magnetic calculations, where it is matched to HSE06 for Gd and calculated by linear response for Mn. A U belongs to its program's projectors, so this one is our DFT code's alone.

The tensors are averaged over the crystal's symmetry without its spins, which this order may break slightly.

### Displaced cells and force constants

Each atom that symmetry doesn't relate to an earlier one was moved by 0.015 Å, in as many directions as its site's symmetry needs, and in both senses unless symmetry turns one into the other. That takes 48 cells, where there would be 192 without symmetry. Our DFT code returned these energies in eV (at zero smearing) and forces along x, y and z in eV/Å, with the shifts in Å:

```
at rest; energy -90365.270810
O1 0.00057 0.00013 -0.00044
O2 0.00057 -0.00013 -0.00044
O3 -0.00057 0.00013 -0.00044
O4 -0.00057 -0.00013 -0.00044
O5 0.00104 -0.00097 0.00030
O6 0.00104 0.00097 0.00030
O7 -0.00104 -0.00097 0.00030
O8 -0.00104 0.00097 0.00030
O9 -0.00191 0.00054 0.00218
O10 0.00191 -0.00054 0.00218
O11 0.00191 0.00054 0.00218
O12 -0.00191 -0.00054 0.00218
O13 -0.00018 0.00063 -0.00117
O14 -0.00018 -0.00063 -0.00117
O15 0.00018 0.00063 -0.00118
O16 0.00018 -0.00063 -0.00118
O17 0.00103 0.00011 -0.00178
O18 0.00103 -0.00011 -0.00178
O19 -0.00102 0.00012 -0.00178
O20 -0.00102 -0.00012 -0.00178
Mn1 0.00098 0.00026 0.00048
Mn2 -0.00098 -0.00026 0.00048
Mn3 -0.00098 0.00026 0.00048
Mn4 0.00098 -0.00026 0.00048
Sb1 0.00064 0.00041 0.00269
Sb2 -0.00064 -0.00041 0.00269
Sb3 -0.00064 0.00041 0.00269
Sb4 0.00064 -0.00041 0.00269
Gd1 -0.00118 -0.00156 -0.00227
Gd2 0.00118 0.00156 -0.00227
Gd3 0.00118 -0.00156 -0.00227
Gd4 -0.00118 0.00156 -0.00227

O1 moved by 0.01500 0.00000 0.00000; energy -90365.268923
O1 -0.25447 0.07657 0.09659
O2 0.00192 -0.00026 -0.00305
O3 0.00241 -0.00084 0.00362
O4 -0.00217 0.00042 -0.00569
O5 0.03143 0.00219 -0.00039
O6 0.00045 0.00100 -0.00119
O7 0.00069 -0.02120 -0.00296
O8 -0.00050 0.00074 -0.00089
O9 -0.00070 0.00053 0.00187
O10 0.04280 -0.00562 0.00823
O11 0.00131 -0.00002 0.00069
O12 -0.00573 0.00078 0.00658
O13 0.00274 -0.00456 -0.00903
O14 0.00281 -0.00176 -0.02270
O15 -0.00442 0.00271 -0.00849
O16 0.00080 -0.00029 -0.00178
O17 0.01678 0.00518 0.00386
O18 -0.00066 -0.00051 -0.00266
O19 -0.00477 -0.00288 -0.00179
O20 0.00115 0.00233 -0.00477
Mn1 0.00344 -0.00059 0.00054
Mn2 -0.00279 -0.00023 0.00056
Mn3 0.00628 0.00009 -0.00225
Mn4 0.00193 -0.00045 -0.00372
Sb1 -0.00330 0.00222 0.00109
Sb2 0.00073 0.00031 0.00823
Sb3 0.14643 -0.04541 -0.05374
Sb4 0.00187 -0.00164 0.00677
Gd1 0.00107 -0.00180 -0.00363
Gd2 -0.00016 -0.00228 0.00159
Gd3 0.01790 -0.01093 -0.01314
Gd4 -0.00525 0.00623 0.00164

O1 moved by -0.01500 0.00000 0.00000; energy -90365.268975
O1 0.24192 -0.07162 -0.09102
O2 -0.00078 0.00001 0.00218
O3 -0.00353 0.00116 -0.00447
O4 0.00101 -0.00066 0.00481
O5 -0.02917 -0.00355 0.00076
O6 0.00163 0.00090 0.00180
O7 -0.00302 0.01913 0.00349
O8 -0.00155 0.00123 0.00151
O9 -0.00310 0.00055 0.00252
O10 -0.03867 0.00410 -0.00329
O11 0.00250 0.00111 0.00366
O12 0.00189 -0.00192 -0.00224
O13 -0.00309 0.00598 0.00666
O14 -0.00353 0.00056 0.02012
O15 0.00492 -0.00149 0.00583
O16 -0.00046 -0.00095 -0.00061
O17 -0.01483 -0.00500 -0.00757
O18 0.00270 0.00028 -0.00087
O19 0.00265 0.00296 -0.00171
O20 -0.00319 -0.00256 0.00127
Mn1 -0.00151 0.00113 0.00043
Mn2 0.00082 -0.00029 0.00039
Mn3 -0.00847 0.00057 0.00281
Mn4 0.00010 -0.00008 0.00457
Sb1 0.00476 -0.00157 0.00433
Sb2 -0.00200 -0.00111 -0.00285
Sb3 -0.13313 0.04072 0.05264
Sb4 -0.00064 0.00085 -0.00139
Gd1 -0.00357 -0.00139 -0.00075
Gd2 0.00255 0.00543 -0.00613
Gd3 -0.01611 0.00872 0.00925
Gd4 0.00291 -0.00316 -0.00616

O1 moved by 0.00000 0.01500 0.00000; energy -90365.269685
O1 0.07493 -0.15002 -0.03799
O2 0.00069 0.00045 -0.00055
O3 0.00043 0.01149 -0.00086
O4 -0.00003 -0.00084 0.00080
O5 0.00041 -0.00003 -0.00505
O6 0.00087 0.00192 0.00036
O7 -0.02039 0.04965 0.01202
O8 -0.00150 -0.00021 0.00058
O9 -0.00230 0.00003 0.00182
O10 -0.00554 -0.00586 -0.00157
O11 0.00216 0.00160 0.00182
O12 0.00483 0.01939 0.00382
O13 0.00527 0.01634 -0.00571
O14 -0.00044 -0.01123 0.00360
O15 0.00166 -0.00956 0.00079
O16 0.00014 0.00385 0.00039
O17 0.00499 -0.00119 0.00496
O18 -0.00010 0.00150 -0.00467
O19 0.00369 0.01868 -0.01291
O20 -0.00251 -0.00269 0.00315
Mn1 -0.00028 -0.00645 -0.00274
Mn2 -0.00163 -0.00300 -0.00249
Mn3 -0.00165 0.01191 0.00400
Mn4 0.00078 0.00275 0.00390
Sb1 -0.00036 -0.03222 0.00808
Sb2 -0.00109 -0.00092 0.00442
Sb3 -0.04237 0.05318 0.01740
Sb4 -0.00173 0.00098 0.00081
Gd1 -0.00625 0.00603 0.00287
Gd2 0.00033 0.00235 -0.00044
Gd3 -0.01225 0.02126 0.00498
Gd4 -0.00077 0.00089 -0.00560

O1 moved by 0.00000 -0.01500 0.00000; energy -90365.269677
O1 -0.07309 0.15106 0.03546
O2 0.00042 -0.00068 -0.00026
O3 -0.00158 -0.01123 -0.00010
O4 -0.00111 0.00058 -0.00159
O5 0.00152 -0.00211 0.00552
O6 0.00122 -0.00004 0.00030
O7 0.01882 -0.05277 -0.01185
O8 -0.00059 0.00219 0.00006
O9 -0.00150 0.00102 0.00265
O10 0.00921 0.00497 0.00580
O11 0.00166 -0.00048 0.00254
O12 -0.00849 -0.02022 0.00066
O13 -0.00571 -0.01514 0.00358
O14 -0.00019 0.01007 -0.00551
O15 -0.00119 0.01074 -0.00337
O16 0.00028 -0.00511 -0.00284
O17 -0.00296 0.00159 -0.00850
O18 0.00219 -0.00170 0.00119
O19 -0.00575 -0.01837 0.00899
O20 0.00043 0.00235 -0.00655
Mn1 0.00228 0.00691 0.00376
Mn2 -0.00032 0.00248 0.00337
Mn3 -0.00048 -0.01125 -0.00321
Mn4 0.00117 -0.00328 -0.00290
Sb1 0.00152 0.03317 -0.00251
Sb2 -0.00019 0.00008 0.00081
Sb3 0.04234 -0.05206 -0.01232
Sb4 0.00293 -0.00173 0.00447
Gd1 0.00338 -0.01105 -0.00626
Gd2 0.00204 0.00094 -0.00415
Gd3 0.01329 -0.02295 -0.00819
Gd4 -0.00156 0.00205 0.00094

O1 moved by 0.00000 0.00000 0.01500; energy -90365.269474
O1 0.09422 -0.03675 -0.17756
O2 -0.00204 0.00001 0.00579
O3 -0.00462 -0.00025 -0.00993
O4 0.00473 -0.00133 0.01270
O5 -0.00284 -0.00755 -0.01119
O6 0.00196 0.00229 0.00587
O7 -0.00594 0.01487 -0.00886
O8 -0.00353 -0.00134 0.00694
O9 -0.00244 0.00051 0.01173
O10 0.00402 -0.00507 -0.00470
O11 0.00363 0.00166 0.00783
O12 0.00357 0.00700 -0.00569
O13 -0.00281 0.00100 0.00906
O14 -0.02498 0.00436 0.03945
O15 -0.00702 0.00374 0.04495
O16 -0.00139 -0.00053 -0.00085
O17 0.00870 0.00903 -0.00117
O18 0.00189 -0.00176 0.00290
O19 -0.00475 -0.01328 -0.00007
O20 -0.00402 0.00051 0.00337
Mn1 -0.00035 -0.00155 0.00104
Mn2 0.00011 -0.00098 -0.00217
Mn3 -0.00533 0.00136 0.01120
Mn4 -0.00224 0.00181 -0.00654
Sb1 0.00703 0.00265 0.01872
Sb2 -0.00089 -0.00006 -0.01010
Sb3 -0.05211 0.01517 0.07215
Sb4 0.00321 -0.00255 -0.01870
Gd1 -0.00110 -0.00074 0.01172
Gd2 0.00333 0.00857 -0.01427
Gd3 -0.00980 0.00647 0.02337
Gd4 0.00183 -0.00726 -0.01697

O1 moved by 0.00000 0.00000 -0.01500; energy -90365.269482
O1 -0.09320 0.03669 0.17757
O2 0.00318 -0.00028 -0.00667
O3 0.00347 0.00051 0.00901
O4 -0.00577 0.00106 -0.01351
O5 0.00490 0.00557 0.01189
O6 0.00013 -0.00030 -0.00527
O7 0.00377 -0.01660 0.00963
O8 0.00141 0.00320 -0.00632
O9 -0.00134 0.00057 -0.00734
O10 -0.00031 0.00400 0.00896
O11 0.00017 -0.00058 -0.00346
O12 -0.00736 -0.00810 0.00995
O13 0.00247 0.00033 -0.01142
O14 0.02530 -0.00571 -0.04305
O15 0.00716 -0.00242 -0.04613
O16 0.00176 -0.00072 -0.00144
O17 -0.00674 -0.00884 -0.00227
O18 0.00018 0.00154 -0.00649
O19 0.00271 0.01365 -0.00345
O20 0.00190 -0.00070 -0.00700
Mn1 0.00229 0.00208 -0.00014
Mn2 -0.00207 0.00043 0.00319
Mn3 0.00258 -0.00036 -0.01218
Mn4 0.00415 -0.00229 0.00758
Sb1 -0.00569 -0.00183 -0.01336
Sb2 -0.00040 -0.00074 0.01552
Sb3 0.05268 -0.01499 -0.06677
Sb4 -0.00191 0.00171 0.02412
Gd1 -0.00154 -0.00313 -0.01590
Gd2 -0.00099 -0.00555 0.00969
Gd3 0.01134 -0.00862 -0.02741
Gd4 -0.00424 0.01047 0.01242

O5 moved by 0.01500 0.00000 0.00000; energy -90365.269570
O1 0.03082 -0.00065 -0.00422
O2 -0.00003 0.00005 0.00049
O3 0.00121 0.01978 0.00442
O4 -0.00003 -0.00059 0.00205
O5 -0.16637 -0.01791 -0.02104
O6 0.00179 0.00162 0.00090
O7 0.00137 -0.00199 -0.00051
O8 -0.00110 -0.00005 0.00104
O9 -0.00258 0.00073 -0.00102
O10 -0.00165 -0.00256 0.00583
O11 0.00224 0.00025 0.00353
O12 0.00980 -0.00735 -0.00737
O13 -0.00014 0.00268 -0.00034
O14 0.00872 0.01173 0.00947
O15 0.00182 -0.00341 0.00097
O16 -0.00149 -0.00085 -0.00307
O17 -0.00122 -0.01340 -0.00716
O18 0.00148 -0.00132 -0.00203
O19 0.02320 -0.00450 0.00602
O20 -0.00290 -0.00021 -0.00030
Mn1 -0.00277 0.00258 0.00238
Mn2 0.00072 -0.00065 0.00258
Mn3 -0.00462 -0.00096 -0.00195
Mn4 0.00106 0.00025 -0.00007
Sb1 0.04562 -0.02835 0.00252
Sb2 -0.00136 -0.00065 0.00094
Sb3 0.04876 0.04118 0.00720
Sb4 -0.00105 0.00028 0.00055
Gd1 -0.00460 -0.00199 -0.00189
Gd2 0.00355 0.00236 -0.00713
Gd3 0.00738 0.00411 0.01103
Gd4 0.00234 -0.00018 -0.00382

O5 moved by -0.01500 0.00000 0.00000; energy -90365.269540
O1 -0.02977 0.00045 0.00353
O2 0.00116 -0.00030 -0.00134
O3 -0.00250 -0.01943 -0.00529
O4 -0.00108 0.00032 -0.00289
O5 0.16817 0.01631 0.02150
O6 0.00029 0.00032 -0.00028
O7 -0.00340 0.00004 0.00109
O8 -0.00098 0.00198 -0.00042
O9 -0.00124 0.00034 0.00538
O10 0.00541 0.00164 -0.00159
O11 0.00157 0.00085 0.00083
O12 -0.01361 0.00644 0.01191
O13 -0.00024 -0.00137 -0.00198
O14 -0.00909 -0.01313 -0.01202
O15 -0.00143 0.00460 -0.00329
O16 0.00192 -0.00052 0.00079
O17 0.00320 0.01360 0.00356
O18 0.00059 0.00111 -0.00153
O19 -0.02549 0.00510 -0.00991
O20 0.00081 -0.00004 -0.00321
Mn1 0.00479 -0.00213 -0.00143
Mn2 -0.00270 0.00011 -0.00161
Mn3 0.00356 0.00112 0.00223
Mn4 0.00086 -0.00073 0.00106
Sb1 -0.04483 0.03129 0.00287
Sb2 0.00008 -0.00018 0.00441
Sb3 -0.05032 -0.04265 -0.00178
Sb4 0.00232 -0.00107 0.00478
Gd1 0.00231 -0.00108 -0.00262
Gd2 -0.00125 0.00074 0.00256
Gd3 -0.00435 -0.00704 -0.01456
Gd4 -0.00473 0.00332 -0.00078

O5 moved by 0.00000 0.01500 0.00000; energy -90365.268285
O1 0.00335 0.00128 -0.00697
O2 0.00052 0.00085 -0.00175
O3 0.01998 0.05205 0.01558
O4 -0.00082 -0.00132 0.00182
O5 -0.01071 -0.33562 -0.00652
O6 0.00039 -0.00035 0.00117
O7 -0.00001 0.02254 0.00022
O8 -0.00205 0.00248 0.00019
O9 -0.00103 -0.00226 0.00529
O10 -0.00132 0.02776 -0.02361
O11 0.00211 0.00363 0.00153
O12 -0.01403 0.00383 0.01279
O13 -0.00003 0.00325 0.00139
O14 0.00857 0.00422 0.01147
O15 0.00160 -0.00295 -0.00021
O16 -0.00249 0.02082 -0.01766
O17 -0.00479 0.03137 0.01256
O18 0.00228 0.00283 -0.00135
O19 -0.00902 -0.00192 -0.01035
O20 -0.00131 -0.00345 -0.00073
Mn1 -0.00032 -0.01466 0.00515
Mn2 -0.00259 -0.00056 -0.00470
Mn3 -0.00040 0.01678 -0.00019
Mn4 -0.00218 0.00085 0.00670
Sb1 -0.02447 0.07387 0.00469
Sb2 -0.00157 -0.00284 0.00132
Sb3 0.02978 0.08782 0.00329
Sb4 0.00051 0.00179 0.00030
Gd1 0.00210 -0.02463 -0.00460
Gd2 0.00318 0.01403 0.00324
Gd3 0.00484 0.03024 -0.00133
Gd4 -0.00005 -0.01171 -0.00876

O5 moved by 0.00000 -0.01500 0.00000; energy -90365.268308
O1 -0.00240 -0.00080 0.00615
O2 0.00061 -0.00112 0.00084
O3 -0.02036 -0.05038 -0.01590
O4 -0.00033 0.00108 -0.00271
O5 0.02354 0.33484 0.00745
O6 0.00169 0.00226 -0.00057
O7 -0.00204 -0.02449 0.00037
O8 -0.00002 -0.00052 0.00042
O9 -0.00278 0.00336 -0.00086
O10 0.00513 -0.02931 0.02877
O11 0.00170 -0.00256 0.00281
O12 0.01003 -0.00501 -0.00819
O13 -0.00032 -0.00206 -0.00373
O14 -0.00916 -0.00537 -0.01408
O15 -0.00126 0.00430 -0.00216
O16 0.00283 -0.02182 0.01489
O17 0.00722 -0.03198 -0.01669
O18 -0.00022 -0.00306 -0.00220
O19 0.00680 0.00192 0.00672
O20 -0.00072 0.00324 -0.00285
Mn1 0.00217 0.01530 -0.00416
Mn2 0.00061 0.00006 0.00569
Mn3 -0.00146 -0.01643 0.00104
Mn4 0.00416 -0.00141 -0.00579
Sb1 0.02056 -0.06376 0.00057
Sb2 0.00029 0.00205 0.00409
Sb3 -0.03686 -0.09769 0.00182
Sb4 0.00079 -0.00263 0.00510
Gd1 -0.00455 0.02148 0.00000
Gd2 -0.00082 -0.01085 -0.00783
Gd3 -0.00256 -0.03339 -0.00334
Gd4 -0.00226 0.01478 0.00431

O5 moved by 0.00000 0.00000 0.01500; energy -90365.269999
O1 0.00005 -0.00516 -0.01205
O2 -0.00093 -0.00016 0.00514
O3 0.00268 0.01209 -0.00973
O4 0.00064 -0.00039 0.00621
O5 -0.02172 -0.00795 -0.10868
O6 0.00163 0.00010 0.00540
O7 -0.00021 -0.00102 -0.00777
O8 -0.00177 0.00107 0.00544
O9 -0.00351 0.00154 0.01366
O10 0.00191 -0.02392 0.01008
O11 0.00320 0.00129 0.00693
O12 -0.00805 0.01396 0.00086
O13 -0.00103 0.00315 0.00448
O14 0.01189 0.01644 0.00749
O15 0.00182 -0.00424 0.00590
O16 0.00244 -0.01649 0.00334
O17 0.00010 0.01332 -0.00598
O18 0.00054 -0.00053 0.00311
O19 0.00280 -0.01005 -0.00655
O20 -0.00109 -0.00141 0.00647
Mn1 0.00308 0.00142 0.00500
Mn2 -0.00154 -0.00117 -0.00664
Mn3 -0.00267 -0.00004 0.01191
Mn4 0.00181 0.00027 -0.00633
Sb1 0.00262 0.00089 0.04643
Sb2 -0.00014 -0.00051 -0.00899
Sb3 -0.00111 -0.00049 0.04503
Sb4 0.00081 -0.00013 -0.01349
Gd1 -0.00410 -0.00155 -0.00028
Gd2 -0.00322 0.00498 -0.01972
Gd3 0.01392 0.00561 0.02576
Gd4 -0.00085 -0.00094 -0.01244

O5 moved by 0.00000 0.00000 -0.01500; energy -90365.269997
O1 0.00119 0.00542 0.01104
O2 0.00206 -0.00009 -0.00600
O3 -0.00378 -0.01177 0.00876
O4 -0.00176 0.00012 -0.00705
O5 0.02084 0.00602 0.10782
O6 0.00045 0.00184 -0.00478
O7 -0.00181 -0.00087 0.00834
O8 -0.00031 0.00084 -0.00483
O9 -0.00026 -0.00050 -0.00937
O10 0.00193 0.02243 -0.00562
O11 0.00061 -0.00021 -0.00254
O12 0.00412 -0.01479 0.00347
O13 0.00067 -0.00184 -0.00681
O14 -0.01258 -0.01795 -0.00997
O15 -0.00144 0.00541 -0.00822
O16 -0.00206 0.01552 -0.00578
O17 0.00199 -0.01315 0.00247
O18 0.00152 0.00031 -0.00666
O19 -0.00491 0.01027 0.00305
O20 -0.00099 0.00115 -0.00999
Mn1 -0.00113 -0.00090 -0.00405
Mn2 -0.00043 0.00062 0.00759
Mn3 0.00135 0.00028 -0.01131
Mn4 0.00014 -0.00075 0.00730
Sb1 -0.00090 -0.00057 -0.04086
Sb2 -0.00115 -0.00032 0.01433
Sb3 0.00030 0.00191 -0.03957
Sb4 0.00044 -0.00065 0.01883
Gd1 0.00175 -0.00162 -0.00417
Gd2 0.00571 -0.00193 0.01530
Gd3 -0.01004 -0.00831 -0.02855
Gd4 -0.00152 0.00406 0.00784

O9 moved by 0.01500 0.00000 0.00000; energy -90365.269699
O1 0.00175 -0.00026 -0.00098
O2 -0.00316 -0.00676 0.00498
O3 -0.00116 -0.00011 -0.00215
O4 0.04030 -0.00769 -0.00284
O5 0.00039 -0.00010 -0.00131
O6 0.01272 0.01308 -0.00596
O7 -0.00070 -0.00117 -0.00097
O8 -0.00462 -0.00210 0.00042
O9 -0.14575 0.04820 0.06344
O10 0.00199 -0.00035 0.00093
O11 0.00572 -0.00224 0.00526
O12 -0.00187 -0.00050 0.00068
O13 -0.00085 0.00053 -0.00129
O14 0.01619 0.00203 -0.00566
O15 -0.00010 0.00038 -0.00410
O16 -0.00093 -0.00611 -0.00626
O17 -0.00062 -0.00085 -0.00288
O18 0.00062 0.00030 -0.00229
O19 0.00454 0.00249 -0.00481
O20 -0.00332 0.00075 0.00446
Mn1 0.00178 0.00116 0.00079
Mn2 -0.00354 -0.00037 0.00036
Mn3 0.00859 -0.00179 0.01087
Mn4 -0.00044 -0.00076 0.00290
Sb1 -0.00068 0.00043 0.00806
Sb2 0.00459 -0.00253 -0.00139
Sb3 0.00002 -0.00018 0.00601
Sb4 0.05290 -0.01151 -0.05118
Gd1 -0.00083 -0.00087 -0.00010
Gd2 0.02261 -0.01593 -0.00724
Gd3 0.00204 -0.00219 -0.00038
Gd4 -0.00819 -0.00496 -0.00736

O9 moved by -0.01500 0.00000 0.00000; energy -90365.269741
O1 -0.00065 0.00054 0.00012
O2 0.00447 0.00655 -0.00595
O3 0.00003 0.00039 0.00132
O4 -0.04116 0.00707 0.00150
O5 0.00173 -0.00185 0.00194
O6 -0.01070 -0.01098 0.00621
O7 -0.00137 -0.00075 0.00161
O8 0.00244 0.00435 0.00039
O9 0.14489 -0.04849 -0.05691
O10 0.00182 -0.00072 0.00345
O11 -0.00199 0.00344 -0.00095
O12 -0.00193 -0.00059 0.00372
O13 0.00046 0.00075 -0.00105
O14 -0.01671 -0.00350 0.00358
O15 0.00041 0.00088 0.00177
O16 0.00140 0.00496 0.00402
O17 0.00276 0.00117 -0.00077
O18 0.00143 -0.00052 -0.00129
O19 -0.00668 -0.00225 0.00144
O20 0.00133 -0.00101 -0.00786
Mn1 0.00021 -0.00067 0.00015
Mn2 0.00151 -0.00012 0.00063
Mn3 -0.01047 0.00227 -0.00924
Mn4 0.00231 0.00023 -0.00191
Sb1 0.00193 0.00036 -0.00282
Sb2 -0.00572 0.00157 0.00688
Sb3 -0.00137 0.00103 -0.00072
Sb4 -0.05088 0.01017 0.05345
Gd1 -0.00151 -0.00226 -0.00448
Gd2 -0.02384 0.02092 0.00307
Gd3 0.00038 -0.00091 -0.00423
Gd4 0.00548 0.00796 0.00289

O9 moved by 0.00000 0.01500 0.00000; energy -90365.270166
O1 0.00055 -0.00036 -0.00047
O2 -0.00084 0.01981 -0.00808
O3 0.00000 0.00116 0.00070
O4 -0.00543 -0.00547 0.00409
O5 0.00124 -0.00378 0.00133
O6 0.00798 0.00535 -0.01414
O7 -0.00074 0.00214 0.00106
O8 -0.00317 0.02929 0.02318
O9 0.04717 -0.08643 -0.02562
O10 0.00209 -0.00109 0.00204
O11 0.00472 0.00895 0.00237
O12 -0.00195 -0.00037 0.00312
O13 -0.00026 0.00450 -0.00129
O14 0.00014 -0.00520 -0.00405
O15 0.00029 -0.00120 0.00103
O16 -0.00109 0.00805 0.00326
O17 0.00364 0.00456 -0.01166
O18 -0.00027 0.00373 -0.00154
O19 0.00022 0.00196 0.00522
O20 -0.00085 -0.00585 -0.00492
Mn1 0.00103 -0.00596 -0.00059
Mn2 -0.00232 -0.00183 0.00369
Mn3 -0.00265 0.00951 -0.00219
Mn4 -0.00077 0.00129 -0.00366
Sb1 -0.00136 -0.00119 -0.00341
Sb2 0.00211 -0.02549 0.00819
Sb3 -0.00377 0.00282 0.00592
Sb4 -0.01043 0.03948 0.02145
Gd1 -0.00036 -0.00344 -0.00379
Gd2 -0.02004 0.02482 -0.00117
Gd3 0.00130 0.00012 -0.00280
Gd4 -0.01618 -0.01984 0.00271

O9 moved by 0.00000 -0.01500 0.00000; energy -90365.270153
O1 0.00057 0.00064 -0.00041
O2 0.00186 -0.01980 0.00702
O3 -0.00113 -0.00091 -0.00155
O4 0.00429 0.00536 -0.00498
O5 0.00085 0.00183 -0.00071
O6 -0.00581 -0.00349 0.01461
O7 -0.00134 -0.00405 -0.00044
O8 0.00103 -0.02778 -0.02317
O9 -0.04947 0.08698 0.03014
O10 0.00172 0.00002 0.00234
O11 -0.00096 -0.00791 0.00195
O12 -0.00186 -0.00072 0.00125
O13 -0.00010 -0.00329 -0.00110
O14 -0.00055 0.00399 0.00169
O15 0.00005 0.00249 -0.00332
O16 0.00142 -0.00926 -0.00553
O17 -0.00160 -0.00430 0.00824
O18 0.00234 -0.00395 -0.00204
O19 -0.00228 -0.00176 -0.00873
O20 -0.00120 0.00559 0.00149
Mn1 0.00092 0.00648 0.00149
Mn2 0.00035 0.00136 -0.00269
Mn3 0.00058 -0.00888 0.00295
Mn4 0.00273 -0.00187 0.00461
Sb1 0.00265 0.00202 0.00873
Sb2 -0.00349 0.02473 -0.00268
Sb3 0.00252 -0.00203 -0.00054
Sb4 0.01150 -0.03988 -0.01563
Gd1 -0.00201 0.00030 -0.00074
Gd2 0.02142 -0.02132 -0.00319
Gd3 0.00109 -0.00320 -0.00178
Gd4 0.01391 0.02264 -0.00726

O9 moved by 0.00000 0.00000 0.01500; energy -90365.268801
O1 0.00024 -0.00028 0.00906
O2 0.00496 -0.00175 -0.00818
O3 0.00091 -0.00023 0.00520
O4 -0.00620 0.00353 -0.00712
O5 -0.00219 0.00211 0.01186
O6 -0.00847 -0.00938 -0.00098
O7 -0.00239 -0.00160 0.00503
O8 -0.00477 0.02684 0.00814
O9 0.05356 -0.02549 -0.26835
O10 0.00317 -0.00041 0.01268
O11 -0.00117 0.00074 -0.00720
O12 -0.00343 -0.00146 0.01147
O13 -0.00162 -0.00003 0.00446
O14 0.00053 -0.00814 0.00080
O15 -0.00197 0.00241 0.00897
O16 -0.00178 0.00479 -0.00345
O17 -0.00498 -0.01476 0.01047
O18 0.00125 -0.00042 0.00028
O19 0.00696 0.00837 0.00365
O20 0.00210 -0.00410 0.02581
Mn1 -0.00107 0.00034 0.00238
Mn2 -0.00332 0.00572 -0.00418
Mn3 0.00774 -0.00079 0.02677
Mn4 -0.00253 -0.00544 -0.00686
Sb1 0.00035 -0.00368 -0.00929
Sb2 0.00386 -0.00367 0.01045
Sb3 0.00308 0.00342 -0.01572
Sb4 -0.05005 0.02115 0.15292
Gd1 -0.00114 -0.00060 -0.01557
Gd2 0.00201 -0.00233 0.03332
Gd3 0.00486 -0.00098 -0.02116
Gd4 0.00152 0.00612 0.02437

O9 moved by 0.00000 0.00000 -0.01500; energy -90365.268683
O1 0.00089 0.00055 -0.01001
O2 -0.00386 0.00140 0.00746
O3 -0.00205 0.00050 -0.00610
O4 0.00532 -0.00384 0.00654
O5 0.00421 -0.00404 -0.01117
O6 0.01081 0.01160 0.00162
O7 0.00031 -0.00032 -0.00445
O8 0.00265 -0.02554 -0.00756
O9 -0.06693 0.03033 0.28324
O10 0.00065 -0.00070 -0.00834
O11 0.00504 0.00033 0.01162
O12 -0.00039 0.00041 -0.00714
O13 0.00127 0.00132 -0.00680
O14 -0.00094 0.00684 -0.00324
O15 0.00232 -0.00117 -0.01122
O16 0.00211 -0.00603 0.00099
O17 0.00704 0.01482 -0.01398
O18 0.00083 0.00020 -0.00382
O19 -0.00899 -0.00814 -0.00731
O20 -0.00455 0.00407 -0.03026
Mn1 0.00303 0.00019 -0.00136
Mn2 0.00138 -0.00635 0.00512
Mn3 -0.00800 0.00090 -0.02213
Mn4 0.00454 0.00502 0.00778
Sb1 0.00098 0.00446 0.01479
Sb2 -0.00513 0.00287 -0.00522
Sb3 -0.00432 -0.00255 0.02119
Sb4 0.05889 -0.02465 -0.16136
Gd1 -0.00123 -0.00251 0.01106
Gd2 0.00071 0.00542 -0.03778
Gd3 -0.00257 -0.00216 0.01671
Gd4 -0.00401 -0.00322 -0.02888

O13 moved by 0.01500 0.00000 0.00000; energy -90365.269344
O1 0.00347 0.00560 -0.00306
O2 0.00385 0.00000 -0.02553
O3 -0.00518 -0.00129 0.00666
O4 0.00007 -0.00018 0.00115
O5 0.00110 -0.00083 -0.00056
O6 0.00994 -0.00798 0.01265
O7 0.00058 -0.00237 -0.00133
O8 -0.00274 -0.00176 -0.00198
O9 -0.00257 0.00044 0.00073
O10 0.00076 -0.00178 0.00411
O11 0.00164 0.00042 0.00431
O12 0.01453 -0.00093 0.00276
O13 -0.19459 -0.07697 -0.03022
O14 0.00011 -0.00069 -0.00238
O15 -0.00183 0.00309 0.00075
O16 0.00102 -0.00033 -0.00290
O17 0.00091 -0.00015 -0.00231
O18 0.05707 0.02181 0.01008
O19 -0.00098 0.00060 -0.00178
O20 -0.00636 0.01536 -0.00677
Mn1 0.00175 0.00098 0.00060
Mn2 0.04263 0.02097 -0.00957
Mn3 -0.00066 -0.00010 0.00156
Mn4 -0.00490 -0.00402 0.00135
Sb1 -0.00081 -0.00068 0.00198
Sb2 0.05188 0.01310 0.05557
Sb3 -0.00291 0.00099 0.00377
Sb4 0.00997 0.00238 0.00385
Gd1 0.01956 0.01606 -0.01595
Gd2 -0.00319 -0.00223 -0.00114
Gd3 0.00970 -0.00401 -0.00427
Gd4 -0.00382 0.00451 -0.00213

O13 moved by -0.01500 0.00000 0.00000; energy -90365.269329
O1 -0.00236 -0.00536 0.00222
O2 -0.00249 -0.00025 0.02474
O3 0.00417 0.00156 -0.00752
O4 -0.00120 -0.00005 -0.00200
O5 0.00100 -0.00113 0.00114
O6 -0.00787 0.00975 -0.01182
O7 -0.00267 0.00049 0.00194
O8 0.00067 0.00356 0.00251
O9 -0.00126 0.00061 0.00362
O10 0.00308 0.00073 0.00022
O11 0.00215 0.00066 0.00002
O12 -0.01836 -0.00025 0.00129
O13 0.19839 0.07892 0.02458
O14 -0.00047 -0.00057 0.00001
O15 0.00218 -0.00184 -0.00312
O16 -0.00065 -0.00093 0.00052
O17 0.00114 0.00038 -0.00126
O18 -0.05399 -0.02106 -0.01309
O19 -0.00108 -0.00038 -0.00182
O20 0.00446 -0.01558 0.00326
Mn1 0.00021 -0.00045 0.00038
Mn2 -0.04990 -0.02369 0.01185
Mn3 -0.00130 0.00063 -0.00060
Mn4 0.00681 0.00342 -0.00040
Sb1 0.00205 0.00146 0.00355
Sb2 -0.05328 -0.01348 -0.04828
Sb3 0.00167 -0.00017 0.00164
Sb4 -0.00861 -0.00315 0.00153
Gd1 -0.02207 -0.01864 0.01093
Gd2 0.00552 0.00529 -0.00338
Gd3 -0.00735 0.00090 -0.00029
Gd4 0.00141 -0.00137 -0.00239

O13 moved by 0.00000 0.01500 0.00000; energy -90365.269774
O1 -0.00464 0.01586 -0.00015
O2 0.00185 -0.01074 -0.00572
O3 -0.00269 -0.01001 0.00264
O4 -0.00024 0.00436 -0.00052
O5 0.00303 0.00170 0.00276
O6 -0.01132 0.00586 -0.01685
O7 0.00302 -0.00464 -0.00459
O8 -0.00123 0.02238 0.01653
O9 -0.00201 0.00446 0.00151
O10 -0.00368 0.00814 -0.00326
O11 0.00214 -0.00132 0.00391
O12 -0.00466 -0.00510 0.00973
O13 -0.07873 -0.13866 -0.00055
O14 -0.00012 0.00051 -0.00102
O15 -0.00226 0.01123 -0.00074
O16 0.00049 -0.00200 -0.00161
O17 0.00137 0.00047 -0.00275
O18 0.02767 0.00095 0.00769
O19 -0.00048 -0.00016 -0.00081
O20 0.00551 0.03455 -0.01433
Mn1 0.00159 0.00163 0.00045
Mn2 0.01584 0.01881 -0.00222
Mn3 -0.00072 -0.00090 0.00055
Mn4 0.00216 -0.01362 -0.00027
Sb1 0.00099 0.00587 -0.00279
Sb2 0.01339 0.04627 0.02968
Sb3 0.00034 -0.00428 0.00776
Sb4 0.00266 -0.02400 0.01117
Gd1 0.01879 0.03361 -0.02076
Gd2 0.00266 0.00160 0.00175
Gd3 0.00882 -0.00493 -0.01129
Gd4 0.00045 0.00213 -0.00592

O13 moved by 0.00000 -0.01500 0.00000; energy -90365.269753
O1 0.00589 -0.01563 -0.00082
O2 -0.00047 0.01057 0.00435
O3 0.00151 0.01028 -0.00352
O4 -0.00090 -0.00459 -0.00033
O5 -0.00102 -0.00361 -0.00224
O6 0.01354 -0.00373 0.01754
O7 -0.00499 0.00261 0.00506
O8 -0.00090 -0.02027 -0.01549
O9 -0.00180 -0.00333 0.00286
O10 0.00739 -0.00917 0.00756
O11 0.00163 0.00237 0.00033
O12 0.00086 0.00410 -0.00525
O13 0.07710 0.14035 0.00064
O14 -0.00023 -0.00176 -0.00143
O15 0.00268 -0.00999 -0.00149
O16 -0.00011 0.00073 -0.00088
O17 0.00069 -0.00025 -0.00087
O18 -0.02545 -0.00158 -0.01107
O19 -0.00156 0.00039 -0.00279
O20 -0.00792 -0.03550 0.01113
Mn1 0.00037 -0.00107 0.00060
Mn2 -0.01820 -0.01925 0.00317
Mn3 -0.00124 0.00141 0.00048
Mn4 -0.00011 0.01318 0.00115
Sb1 0.00032 -0.00503 0.00823
Sb2 -0.01454 -0.04739 -0.02416
Sb3 -0.00163 0.00509 -0.00223
Sb4 -0.00154 0.02307 -0.00595
Gd1 -0.01992 -0.03509 0.01420
Gd2 -0.00032 0.00136 -0.00612
Gd3 -0.00632 0.00061 0.00582
Gd4 -0.00282 0.00113 0.00151

O13 moved by 0.00000 0.00000 0.01500; energy -90365.268488
O1 -0.00727 -0.00449 0.00978
O2 -0.02130 -0.00478 0.04144
O3 0.00652 0.00218 0.04450
O4 0.00003 -0.00176 -0.00016
O5 0.00187 0.00159 0.00597
O6 0.01195 -0.01201 0.00904
O7 -0.00319 0.00002 0.00738
O8 0.00085 0.01747 0.00487
O9 -0.00202 0.00044 0.00780
O10 0.00704 -0.00494 -0.00001
O11 0.00481 0.00272 0.01222
O12 -0.00650 0.00231 0.00427
O13 -0.03137 -0.00241 -0.31054
O14 -0.00138 -0.00084 0.00865
O15 -0.00176 0.00100 -0.01379
O16 0.00189 -0.00027 0.01453
O17 0.00163 -0.00007 0.00453
O18 0.01434 0.00998 -0.01511
O19 -0.00226 0.00100 0.00557
O20 -0.00267 -0.00635 -0.01187
Mn1 0.00263 0.00104 -0.01105
Mn2 -0.01530 -0.00261 0.02331
Mn3 -0.00161 0.00029 -0.00773
Mn4 0.00121 -0.00371 0.01039
Sb1 -0.00792 -0.00342 -0.01571
Sb2 0.04609 0.02794 0.16435
Sb3 0.00334 0.00026 -0.00940
Sb4 -0.00006 0.00221 0.01143
Gd1 -0.01146 -0.01354 0.03069
Gd2 0.00394 0.00974 -0.01931
Gd3 0.00647 -0.01266 0.01157
Gd4 0.00143 -0.00632 -0.01760

O13 moved by 0.00000 0.00000 -0.01500; energy -90365.268586
O1 0.00842 0.00481 -0.01071
O2 0.02153 0.00434 -0.04106
O3 -0.00780 -0.00198 -0.04659
O4 -0.00114 0.00147 -0.00076
O5 0.00023 -0.00354 -0.00533
O6 -0.00953 0.01355 -0.00841
O7 0.00108 -0.00193 -0.00674
O8 -0.00301 -0.01509 -0.00425
O9 -0.00177 0.00063 -0.00346
O10 -0.00324 0.00385 0.00444
O11 -0.00106 -0.00163 -0.00797
O12 0.00274 -0.00342 0.00023
O13 0.02364 -0.00110 0.29565
O14 0.00101 -0.00043 -0.01098
O15 0.00211 0.00026 0.01144
O16 -0.00153 -0.00099 -0.01689
O17 0.00043 0.00030 -0.00806
O18 -0.01209 -0.01025 0.01114
O19 0.00021 -0.00077 -0.00909
O20 0.00057 0.00641 0.00808
Mn1 -0.00070 -0.00052 0.01199
Mn2 0.01348 0.00209 -0.02242
Mn3 -0.00034 0.00024 0.00867
Mn4 0.00071 0.00325 -0.00942
Sb1 0.00925 0.00426 0.02098
Sb2 -0.04085 -0.02498 -0.14449
Sb3 -0.00464 0.00055 0.01474
Sb4 0.00142 -0.00305 -0.00585
Gd1 0.01015 0.01206 -0.03610
Gd2 -0.00155 -0.00650 0.01474
Gd3 -0.00395 0.00880 -0.01661
Gd4 -0.00376 0.00933 0.01304

O17 moved by 0.01500 0.00000 0.00000; energy -90365.269208
O1 0.01644 0.00417 0.00735
O2 -0.00111 0.00102 0.00041
O3 -0.00429 -0.00456 0.00326
O4 0.00161 -0.00161 0.00251
O5 -0.00107 -0.00701 -0.00067
O6 0.00148 -0.00030 -0.00019
O7 0.02317 0.00673 -0.00339
O8 -0.00289 0.00069 0.00035
O9 -0.00363 0.00312 -0.00377
O10 -0.00036 -0.00037 -0.00117
O11 0.00755 -0.00073 -0.00585
O12 -0.00230 0.00074 0.00240
O13 -0.00030 0.00097 -0.00057
O14 0.05480 -0.02672 0.01168
O15 0.00023 0.00009 0.00006
O16 -0.00515 0.00616 0.00045
O17 -0.21336 0.04488 0.05560
O18 0.00201 0.00071 -0.00261
O19 0.00284 -0.00167 -0.00109
O20 -0.00191 -0.00078 -0.00294
Mn1 0.01089 -0.00946 -0.00440
Mn2 -0.00116 -0.00029 0.00034
Mn3 0.00881 0.02006 -0.00149
Mn4 0.00026 0.00006 0.00134
Sb1 0.00095 -0.00300 0.00267
Sb2 0.00186 -0.00047 0.00619
Sb3 0.09273 -0.03556 -0.04815
Sb4 -0.00192 0.00111 0.00456
Gd1 -0.00261 0.00036 -0.01019
Gd2 0.00298 0.00721 -0.00431
Gd3 0.00326 -0.00205 -0.00457
Gd4 0.01021 -0.00350 -0.00379

O17 moved by -0.01500 0.00000 0.00000; energy -90365.269139
O1 -0.01517 -0.00378 -0.00808
O2 0.00225 -0.00127 -0.00130
O3 0.00313 0.00488 -0.00420
O4 -0.00273 0.00133 -0.00341
O5 0.00335 0.00500 0.00121
O6 0.00059 0.00220 0.00079
O7 -0.02552 -0.00909 0.00432
O8 0.00081 0.00127 0.00025
O9 -0.00025 -0.00210 0.00825
O10 0.00429 -0.00072 0.00548
O11 -0.00368 0.00178 0.01010
O12 -0.00150 -0.00186 0.00198
O13 -0.00007 0.00029 -0.00178
O14 -0.05627 0.02641 -0.01477
O15 0.00013 0.00117 -0.00241
O16 0.00567 -0.00727 -0.00280
O17 0.22299 -0.04966 -0.06426
O18 0.00007 -0.00092 -0.00096
O19 -0.00490 0.00189 -0.00247
O20 -0.00014 0.00054 -0.00061
Mn1 -0.00841 0.00899 0.00520
Mn2 -0.00082 -0.00023 0.00063
Mn3 -0.01010 -0.01818 0.00220
Mn4 0.00168 -0.00057 -0.00035
Sb1 0.00013 0.00399 0.00276
Sb2 -0.00312 -0.00034 -0.00077
Sb3 -0.10142 0.04037 0.05991
Sb4 0.00324 -0.00196 0.00081
Gd1 0.00036 -0.00349 0.00560
Gd2 -0.00070 -0.00415 -0.00020
Gd3 -0.00084 -0.00107 0.00005
Gd4 -0.01305 0.00656 -0.00117

O17 moved by 0.00000 0.01500 0.00000; energy -90365.269304
O1 0.00571 -0.00130 0.00851
O2 0.00095 0.00148 0.00121
O3 0.00238 0.01860 -0.01378
O4 0.00189 -0.00266 -0.00103
O5 -0.01261 0.03112 0.01376
O6 0.00225 0.00391 0.00072
O7 0.00375 -0.00284 -0.00984
O8 -0.00113 -0.00238 0.00158
O9 -0.00290 0.00496 -0.01267
O10 0.00282 -0.00630 0.00623
O11 -0.00043 0.00241 0.01040
O12 -0.00234 0.00332 0.00251
O13 -0.00045 0.00100 -0.00136
O14 -0.02169 0.00050 -0.01136
O15 -0.00030 0.00034 -0.00029
O16 0.01552 0.03403 0.00507
O17 0.04688 -0.20091 -0.02982
O18 0.00022 -0.00070 0.00013
O19 0.00071 0.01006 -0.00242
O20 -0.00169 0.00068 -0.00310
Mn1 -0.01188 0.02548 0.00480
Mn2 -0.00106 -0.00154 -0.00011
Mn3 0.02340 0.04300 -0.00559
Mn4 0.00161 0.00081 -0.00134
Sb1 -0.00241 -0.02733 0.01362
Sb2 -0.00231 -0.00153 -0.00308
Sb3 -0.03948 0.05659 0.02897
Sb4 -0.00277 0.00163 0.00674
Gd1 -0.00036 0.00547 0.00436
Gd2 0.00045 -0.01173 -0.00232
Gd3 0.00030 -0.00818 -0.00591
Gd4 -0.00502 0.02204 -0.00459

O17 moved by 0.00000 -0.01500 0.00000; energy -90365.269300
O1 -0.00448 0.00149 -0.00937
O2 0.00017 -0.00171 -0.00208
O3 -0.00345 -0.01844 0.01315
O4 -0.00300 0.00238 0.00017
O5 0.01440 -0.03223 -0.01271
O6 -0.00017 -0.00198 -0.00012
O7 -0.00584 0.00101 0.01047
O8 -0.00096 0.00431 -0.00097
O9 -0.00088 -0.00390 0.01691
O10 0.00105 0.00514 -0.00193
O11 0.00431 -0.00131 -0.00611
O12 -0.00152 -0.00436 0.00189
O13 0.00009 0.00028 -0.00098
O14 0.02117 -0.00203 0.00887
O15 0.00067 0.00089 -0.00206
O16 -0.01544 -0.03601 -0.00770
O17 -0.04754 0.20119 0.02628
O18 0.00184 0.00050 -0.00370
O19 -0.00285 -0.00983 -0.00119
O20 -0.00038 -0.00093 -0.00047
Mn1 0.01583 -0.02774 -0.00438
Mn2 -0.00091 0.00100 0.00106
Mn3 -0.02294 -0.03919 0.00607
Mn4 0.00033 -0.00130 0.00234
Sb1 0.00386 0.02795 -0.00826
Sb2 0.00104 0.00069 0.00847
Sb3 0.03698 -0.05573 -0.02257
Sb4 0.00403 -0.00241 -0.00135
Gd1 -0.00196 -0.00867 -0.00882
Gd2 0.00194 0.01492 -0.00216
Gd3 0.00203 0.00513 0.00131
Gd4 0.00261 -0.01905 -0.00007

O17 moved by 0.00000 0.00000 0.01500; energy -90365.269833
O1 0.00635 0.00690 0.00005
O2 -0.00033 0.00277 0.00425
O3 -0.00052 -0.01089 0.00124
O4 0.00243 -0.00492 0.00475
O5 -0.00430 0.01370 -0.00400
O6 0.00080 0.00053 0.00519
O7 -0.00908 -0.00954 -0.00457
O8 -0.00248 -0.00008 0.00851
O9 -0.00295 -0.00930 0.01440
O10 -0.00437 0.00273 0.03058
O11 0.00499 0.00744 0.00766
O12 -0.00240 -0.00079 0.00420
O13 -0.00071 -0.00032 0.00510
O14 0.01148 -0.01004 -0.01419
O15 0.00016 0.00163 0.00613
O16 0.00522 0.01213 -0.01106
O17 0.06365 -0.02881 -0.12864
O18 0.00020 -0.00204 0.00587
O19 -0.00175 -0.00053 -0.00821
O20 0.00014 0.00120 0.00560
Mn1 0.00044 -0.00014 0.01534
Mn2 -0.00087 -0.00031 -0.00493
Mn3 -0.00457 -0.00271 0.01553
Mn4 0.00360 -0.00076 -0.01185
Sb1 0.00598 0.00290 0.01808
Sb2 -0.00077 -0.00183 -0.01293
Sb3 -0.05102 0.02497 0.08508
Sb4 0.00138 0.00023 -0.01381
Gd1 -0.01138 0.00677 -0.01971
Gd2 -0.00105 0.00224 -0.00048
Gd3 -0.00099 -0.00494 -0.00869
Gd4 -0.00730 0.00181 0.00550

O17 moved by 0.00000 0.00000 -0.01500; energy -90365.269891
O1 -0.00507 -0.00657 -0.00105
O2 0.00146 -0.00310 -0.00513
O3 -0.00060 0.01101 -0.00215
O4 -0.00361 0.00478 -0.00561
O5 0.00643 -0.01555 0.00446
O6 0.00130 0.00138 -0.00459
O7 0.00685 0.00752 0.00503
O8 0.00043 0.00204 -0.00795
O9 -0.00083 0.01060 -0.01005
O10 0.00795 -0.00368 -0.02549
O11 -0.00125 -0.00652 -0.00329
O12 -0.00140 -0.00029 0.00009
O13 0.00035 0.00156 -0.00749
O14 -0.01168 0.00872 0.01207
O15 0.00020 -0.00035 -0.00852
O16 -0.00481 -0.01333 0.00889
O17 -0.05611 0.02732 0.12413
O18 0.00185 0.00180 -0.00945
O19 -0.00037 0.00071 0.00464
O20 -0.00219 -0.00142 -0.00916
Mn1 0.00143 0.00083 -0.01448
Mn2 -0.00109 -0.00020 0.00595
Mn3 0.00244 0.00301 -0.01446
Mn4 -0.00161 0.00023 0.01279
Sb1 -0.00469 -0.00209 -0.01261
Sb2 -0.00049 0.00107 0.01841
Sb3 0.04549 -0.02220 -0.07755
Sb4 -0.00010 -0.00110 0.01920
Gd1 0.00886 -0.00978 0.01519
Gd2 0.00344 0.00096 -0.00425
Gd3 0.00333 0.00179 0.00427
Gd4 0.00410 0.00084 -0.01182

Mn1 moved by 0.01500 0.00000 0.00000; energy -90365.269463
O1 0.00305 -0.00117 -0.00176
O2 0.00146 0.00006 -0.00360
O3 0.00671 0.00066 0.00363
O4 -0.00235 -0.00078 -0.00152
O5 -0.00273 -0.00218 0.00239
O6 0.00115 0.00411 0.00113
O7 -0.00464 -0.00130 0.00266
O8 0.00066 -0.00062 0.00085
O9 -0.00113 0.00060 0.00013
O10 -0.00062 -0.00188 0.00453
O11 0.01150 0.00219 -0.00596
O12 -0.00329 0.00122 -0.00137
O13 0.00059 0.00124 0.00049
O14 -0.00605 -0.00179 -0.00093
O15 0.00050 0.00037 -0.00055
O16 0.04373 0.01539 0.01254
O17 0.01041 -0.01320 -0.00216
O18 0.00033 -0.00075 0.00080
O19 0.00871 -0.02375 0.00186
O20 -0.00119 -0.00019 -0.00189
Mn1 -0.17985 0.02704 -0.00700
Mn2 0.00038 -0.00040 0.00080
Mn3 -0.00939 -0.00378 0.00027
Mn4 0.00124 0.00027 0.00022
Sb1 0.07872 -0.00218 -0.00436
Sb2 -0.00860 -0.00305 -0.00447
Sb3 0.02315 0.00826 -0.00223
Sb4 -0.00001 -0.00023 0.00364
Gd1 -0.01106 -0.00429 -0.00211
Gd2 0.01520 0.00381 -0.00093
Gd3 -0.00326 0.00164 -0.00368
Gd4 0.02667 -0.00531 0.00856

Mn1 moved by -0.01500 0.00000 0.00000; energy -90365.269410
O1 -0.00189 0.00140 0.00088
O2 -0.00037 -0.00033 0.00279
O3 -0.00804 -0.00050 -0.00432
O4 0.00125 0.00053 0.00067
O5 0.00483 0.00031 -0.00182
O6 0.00094 -0.00222 -0.00053
O7 0.00354 -0.00026 -0.00137
O8 -0.00276 0.00258 -0.00026
O9 -0.00270 0.00049 0.00424
O10 0.00443 0.00079 -0.00017
O11 -0.00756 -0.00104 0.00973
O12 -0.00054 -0.00228 0.00571
O13 -0.00095 0.00002 -0.00284
O14 0.00566 0.00049 -0.00144
O15 -0.00014 0.00088 -0.00181
O16 -0.04880 -0.01871 -0.01629
O17 -0.00889 0.01448 -0.00117
O18 0.00174 0.00054 -0.00441
O19 -0.01020 0.02256 -0.00516
O20 -0.00086 -0.00004 -0.00167
Mn1 0.18649 -0.02390 0.00800
Mn2 -0.00236 -0.00012 0.00019
Mn3 0.00744 0.00429 0.00068
Mn4 0.00071 -0.00079 0.00075
Sb1 -0.07757 0.00209 0.01084
Sb2 0.00741 0.00227 0.01003
Sb3 -0.02433 -0.00721 0.00765
Sb4 0.00128 -0.00059 0.00176
Gd1 0.00865 0.00114 -0.00251
Gd2 -0.01293 -0.00083 -0.00375
Gd3 0.00562 -0.00474 -0.00087
Gd4 -0.02912 0.00873 -0.01355

Mn1 moved by 0.00000 0.01500 0.00000; energy -90365.269862
O1 -0.00031 -0.00655 -0.00229
O2 0.00073 0.00287 -0.00250
O3 -0.00034 0.01171 0.00049
O4 -0.00054 -0.00286 0.00027
O5 0.00343 -0.01598 0.00144
O6 0.00055 0.00206 -0.00021
O7 0.00006 0.01567 0.00016
O8 -0.00143 0.00069 0.00119
O9 -0.00098 -0.00568 0.00231
O10 0.00179 -0.00213 -0.00389
O11 0.00391 0.00972 0.00141
O12 -0.00143 0.00101 0.00739
O13 0.00054 0.00198 -0.00040
O14 0.00350 -0.01404 0.00231
O15 0.00054 -0.00053 -0.00116
O16 0.02225 0.01848 0.00114
O17 -0.00921 0.02814 -0.00201
O18 0.00072 0.00095 -0.00131
O19 -0.01893 0.03949 -0.00437
O20 -0.00105 -0.00139 -0.00172
Mn1 0.02649 -0.12665 0.00856
Mn2 -0.00112 -0.00067 -0.00057
Mn3 0.00307 0.03130 0.00106
Mn4 0.00044 0.00027 0.00166
Sb1 -0.00704 -0.01552 -0.02704
Sb2 -0.00363 -0.00435 0.00166
Sb3 -0.01320 0.02226 0.02034
Sb4 -0.00037 0.00242 0.00343
Gd1 -0.00142 -0.00829 0.00876
Gd2 -0.00168 0.01426 0.01162
Gd3 0.00220 0.00578 -0.00867
Gd4 -0.00753 -0.00443 -0.01909

Mn1 moved by 0.00000 -0.01500 0.00000; energy -90365.269852
O1 0.00141 0.00681 0.00134
O2 0.00037 -0.00316 0.00160
O3 -0.00082 -0.01144 -0.00125
O4 -0.00060 0.00262 -0.00113
O5 -0.00129 0.01398 -0.00088
O6 0.00153 -0.00020 0.00081
O7 -0.00202 -0.01754 0.00048
O8 -0.00067 0.00131 -0.00060
O9 -0.00281 0.00675 0.00216
O10 0.00204 0.00107 0.00818
O11 -0.00015 -0.00867 0.00309
O12 -0.00242 -0.00214 -0.00307
O13 -0.00089 -0.00072 -0.00195
O14 -0.00394 0.01275 -0.00464
O15 -0.00018 0.00179 -0.00121
O16 -0.02235 -0.01958 -0.00356
O17 0.00928 -0.02508 -0.00105
O18 0.00135 -0.00116 -0.00230
O19 0.01936 -0.04270 0.00137
O20 -0.00100 0.00115 -0.00183
Mn1 -0.02462 0.12748 -0.00897
Mn2 -0.00085 0.00016 0.00156
Mn3 -0.00500 -0.03072 -0.00011
Mn4 0.00150 -0.00079 -0.00067
Sb1 0.00849 0.01677 0.03241
Sb2 0.00241 0.00356 0.00393
Sb3 0.01182 -0.02145 -0.01476
Sb4 0.00168 -0.00324 0.00189
Gd1 -0.00094 0.00500 -0.01328
Gd2 0.00408 -0.01099 -0.01624
Gd3 0.00013 -0.00883 0.00423
Gd4 0.00508 0.00722 0.01444

Mn1 moved by 0.00000 0.00000 0.01500; energy -90365.269948
O1 0.00062 -0.00313 0.00019
O2 -0.00353 -0.00351 -0.00748
O3 0.00156 0.00350 0.01219
O4 -0.00066 0.00279 -0.00313
O5 0.00296 0.00371 0.00488
O6 0.00047 -0.00526 -0.00651
O7 0.00135 -0.00145 0.01214
O8 -0.00312 0.00614 -0.00680
O9 -0.00158 -0.00050 0.00401
O10 0.00207 -0.00375 -0.00243
O11 -0.00734 -0.00186 0.02483
O12 0.00048 0.00361 -0.00512
O13 -0.00007 0.00056 -0.01269
O14 0.00069 0.00009 0.00870
O15 -0.00090 0.00066 -0.00938
O16 0.01100 0.00209 0.02181
O17 -0.00376 0.00462 0.01311
O18 0.00188 0.00173 -0.01411
O19 0.00072 -0.00558 0.01315
O20 -0.00088 0.00048 -0.00722
Mn1 -0.00728 0.00880 -0.11515
Mn2 -0.00130 0.00080 0.01026
Mn3 -0.00077 0.00084 -0.00805
Mn4 0.00072 -0.00141 0.00721
Sb1 -0.00841 -0.02683 -0.01621
Sb2 0.00733 0.00300 0.04376
Sb3 0.00202 0.01587 -0.00435
Sb4 0.00216 -0.00155 0.01174
Gd1 0.00371 0.01144 0.03223
Gd2 -0.00142 0.01434 -0.00738
Gd3 0.00231 -0.01138 0.01101
Gd4 -0.00098 -0.01888 -0.00520

Mn1 moved by 0.00000 0.00000 -0.01500; energy -90365.269928
O1 0.00051 0.00338 -0.00099
O2 0.00476 0.00329 0.00664
O3 -0.00349 -0.00371 -0.01116
O4 -0.00049 -0.00307 0.00223
O5 -0.00085 -0.00559 -0.00418
O6 0.00160 0.00723 0.00713
O7 -0.00283 -0.00022 -0.01108
O8 0.00107 -0.00425 0.00743
O9 -0.00222 0.00158 0.00027
O10 0.00179 0.00263 0.00687
O11 0.01281 0.00329 -0.02407
O12 -0.00432 -0.00466 0.00952
O13 -0.00029 0.00071 0.01035
O14 -0.00106 -0.00133 -0.01112
O15 0.00125 0.00059 0.00702
O16 -0.01039 -0.00329 -0.02392
O17 0.00585 -0.00454 -0.01671
O18 0.00019 -0.00195 0.01052
O19 -0.00297 0.00606 -0.01685
O20 -0.00117 -0.00069 0.00366
Mn1 0.00759 -0.00875 0.11736
Mn2 -0.00068 -0.00134 -0.00931
Mn3 -0.00119 -0.00033 0.00902
Mn4 0.00124 0.00091 -0.00626
Sb1 0.00951 0.02747 0.02107
Sb2 -0.00857 -0.00380 -0.03880
Sb3 -0.00320 -0.01507 0.00955
Sb4 -0.00089 0.00074 -0.00630
Gd1 -0.00600 -0.01429 -0.03633
Gd2 0.00381 -0.01130 0.00306
Gd3 0.00006 0.00815 -0.01555
Gd4 -0.00144 0.02214 0.00092

Sb1 moved by 0.01500 0.00000 0.00000; energy -90365.266633
O1 -0.00350 -0.00071 0.00593
O2 0.00182 0.00220 0.00210
O3 0.14678 0.04532 0.05542
O4 0.00080 -0.00058 -0.00019
O5 0.04663 -0.02436 0.00208
O6 -0.00065 0.00111 0.00049
O7 0.04827 -0.03310 0.00104
O8 -0.00176 0.00003 -0.00021
O9 -0.00322 -0.00148 0.00185
O10 0.00708 0.00222 -0.00230
O11 0.00259 0.00369 -0.00147
O12 0.04980 0.01018 -0.05086
O13 -0.00164 0.00096 -0.00983
O14 0.00910 -0.00270 -0.00192
O15 -0.00212 -0.00033 -0.00518
O16 0.05270 0.01350 -0.04525
O17 0.00149 -0.00312 0.00355
O18 -0.00156 0.00329 -0.00102
O19 0.09217 0.03637 0.04330
O20 0.00147 -0.00179 -0.00165
Mn1 0.07915 -0.00712 -0.00899
Mn2 -0.00901 -0.00329 -0.00749
Mn3 0.02274 0.01270 -0.00219
Mn4 0.00033 0.00077 0.00200
Sb1 -0.55882 -0.01961 -0.00630
Sb2 0.00372 -0.00038 0.00567
Sb3 -0.04508 -0.03265 -0.00099
Sb4 -0.00039 0.00162 0.00531
Gd1 0.03547 0.00967 0.00302
Gd2 -0.02208 -0.00507 0.00454
Gd3 0.05590 -0.01685 0.01493
Gd4 -0.00817 0.00951 -0.00541

Sb1 moved by -0.01500 0.00000 0.00000; energy -90365.266651
O1 0.00456 0.00117 -0.00679
O2 -0.00068 -0.00245 -0.00302
O3 -0.13279 -0.03956 -0.04956
O4 -0.00194 0.00032 -0.00069
O5 -0.04383 0.02054 -0.00144
O6 0.00272 0.00084 0.00012
O7 -0.05082 0.03339 -0.00037
O8 -0.00032 0.00189 0.00081
O9 -0.00061 0.00252 0.00248
O10 -0.00324 -0.00338 0.00668
O11 0.00120 -0.00260 0.00592
O12 -0.05398 -0.01176 0.05788
O13 0.00122 0.00028 0.00734
O14 -0.00947 0.00150 -0.00044
O15 0.00245 0.00164 0.00280
O16 -0.05246 -0.01444 0.04150
O17 0.00067 0.00316 -0.00712
O18 0.00360 -0.00351 -0.00251
O19 -0.10198 -0.04019 -0.05330
O20 -0.00351 0.00156 -0.00193
Mn1 -0.07714 0.00841 0.00894
Mn2 0.00699 0.00275 0.00841
Mn3 -0.02474 -0.01231 0.00303
Mn4 0.00162 -0.00128 -0.00104
Sb1 0.55273 0.01845 0.01012
Sb2 -0.00500 -0.00045 -0.00029
Sb3 0.04377 0.03348 0.00640
Sb4 0.00167 -0.00242 0.00009
Gd1 -0.03763 -0.01255 -0.00735
Gd2 0.02452 0.00823 -0.00891
Gd3 -0.05339 0.01318 -0.01870
Gd4 0.00581 -0.00642 0.00090

Sb1 moved by 0.00000 0.01500 0.00000; energy -90365.267577
O1 0.00251 -0.03242 0.00178
O2 0.00181 0.00124 0.00167
O3 0.04270 0.05246 0.01474
O4 0.00015 -0.00064 -0.00077
O5 -0.02627 0.06300 0.00110
O6 0.00035 0.00316 0.00005
O7 -0.04599 0.09744 -0.00077
O8 -0.00128 -0.00146 0.00040
O9 -0.00187 -0.00110 -0.00186
O10 -0.00018 -0.02569 0.00543
O11 0.00252 0.00300 0.00515
O12 0.00915 0.03940 -0.02111
O13 -0.00125 0.00610 -0.00499
O14 -0.00294 -0.02412 -0.00376
O15 -0.00040 -0.00407 -0.00134
O16 0.01337 0.04593 -0.02736
O17 -0.00250 -0.02762 0.00074
O18 -0.00050 0.00194 -0.00245
O19 0.03636 0.05636 0.02138
O20 -0.00108 -0.00125 -0.00033
Mn1 -0.00119 -0.01612 -0.02669
Mn2 -0.00366 -0.00422 -0.00297
Mn3 -0.00870 0.02216 0.01588
Mn4 0.00078 0.00258 0.00167
Sb1 -0.01757 -0.43176 0.01227
Sb2 -0.00061 -0.00167 0.00215
Sb3 0.03243 0.16193 0.00358
Sb4 -0.00138 0.00164 0.00455
Gd1 -0.01045 0.01615 0.02934
Gd2 -0.00392 -0.00729 0.02155
Gd3 -0.01004 -0.00782 -0.03385
Gd4 -0.00035 0.01276 -0.01520

Sb1 moved by 0.00000 -0.01500 0.00000; energy -90365.267571
O1 -0.00128 0.03297 -0.00270
O2 -0.00068 -0.00147 -0.00258
O3 -0.04326 -0.05278 -0.01541
O4 -0.00128 0.00036 -0.00009
O5 0.03352 -0.07464 -0.00035
O6 0.00171 -0.00126 0.00057
O7 0.03801 -0.08809 0.00162
O8 -0.00081 0.00342 0.00021
O9 -0.00194 0.00211 0.00628
O10 0.00392 0.02453 -0.00110
O11 0.00131 -0.00185 -0.00081
O12 -0.01253 -0.03996 0.02460
O13 0.00090 -0.00479 0.00268
O14 0.00259 0.02295 0.00150
O15 0.00077 0.00530 -0.00105
O16 -0.01321 -0.04773 0.02544
O17 0.00449 0.02766 -0.00425
O18 0.00257 -0.00210 -0.00112
O19 -0.03949 -0.05596 -0.02576
O20 -0.00096 0.00097 -0.00323
Mn1 0.00309 0.01617 0.02761
Mn2 0.00166 0.00369 0.00383
Mn3 0.00677 -0.02155 -0.01506
Mn4 0.00115 -0.00309 -0.00063
Sb1 0.01991 0.43135 -0.00619
Sb2 -0.00068 0.00081 0.00323
Sb3 -0.03370 -0.16117 0.00185
Sb4 0.00266 -0.00241 0.00083
Gd1 0.00803 -0.01950 -0.03370
Gd2 0.00626 0.01073 -0.02609
Gd3 0.01248 0.00515 0.02944
Gd4 -0.00199 -0.00979 0.01043

Sb1 moved by 0.00000 0.00000 0.01500; energy -90365.266298
O1 -0.00108 0.00548 0.01565
O2 0.00463 0.00168 -0.02188
O3 0.05337 0.01524 0.06887
O4 -0.00609 -0.00191 -0.01324
O5 0.00070 0.00143 0.04393
O6 -0.00105 0.00337 -0.01583
O7 -0.00530 -0.00069 0.04257
O8 0.00069 0.00234 -0.01135
O9 0.00350 -0.00551 -0.00988
O10 0.00607 -0.00601 0.01010
O11 -0.00143 0.00374 -0.01624
O12 -0.05821 -0.02052 0.16650
O13 -0.00103 -0.00490 -0.01953
O14 0.00098 -0.00915 0.00738
O15 -0.00088 0.00562 -0.01321
O16 -0.04859 -0.02569 0.14585
O17 0.00101 0.01097 0.01347
O18 0.00292 -0.00417 -0.01829
O19 0.05094 0.02498 0.07848
O20 -0.00454 0.00568 -0.01745
Mn1 -0.00659 -0.02939 -0.01795
Mn2 0.00624 0.00084 0.04193
Mn3 0.00395 0.01781 -0.00640
Mn4 0.00192 -0.00102 0.00947
Sb1 -0.00547 0.01024 -0.60380
Sb2 -0.00363 0.00014 0.04188
Sb3 0.00305 0.00127 -0.03068
Sb4 0.00325 -0.00228 0.03129
Gd1 -0.00653 0.03163 0.00389
Gd2 0.00944 0.03904 0.06739
Gd3 -0.00496 -0.04630 0.00541
Gd4 0.00274 -0.02394 0.02165

Sb1 moved by 0.00000 0.00000 -0.01500; energy -90365.266199
O1 0.00215 -0.00512 -0.01643
O2 -0.00354 -0.00198 0.02094
O3 -0.05282 -0.01448 -0.07004
O4 0.00499 0.00170 0.01238
O5 0.00105 -0.00270 -0.04335
O6 0.00318 -0.00143 0.01648
O7 0.00369 -0.00216 -0.04204
O8 -0.00277 -0.00043 0.01197
O9 -0.00738 0.00663 0.01421
O10 -0.00221 0.00486 -0.00557
O11 0.00530 -0.00271 0.02067
O12 0.04662 0.01665 -0.14778
O13 0.00055 0.00612 0.01716
O14 -0.00135 0.00797 -0.00990
O15 0.00125 -0.00436 0.01093
O16 0.05546 0.02827 -0.16299
O17 0.00109 -0.01091 -0.01722
O18 -0.00083 0.00391 0.01472
O19 -0.05703 -0.02658 -0.08415
O20 0.00243 -0.00586 0.01389
Mn1 0.00861 0.03007 0.01932
Mn2 -0.00826 -0.00143 -0.04062
Mn3 -0.00593 -0.01729 0.00750
Mn4 0.00004 0.00053 -0.00857
Sb1 0.01027 -0.00840 0.61275
Sb2 0.00233 -0.00094 -0.03651
Sb3 -0.00435 -0.00046 0.03614
Sb4 -0.00196 0.00144 -0.02595
Gd1 0.00408 -0.03454 -0.00867
Gd2 -0.00716 -0.03652 -0.07293
Gd3 0.00754 0.04292 -0.01013
Gd4 -0.00505 0.02727 -0.02623

Gd1 moved by 0.01500 0.00000 0.00000; energy -90365.269653
O1 0.00296 -0.00469 -0.00024
O2 -0.00352 -0.00053 0.00261
O3 0.01615 0.01237 0.00972
O4 -0.00190 -0.00099 -0.00257
O5 -0.00240 0.00226 -0.00260
O6 0.00459 -0.00013 0.00066
O7 0.00529 -0.00475 -0.01227
O8 0.00133 0.00297 0.00477
O9 -0.00157 0.00136 0.00224
O10 0.02316 -0.02031 0.00143
O11 0.00273 0.00044 -0.00152
O12 -0.00860 0.01451 0.00492
O13 0.02064 0.01971 -0.01176
O14 -0.00279 -0.00227 0.00142
O15 0.00880 -0.00682 -0.00634
O16 -0.00416 0.00086 -0.00393
O17 -0.00049 0.00092 -0.01183
O18 0.01297 0.00364 -0.00716
O19 0.00102 0.00099 0.00039
O20 0.00077 -0.00089 0.00044
Mn1 -0.00887 0.00003 0.00537
Mn2 0.01307 -0.00320 0.00317
Mn3 -0.00540 -0.00077 -0.00064
Mn4 0.02881 0.00621 0.00101
Sb1 0.03720 -0.00897 -0.00273
Sb2 -0.02391 -0.00545 -0.00574
Sb3 0.05382 0.01199 0.00842
Sb4 -0.00629 -0.00125 0.00650
Gd1 -0.15266 -0.02577 0.02273
Gd2 0.00313 0.00284 -0.00229
Gd3 -0.01781 0.00435 -0.00327
Gd4 0.00391 0.00135 -0.00095

Gd1 moved by -0.01500 0.00000 0.00000; energy -90365.269676
O1 -0.00169 0.00496 -0.00068
O2 0.00465 0.00026 -0.00345
O3 -0.01786 -0.01316 -0.01142
O4 0.00082 0.00072 0.00175
O5 0.00450 -0.00439 0.00325
O6 -0.00249 0.00207 -0.00001
O7 -0.00644 0.00265 0.01168
O8 -0.00347 -0.00103 -0.00417
O9 -0.00225 -0.00029 0.00214
O10 -0.02330 0.02120 0.00272
O11 0.00107 0.00066 0.00591
O12 0.00507 -0.01557 -0.00061
O13 -0.02100 -0.01899 0.00984
O14 0.00244 0.00100 -0.00377
O15 -0.00825 0.00832 0.00409
O16 0.00454 -0.00212 0.00156
O17 0.00247 -0.00068 0.00842
O18 -0.01029 -0.00399 0.00425
O19 -0.00307 -0.00074 -0.00393
O20 -0.00291 0.00060 -0.00405
Mn1 0.01084 0.00051 -0.00433
Mn2 -0.01506 0.00256 -0.00206
Mn3 0.00348 0.00130 0.00160
Mn4 -0.02699 -0.00640 0.00054
Sb1 -0.03590 0.00951 0.00787
Sb2 0.02269 0.00472 0.01085
Sb3 -0.05547 -0.01054 -0.00409
Sb4 0.00769 0.00039 -0.00130
Gd1 0.15285 0.02180 -0.02554
Gd2 -0.00077 0.00029 -0.00229
Gd3 0.02041 -0.00734 -0.00115
Gd4 -0.00631 0.00175 -0.00366

Gd1 moved by 0.00000 0.01500 0.00000; energy -90365.269309
O1 0.00055 0.00960 0.00030
O2 -0.00412 -0.00072 0.00842
O3 0.00850 0.02126 0.00645
O4 -0.00444 0.00060 -0.00753
O5 0.00059 -0.02404 0.00037
O6 0.00279 -0.01233 0.00280
O7 -0.00643 0.03081 0.00711
O8 -0.00023 0.01346 -0.00316
O9 -0.00121 -0.00133 0.00313
O10 -0.01704 0.02285 0.00599
O11 0.00254 0.00220 0.00280
O12 0.00448 -0.02197 -0.00244
O13 0.01650 0.03390 -0.01308
O14 -0.00315 -0.00009 0.00668
O15 0.00275 -0.00148 -0.01161
O16 -0.00355 -0.00054 -0.00933
O17 0.00297 0.00723 0.00646
O18 0.00614 0.02032 -0.00204
O19 -0.00055 -0.00657 -0.00512
O20 0.00468 -0.01346 -0.00246
Mn1 -0.00170 -0.00631 0.01337
Mn2 0.00133 0.01242 -0.01226
Mn3 -0.00419 0.00756 -0.00935
Mn4 0.00802 -0.00624 0.02100
Sb1 0.01171 0.01838 0.03558
Sb2 -0.00716 -0.00928 -0.03510
Sb3 0.01450 -0.00639 -0.04198
Sb4 -0.00735 0.01090 0.02847
Gd1 -0.02359 -0.19838 0.01703
Gd2 0.00246 0.01094 -0.00217
Gd3 -0.00480 0.09509 -0.00360
Gd4 -0.00099 -0.00837 -0.00475

Gd1 moved by 0.00000 -0.01500 0.00000; energy -90365.269351
O1 0.00094 -0.00749 -0.00207
O2 0.00527 0.00044 -0.00930
O3 -0.01117 -0.02296 -0.00866
O4 0.00327 -0.00081 0.00659
O5 0.00150 0.02207 0.00030
O6 -0.00072 0.01417 -0.00221
O7 0.00472 -0.03281 -0.00680
O8 -0.00185 -0.01143 0.00375
O9 -0.00260 0.00241 0.00122
O10 0.01977 -0.02330 -0.00176
O11 0.00126 -0.00113 0.00161
O12 -0.00844 0.02051 0.00690
O13 -0.01823 -0.03481 0.01253
O14 0.00273 -0.00110 -0.00898
O15 -0.00216 0.00405 0.00983
O16 0.00397 -0.00077 0.00691
O17 -0.00087 -0.00691 -0.01008
O18 -0.00393 -0.02077 -0.00107
O19 -0.00153 0.00674 0.00161
O20 -0.00668 0.01319 -0.00118
Mn1 0.00373 0.00699 -0.01237
Mn2 -0.00331 -0.01283 0.01338
Mn3 0.00219 -0.00705 0.01019
Mn4 -0.00602 0.00541 -0.02001
Sb1 -0.01051 -0.01728 -0.03059
Sb2 0.00614 0.00874 0.04046
Sb3 -0.01553 0.00658 0.04724
Sb4 0.00857 -0.01166 -0.02274
Gd1 0.02408 0.19632 -0.02167
Gd2 -0.00009 -0.00776 -0.00235
Gd3 0.00689 -0.09813 -0.00093
Gd4 -0.00139 0.01140 0.00023

Gd1 moved by 0.00000 0.00000 0.01500; energy -90365.269250
O1 -0.00079 0.00504 0.01308
O2 0.00448 0.00316 -0.01514
O3 0.01020 0.00614 0.02460
O4 -0.00442 -0.00201 -0.01240
O5 0.00141 -0.00327 0.00217
O6 -0.00047 0.00755 -0.00983
O7 -0.01302 -0.00016 0.02641
O8 0.00385 -0.00462 -0.01732
O9 0.00029 -0.00101 -0.01114
O10 0.00695 -0.00146 0.03770
O11 -0.00004 0.00004 -0.01675
O12 -0.00699 -0.00554 0.02884
O13 -0.01406 -0.01763 0.03271
O14 -0.00003 0.00305 -0.01655
O15 0.00227 -0.00765 0.01320
O16 -0.00092 -0.00454 -0.01828
O17 -0.00673 0.00662 -0.01920
O18 0.00027 0.00193 0.00786
O19 0.00127 -0.00347 -0.00830
O20 0.00102 -0.00004 0.00016
Mn1 0.00116 0.01115 0.03456
Mn2 -0.00239 -0.01425 -0.00480
Mn3 0.00044 -0.00613 0.01380
Mn4 0.01210 0.01660 -0.00275
Sb1 0.00589 0.03182 0.00907
Sb2 -0.00740 -0.02455 0.07334
Sb3 -0.01740 -0.03106 0.01083
Sb4 -0.00250 0.01255 0.02661
Gd1 0.02200 0.01922 -0.20584
Gd2 0.00118 0.00147 0.02056
Gd3 0.00225 -0.00297 -0.04665
Gd4 0.00015 0.00405 0.02943

Gd1 moved by 0.00000 0.00000 -0.01500; energy -90365.269321
O1 0.00209 -0.00410 -0.01455
O2 -0.00333 -0.00338 0.01425
O3 -0.01220 -0.00702 -0.02619
O4 0.00330 0.00170 0.01155
O5 0.00068 0.00133 -0.00172
O6 0.00257 -0.00552 0.01045
O7 0.01259 -0.00218 -0.02790
O8 -0.00584 0.00645 0.01770
O9 -0.00409 0.00204 0.01548
O10 -0.00336 0.00055 -0.03340
O11 0.00381 0.00106 0.02112
O12 0.00327 0.00444 -0.02442
O13 0.01284 0.01731 -0.03409
O14 -0.00029 -0.00438 0.01410
O15 -0.00172 0.00946 -0.01497
O16 0.00132 0.00333 0.01578
O17 0.00906 -0.00657 0.01569
O18 0.00286 -0.00258 -0.00946
O19 -0.00335 0.00376 0.00465
O20 -0.00308 -0.00020 -0.00361
Mn1 0.00076 -0.01089 -0.03400
Mn2 0.00043 0.01361 0.00565
Mn3 -0.00237 0.00677 -0.01276
Mn4 -0.01002 -0.01693 0.00337
Sb1 -0.00447 -0.03123 -0.00348
Sb2 0.00606 0.02310 -0.06698
Sb3 0.01623 0.03224 -0.00470
Sb4 0.00380 -0.01308 -0.02127
Gd1 -0.02629 -0.01949 0.20066
Gd2 0.00118 0.00165 -0.02502
Gd3 0.00013 -0.00031 0.04198
Gd4 -0.00256 -0.00094 -0.03391
```

The force constants are Φ(iα, jβ) = −ΔF(jβ)/Δu(iα), with the forces at rest taken off. In the first cell the force on O1 changes by -0.25504 eV/Å along its shift, so its spring that way is 0.25504/0.015 = 17.003 eV/Å² from this one sense. The two senses are averaged, and symmetry supplies the other atoms.

An exact Φ is symmetric, and each row sums to zero over the atoms, since moving the whole crystal costs nothing. The raw one is asymmetric by 0.0012 eV/Å² in root mean square and 0.023 at most, and its sums miss zero by up to 0.0019. Both faults were taken out. That repair, weighted by the masses and applied to a mode's eigenvector, measures the mode's noise, which is taken as no less than the root-mean-square asymmetry divided by the mode's mean mass, weighted by the squared displacements. For the lowest mode its size is 3.75e-05 eV/Å²/amu, which is worth 521.47 × √3.75e-05 = 3.2 cm⁻¹. A mode whose frequency is under its own noise can't be told from zero.

Each site's own block of Φ gives the springs that hold it when all other atoms stand still, and the frequencies at which it would rattle alone:

| Site | Atoms | Principal springs (eV/Å²) | Lone frequencies (cm⁻¹) |
| --- | --- | --- | --- |
| O1 | 4 | 6.89 8.38 23.15 | 342 377 627 |
| O5 | 4 | 6.76 11.47 22.49 | 339 442 618 |
| O9 | 4 | 3.96 9.35 20.54 | 259 399 591 |
| O13 | 4 | 5.60 16.17 20.84 | 308 524 595 |
| O17 | 4 | 6.44 11.00 18.93 | 331 432 567 |
| Mn1 | 4 | 7.37 8.11 12.96 | 191 200 253 |
| Sb1 | 4 | 28.54 37.18 40.65 | 252 288 301 |
| Gd1 | 4 | 9.24 12.05 15.60 | 126 144 164 |

### The modes

Dividing Φ by the square roots of the two masses gives the dynamical matrix, whose eigenvalues are the squared frequencies. Three are the crystal's rigid translations, which leaves 93 optical modes. The matrix was first split by the point group's representations, so that each mode has a label however close two frequencies lie. By symmetry the optical modes are 24A2, allowed in Raman spectra alone; 23A1 + 23B1 + 23B2, allowed in both Raman and infrared spectra.

For the highest mode the eigenvalue is 1.8869 eV/Å²/amu, and 521.47 × √1.8869 = 716.3 cm⁻¹. These are transverse frequencies, without the field of a long polar wave. The number of atoms that take part is the inverse of the sum of the squares of their shares of the kinetic energy.

| Mode | cm⁻¹ | THz | Symmetry | Allowed in | Atoms taking part | Kinetic energy and motion |
| --- | --- | --- | --- | --- | --- | --- |
| 1 | 80.3 | 2.41 | A1 | Raman and infrared | 5.0 | Gd 89% |
| 2 | 82.5 | 2.47 | A2 | Raman | 8.1 | Gd 68%, O 16%, Sb 15% |
| 3 | 90.2 | 2.71 | A2 | Raman | 7.1 | Gd 74% |
| 4 | 91.4 | 2.74 | B1 | Raman and infrared | 9.1 | Gd 63%, Sb 16%, O 16% |
| 5 | 93.3 | 2.80 | A1 | Raman and infrared | 13.0 | Sb 47%, Mn 26%, O 18% |
| 6 | 104.2 | 3.12 | B2 | Raman and infrared | 9.6 | Gd 61%, O 25% |
| 7 | 105.7 | 3.17 | A2 | Raman | 21.0 | O 39%, Sb 33%, Mn 17% |
| 8 | 111.6 | 3.35 | B2 | Raman and infrared | 6.8 | Gd 76% |
| 9 | 114.9 | 3.44 | A1 | Raman and infrared | 5.3 | Gd 86% |
| 10 | 119.2 | 3.57 | B1 | Raman and infrared | 8.4 | Gd 66% |
| 11 | 126.1 | 3.78 | A1 | Raman and infrared | 16.2 | Sb 38%, Mn 28%, O 24% |
| 12 | 126.2 | 3.78 | B1 | Raman and infrared | 12.1 | Mn 44%, Gd 34% |
| 13 | 146.1 | 4.38 | B1 | Raman and infrared | 11.0 | Gd 55%, Mn 22% |
| 14 | 147.1 | 4.41 | A2 | Raman | 13.7 | Gd 45%, O 26%, Mn 23% |
| 15 | 154.2 | 4.62 | B2 | Raman and infrared | 11.2 | Mn 53%, Sb 23%, Gd 15% |
| 16 | 154.8 | 4.64 | A2 | Raman | 9.8 | Mn 59%, Gd 20% |
| 17 | 160.2 | 4.80 | A1 | Raman and infrared | 11.8 | Mn 50%, Sb 27% |
| 18 | 161.0 | 4.83 | A2 | Raman | 20.4 | O 33%, Sb 32%, Mn 23% |
| 19 | 161.6 | 4.85 | B2 | Raman and infrared | 12.8 | Gd 50%, O 21%, Sb 15% |
| 20 | 167.0 | 5.01 | B1 | Raman and infrared | 12.8 | Sb 41%, Mn 36% |
| 21 | 179.9 | 5.39 | B1 | Raman and infrared | 8.1 | Sb 69%, O 23% |
| 22 | 188.0 | 5.64 | A1 | Raman and infrared | 14.6 | Gd 44%, Sb 23%, O 21% |
| 23 | 191.1 | 5.73 | B2 | Raman and infrared | 21.1 | O 41%, Gd 26%, Mn 18% |
| 24 | 193.0 | 5.79 | B1 | Raman and infrared | 6.9 | Mn 74%, Gd 16% |
| 25 | 198.9 | 5.96 | A1 | Raman and infrared | 7.0 | Mn 74% |
| 26 | 202.5 | 6.07 | A2 | Raman | 21.3 | O 35%, Gd 28%, Mn 23% |
| 27 | 204.3 | 6.12 | B2 | Raman and infrared | 11.3 | Mn 55%, O 30% |
| 28 | 216.0 | 6.48 | B2 | Raman and infrared | 19.1 | O 42%, Mn 28%, Sb 27% |
| 29 | 216.6 | 6.49 | A1 | Raman and infrared | 14.3 | O 61%, Mn 26% |
| 30 | 218.8 | 6.56 | A2 | Raman | 15.2 | Mn 44%, O 33%, Sb 21% |
| 31 | 238.1 | 7.14 | B1 | Raman and infrared | 10.8 | Mn 54%, O 38% |
| 32 | 242.3 | 7.26 | A2 | Raman | 21.8 | O 36%, Mn 25%, Sb 22% |
| 33 | 246.7 | 7.39 | B1 | Raman and infrared | 11.0 | O 49%, Sb 43% |
| 34 | 250.9 | 7.52 | B2 | Raman and infrared | 24.3 | O 42%, Mn 24%, Sb 18% |
| 35 | 255.4 | 7.66 | A1 | Raman and infrared | 13.5 | O 42%, Sb 29%, Mn 29% |
| 36 | 262.8 | 7.88 | B2 | Raman and infrared | 12.6 | Sb 50%, O 26%, Mn 20% |
| 37 | 264.3 | 7.92 | A2 | Raman | 24.4 | O 71% |
| 38 | 278.8 | 8.36 | A1 | Raman and infrared | 11.4 | O 82% |
| 39 | 281.7 | 8.44 | B2 | Raman and infrared | 15.7 | O 44%, Mn 37%, Sb 18% |
| 40 | 286.1 | 8.58 | A2 | Raman | 16.1 | O 63%, Sb 29% |
| 41 | 290.5 | 8.71 | B1 | Raman and infrared | 8.4 | O 86% |
| 42 | 294.8 | 8.84 | A2 | Raman | 12.7 | Mn 50%, O 33%, Sb 15% |
| 43 | 299.5 | 8.98 | B1 | Raman and infrared | 13.9 | O 94% |
| 44 | 303.5 | 9.10 | A1 | Raman and infrared | 13.3 | O 90% |
| 45 | 312.3 | 9.36 | B2 | Raman and infrared | 14.8 | O 86% |
| 46 | 321.5 | 9.64 | A1 | Raman and infrared | 15.0 | O 87% |
| 47 | 325.5 | 9.76 | B1 | Raman and infrared | 10.7 | O 94% |
| 48 | 332.2 | 9.96 | A1 | Raman and infrared | 12.8 | O 95% |
| 49 | 336.3 | 10.08 | A2 | Raman | 17.7 | O 90% |
| 50 | 340.1 | 10.20 | B2 | Raman and infrared | 17.7 | O 79%, Sb 19% |
| 51 | 345.4 | 10.36 | B2 | Raman and infrared | 18.1 | O 87% |
| 52 | 350.5 | 10.51 | B1 | Raman and infrared | 15.8 | O 95% |
| 53 | 351.5 | 10.54 | A2 | Raman | 21.7 | O 73%, Sb 20% |
| 54 | 361.3 | 10.83 | A1 | Raman and infrared | 15.2 | O 74%, Sb 23% |
| 55 | 383.7 | 11.50 | A2 | Raman | 17.1 | O 91% |
| 56 | 385.1 | 11.54 | B2 | Raman and infrared | 15.7 | O 94% |
| 57 | 388.7 | 11.65 | B1 | Raman and infrared | 18.2 | O 90% |
| 58 | 398.1 | 11.94 | A1 | Raman and infrared | 16.7 | O 88% |
| 59 | 399.1 | 11.96 | B1 | Raman and infrared | 17.3 | O 92% |
| 60 | 416.5 | 12.49 | A1 | Raman and infrared | 12.5 | O 95% |
| 61 | 425.8 | 12.77 | A2 | Raman | 19.4 | O 87% |
| 62 | 436.7 | 13.09 | B2 | Raman and infrared | 23.1 | O 84% |
| 63 | 451.2 | 13.53 | B2 | Raman and infrared | 15.5 | O 91% |
| 64 | 455.7 | 13.66 | B1 | Raman and infrared | 15.4 | O 94% |
| 65 | 460.0 | 13.79 | A2 | Raman | 9.0 | O 89% |
| 66 | 466.3 | 13.98 | B2 | Raman and infrared | 11.4 | O 94% |
| 67 | 474.2 | 14.22 | A1 | Raman and infrared | 13.8 | O 93% |
| 68 | 479.0 | 14.36 | A2 | Raman | 16.3 | O 91% |
| 69 | 495.2 | 14.85 | A1 | Raman and infrared | 14.2 | O 98% |
| 70 | 495.4 | 14.85 | B1 | Raman and infrared | 11.1 | O 98% |
| 71 | 505.6 | 15.16 | B1 | Raman and infrared | 10.3 | O 92%; stretches Sb–O |
| 72 | 538.8 | 16.15 | A2 | Raman | 12.8 | O 98%; stretches Sb–O |
| 73 | 538.8 | 16.15 | A1 | Raman and infrared | 15.0 | O 96%; stretches Sb–O |
| 74 | 548.2 | 16.43 | B2 | Raman and infrared | 13.1 | O 98%; stretches Sb–O |
| 75 | 554.2 | 16.61 | A2 | Raman | 18.9 | O 95%; stretches Sb–O |
| 76 | 563.0 | 16.88 | B2 | Raman and infrared | 18.6 | O 98%; stretches Sb–O |
| 77 | 579.0 | 17.36 | B2 | Raman and infrared | 8.8 | O 97% |
| 78 | 582.8 | 17.47 | B1 | Raman and infrared | 15.1 | O 94%; stretches Sb–O |
| 79 | 589.6 | 17.68 | A2 | Raman | 14.3 | O 97%; stretches Sb–O |
| 80 | 604.7 | 18.13 | A1 | Raman and infrared | 11.7 | O 93%; stretches Sb–O |
| 81 | 608.7 | 18.25 | B1 | Raman and infrared | 10.4 | O 98% |
| 82 | 619.8 | 18.58 | A1 | Raman and infrared | 17.4 | O 95%; stretches Sb–O |
| 83 | 621.7 | 18.64 | A2 | Raman | 15.5 | O 93%; stretches Sb–O |
| 84 | 625.1 | 18.74 | B2 | Raman and infrared | 10.7 | O 90%; stretches Sb–O |
| 85 | 640.2 | 19.19 | A2 | Raman | 18.3 | O 95%; stretches Sb–O |
| 86 | 645.5 | 19.35 | B2 | Raman and infrared | 15.0 | O 94%; stretches Sb–O |
| 87 | 651.1 | 19.52 | A1 | Raman and infrared | 15.2 | O 97%; stretches Sb–O |
| 88 | 651.4 | 19.53 | B1 | Raman and infrared | 10.9 | O 95%; stretches Sb–O |
| 89 | 673.0 | 20.18 | B1 | Raman and infrared | 11.6 | O 97%; stretches Sb–O |
| 90 | 697.9 | 20.92 | A1 | Raman and infrared | 9.5 | O 98%; stretches Sb–O |
| 91 | 705.6 | 21.15 | B1 | Raman and infrared | 12.9 | O 89%; stretches Sb–O |
| 92 | 711.9 | 21.34 | B2 | Raman and infrared | 11.4 | O 99%; stretches Sb–O |
| 93 | 716.3 | 21.47 | A2 | Raman | 12.3 | O 99%; stretches Sb–O |

The eigenvectors of the lowest and highest modes follow, weighted by mass and of unit length, with one partner of any degenerate set:

| Atom | 80 cm⁻¹ (A1) | 83 cm⁻¹ (A2) | 90 cm⁻¹ (A2) | 712 cm⁻¹ (B2) | 716 cm⁻¹ (A2) |
| --- | --- | --- | --- | --- | --- |
| O1 | 0.004 -0.063 0.021 | 0.072 -0.003 0.036 | 0.006 0.024 0.040 | -0.192 0.146 0.120 | 0.189 -0.133 -0.144 |
| O2 | 0.004 0.063 0.021 | -0.072 -0.003 -0.036 | -0.006 0.024 -0.040 | -0.192 -0.146 0.120 | -0.189 -0.133 0.144 |
| O3 | -0.004 -0.063 0.021 | 0.072 0.003 -0.036 | 0.006 -0.024 -0.040 | -0.192 -0.146 -0.120 | 0.189 0.133 0.144 |
| O4 | -0.004 0.063 0.021 | -0.072 0.003 0.036 | -0.006 -0.024 0.040 | -0.192 0.146 -0.120 | -0.189 0.133 -0.144 |
| O5 | -0.015 -0.038 0.002 | 0.057 -0.004 0.094 | 0.024 -0.001 0.063 | 0.049 0.350 0.019 | -0.047 -0.336 -0.022 |
| O6 | -0.015 0.038 0.002 | -0.057 -0.004 -0.094 | -0.024 -0.001 -0.063 | 0.049 -0.350 0.019 | 0.047 -0.336 0.022 |
| O7 | 0.015 -0.038 0.002 | 0.057 0.004 -0.094 | 0.024 0.001 -0.063 | 0.049 -0.350 -0.019 | -0.047 0.336 0.022 |
| O8 | 0.015 0.038 0.002 | -0.057 0.004 0.094 | -0.024 0.001 0.063 | 0.049 0.350 -0.019 | 0.047 0.336 -0.022 |
| O9 | -0.050 0.022 -0.007 | -0.018 0.121 0.007 | 0.027 0.004 0.048 | 0.061 -0.023 -0.116 | 0.056 -0.028 -0.087 |
| O10 | 0.050 -0.022 -0.007 | 0.018 -0.121 0.007 | -0.027 -0.004 0.048 | 0.061 -0.023 0.116 | -0.056 0.028 -0.087 |
| O11 | 0.050 0.022 -0.007 | -0.018 -0.121 -0.007 | 0.027 -0.004 -0.048 | 0.061 0.023 0.116 | 0.056 0.028 0.087 |
| O12 | -0.050 -0.022 -0.007 | 0.018 0.121 -0.007 | -0.027 0.004 -0.048 | 0.061 0.023 -0.116 | -0.056 -0.028 0.087 |
| O13 | -0.013 -0.010 0.029 | -0.032 0.041 -0.029 | -0.044 0.017 -0.040 | -0.054 -0.057 -0.130 | -0.022 -0.003 -0.181 |
| O14 | -0.013 0.010 0.029 | 0.032 0.041 0.029 | 0.044 0.017 0.040 | -0.054 0.057 -0.130 | 0.022 -0.003 0.181 |
| O15 | 0.013 -0.010 0.029 | -0.032 -0.041 0.029 | -0.044 -0.017 0.040 | -0.054 0.057 0.130 | -0.022 0.003 0.181 |
| O16 | 0.013 0.010 0.029 | 0.032 -0.041 -0.029 | 0.044 -0.017 -0.040 | -0.054 -0.057 0.130 | 0.022 0.003 -0.181 |
| O17 | 0.006 0.000 -0.021 | 0.037 0.009 -0.034 | 0.048 -0.005 0.087 | 0.066 -0.055 -0.037 | -0.059 0.080 0.053 |
| O18 | 0.006 0.000 -0.021 | -0.037 0.009 0.034 | -0.048 -0.005 -0.087 | 0.066 0.055 -0.037 | 0.059 0.080 -0.053 |
| O19 | -0.006 0.000 -0.021 | 0.037 -0.009 0.034 | 0.048 0.005 -0.087 | 0.066 0.055 0.037 | -0.059 -0.080 -0.053 |
| O20 | -0.006 0.000 -0.021 | -0.037 -0.009 -0.034 | -0.048 0.005 0.087 | 0.066 -0.055 0.037 | 0.059 -0.080 0.053 |
| Mn1 | 0.013 0.015 -0.029 | 0.024 -0.024 0.001 | 0.080 -0.053 -0.114 | 0.006 0.029 -0.010 | 0.003 -0.020 -0.009 |
| Mn2 | -0.013 -0.015 -0.029 | -0.024 0.024 0.001 | -0.080 0.053 -0.114 | 0.006 0.029 0.010 | -0.003 0.020 -0.009 |
| Mn3 | -0.013 0.015 -0.029 | 0.024 0.024 -0.001 | 0.080 0.053 0.114 | 0.006 -0.029 0.010 | 0.003 0.020 0.009 |
| Mn4 | 0.013 -0.015 -0.029 | -0.024 -0.024 -0.001 | -0.080 -0.053 0.114 | 0.006 -0.029 -0.010 | -0.003 -0.020 0.009 |
| Sb1 | -0.005 -0.119 0.023 | 0.192 0.012 -0.040 | 0.035 -0.057 -0.123 | 0.019 0.030 0.009 | -0.019 -0.023 0.002 |
| Sb2 | 0.005 0.119 0.023 | -0.192 -0.012 -0.040 | -0.035 0.057 -0.123 | 0.019 0.030 -0.009 | 0.019 0.023 0.002 |
| Sb3 | 0.005 -0.119 0.023 | 0.192 -0.012 0.040 | 0.035 0.057 0.123 | 0.019 -0.030 -0.009 | -0.019 0.023 -0.002 |
| Sb4 | -0.005 0.119 0.023 | -0.192 0.012 0.040 | -0.035 -0.057 0.123 | 0.019 -0.030 0.009 | 0.019 -0.023 -0.002 |
| Gd1 | 0.132 -0.454 -0.011 | 0.395 -0.091 -0.075 | -0.149 -0.033 -0.402 | 0.001 0.011 0.009 | -0.005 -0.034 0.003 |
| Gd2 | -0.132 0.454 -0.011 | -0.395 0.091 -0.075 | 0.149 0.033 -0.402 | 0.001 0.011 -0.009 | 0.005 0.034 0.003 |
| Gd3 | -0.132 -0.454 -0.011 | 0.395 0.091 0.075 | -0.149 0.033 0.402 | 0.001 -0.011 -0.009 | -0.005 0.034 -0.003 |
| Gd4 | 0.132 0.454 -0.011 | -0.395 -0.091 0.075 | 0.149 -0.033 0.402 | 0.001 -0.011 0.009 | 0.005 -0.034 -0.003 |

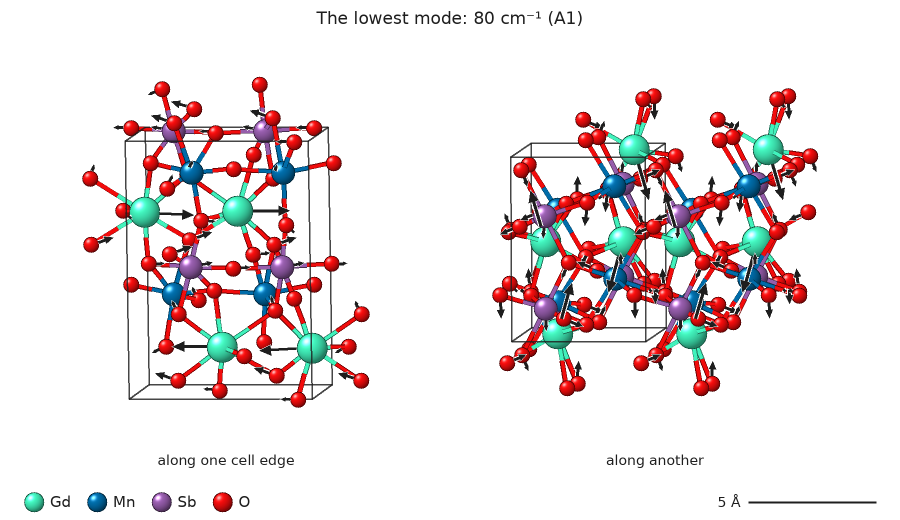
The lowest mode of polymorph S2 of GdMnSbO5, at 80 cm⁻¹ (A1). Its kinetic energy and motion: Gd 89%. The arrows give the atoms' displacements, much enlarged and seen along two edges of the cell. Those under 15% of the largest are left out.

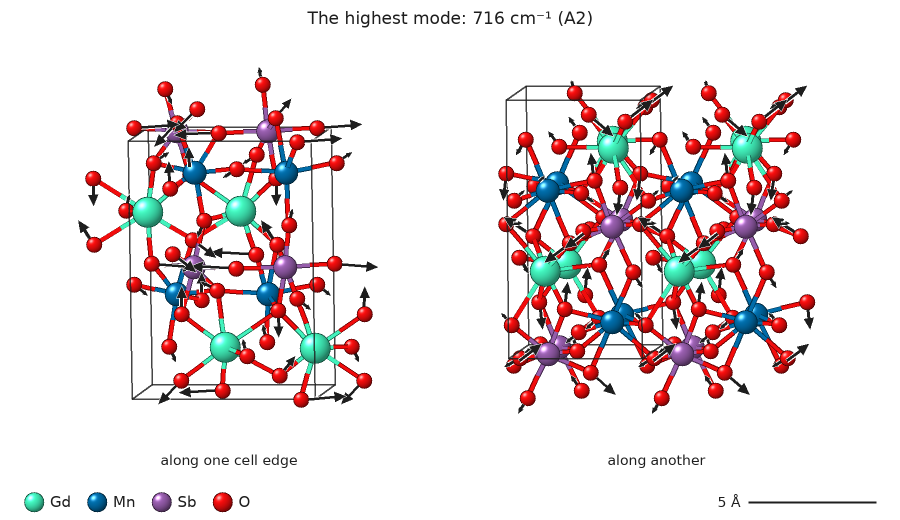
The highest mode of polymorph S2 of GdMnSbO5, at 716 cm⁻¹ (A2). Its kinetic energy and motion: O 99%; stretches Sb–O. The arrows give the atoms' displacements, much enlarged and seen along two edges of the cell. Those under 15% of the largest are left out.

### Convergence and error bars

To test the settings, a mode was frozen in, by 0.03 Å for the atom that moves most, in both senses. The table has its normal coordinate Q in Å √amu, and the returned forces projected on it, in eV/(Å √amu). The frequency is 521.47 times the root of (F₋ − F₊)/2Q.

| Mode | k-mesh | Cutoff (eV) | Q | F₊ | F₋ | cm⁻¹ |
| --- | --- | --- | --- | --- | --- | --- |
| 91 cm⁻¹ (B1) | 5×3×3 | 500 | 0.77306 | -0.023821 | 0.023821 | 91.54 |
| 91 cm⁻¹ (B1) | 7×5×4 | 500 | 0.77306 | -0.023821 | 0.023821 | 91.54 |
| 91 cm⁻¹ (B1) | 5×3×3 | 650 | 0.77306 | -0.023842 | 0.023842 | 91.58 |
| 716 cm⁻¹ (A2) | 5×3×3 | 500 | 0.35257 | -0.666012 | 0.666011 | 716.71 |
| 716 cm⁻¹ (A2) | 7×5×4 | 500 | 0.35257 | -0.666007 | 0.666006 | 716.71 |
| 716 cm⁻¹ (A2) | 5×3×3 | 650 | 0.35257 | -0.665498 | 0.665498 | 716.44 |

So the mode at 91 cm⁻¹ (B1) moves by 0.00 for the finer mesh, 0.04 for the higher cutoff, 0.13 for freezing the mode in place of single atoms and 0.07 for the noise in the force constants, which add in quadrature to ±0.2 cm⁻¹.

So the mode at 716 cm⁻¹ (A2) moves by 0.00 for the finer mesh, 0.28 for the higher cutoff, 0.40 for freezing the mode in place of single atoms and 0.03 for the noise in the force constants, which add in quadrature to ±0.5 cm⁻¹.

The error bars are numerical, and rounded up. They leave out the functional's own error, which is usually the larger, and all effects of temperature.

### Against the learned potential

The search for structures calculated the same modes in its learned interatomic potential, which is neither PET-MAD nor PET-OMat, and returned the frequencies in the last column.

| Place | DFT (cm⁻¹) | Potential (cm⁻¹) |
| --- | --- | --- |
| 1 | 80 | 83 |
| 2 | 83 | 84 |
| 3 | 90 | 92 |
| 4 | 91 | 93 |
| 5 | 93 | 96 |
| 6 | 104 | 108 |
| 7 | 106 | 108 |
| 8 | 112 | 114 |
| 9 | 115 | 117 |
| 10 | 119 | 121 |
| 11 | 126 | 129 |
| 12 | 126 | 129 |
| 13 | 146 | 148 |
| 14 | 147 | 150 |
| 15 | 154 | 157 |
| 16 | 155 | 158 |
| 17 | 160 | 160 |
| 18 | 161 | 164 |
| 19 | 162 | 164 |
| 20 | 167 | 168 |
| 21 | 180 | 181 |
| 22 | 188 | 192 |
| 23 | 191 | 192 |
| 24 | 193 | 195 |
| 25 | 199 | 203 |
| 26 | 203 | 207 |
| 27 | 204 | 208 |
| 28 | 216 | 220 |
| 29 | 217 | 222 |
| 30 | 219 | 224 |
| 31 | 238 | 241 |
| 32 | 242 | 248 |
| 33 | 247 | 248 |
| 34 | 251 | 257 |
| 35 | 255 | 257 |
| 36 | 263 | 266 |
| 37 | 264 | 272 |
| 38 | 279 | 286 |
| 39 | 282 | 287 |
| 40 | 286 | 291 |
| 41 | 290 | 298 |
| 42 | 295 | 299 |
| 43 | 300 | 306 |
| 44 | 304 | 310 |
| 45 | 312 | 320 |
| 46 | 322 | 326 |
| 47 | 325 | 332 |
| 48 | 332 | 343 |
| 49 | 336 | 344 |
| 50 | 340 | 347 |
| 51 | 345 | 354 |
| 52 | 350 | 359 |
| 53 | 351 | 359 |
| 54 | 361 | 368 |
| 55 | 384 | 393 |
| 56 | 385 | 395 |
| 57 | 389 | 397 |
| 58 | 398 | 402 |
| 59 | 399 | 403 |
| 60 | 417 | 422 |
| 61 | 426 | 433 |
| 62 | 437 | 442 |
| 63 | 451 | 458 |
| 64 | 456 | 466 |
| 65 | 460 | 470 |
| 66 | 466 | 475 |
| 67 | 474 | 482 |
| 68 | 479 | 485 |
| 69 | 495 | 503 |
| 70 | 495 | 505 |
| 71 | 506 | 514 |
| 72 | 539 | 548 |
| 73 | 539 | 550 |
| 74 | 548 | 559 |
| 75 | 554 | 565 |
| 76 | 563 | 575 |
| 77 | 579 | 589 |
| 78 | 583 | 597 |
| 79 | 590 | 598 |
| 80 | 605 | 614 |
| 81 | 609 | 620 |
| 82 | 620 | 633 |
| 83 | 622 | 635 |
| 84 | 625 | 635 |
| 85 | 640 | 655 |
| 86 | 645 | 659 |
| 87 | 651 | 668 |
| 88 | 651 | 668 |
| 89 | 673 | 685 |
| 90 | 698 | 709 |
| 91 | 706 | 710 |
| 92 | 712 | 729 |
| 93 | 716 | 734 |

Paired in order of frequency, the learned potential's 93 optical modes differ from DFT's by 8 cm⁻¹ in root mean square, and by 17 at most. Above 100 cm⁻¹ the potential is 2.0% higher at the median. Its lowest is 83 cm⁻¹ and its highest 734. Each method is on its own relaxed cell.

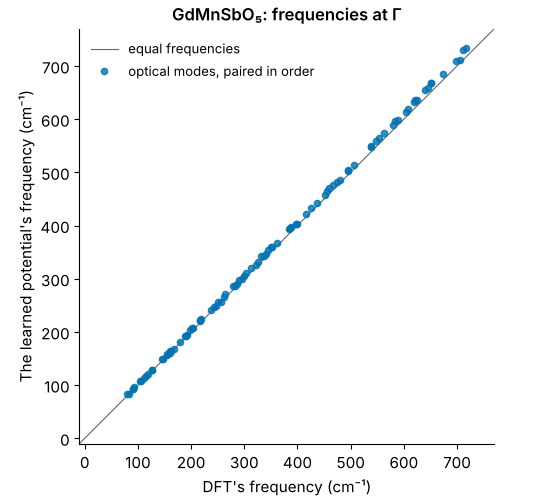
The optical frequencies at Γ of polymorph S2 of GdMnSbO5, in the learned potential against DFT, paired in order of frequency and not by symmetry. An imaginary frequency is drawn as negative.


```
Our DFT code, r²SCAN+rVV10+U with spin, the search for a lower electronic state: 32 atoms (Pna2_1 at rest), 3×3×2 k-points, 500 eV, 10 s on one NVIDIA H100 GPU
Our DFT code, r²SCAN+rVV10+U with spin, a relaxation of the cell and the atoms: 32 atoms (Pna2_1 at rest), 5×3×3 k-points, 500 eV, 8 s on one NVIDIA H100 GPU
Our DFT code, r²SCAN+rVV10+U with spin, the forces and stress at rest: 32 atoms (Pna2_1 at rest), 5×3×3 k-points, 500 eV, 5 s on one NVIDIA H100 GPU
Our DFT code, r²SCAN+rVV10+U with spin, the forces of a displaced cell: 32 atoms (Pna2_1 at rest), 5×3×3 k-points, 500 eV, 5 s (median of 48 runs) on one NVIDIA H100 GPU
Our DFT code, r²SCAN+rVV10+U with spin, the forces of a frozen mode: 32 atoms (Pna2_1 at rest), 5×3×3 k-points, 500 eV, 5 s (median of 4 runs) on one NVIDIA H100 GPU
Our DFT code, r²SCAN+rVV10+U with spin, the forces of a frozen mode: 32 atoms (Pna2_1 at rest), 7×5×4 k-points, 500 eV, 8 s (median of 4 runs) on one NVIDIA H100 GPU
Our DFT code, r²SCAN+rVV10+U with spin, the forces of a frozen mode: 32 atoms (Pna2_1 at rest), 5×3×3 k-points, 650 eV, 6 s (median of 4 runs) on one NVIDIA H100 GPU
```

### Limits

Only Γ was calculated, so these modes say nothing of distortions that enlarge the cell. They are harmonic, at 0 K.

## The vibrations under pressure: polymorph S2 of GdMnSbO5

The modes are from r²SCAN+rVV10 with a Hubbard U of 3.2 eV on Gd and 3.65 eV on Mn, in our DFT code. The log of the vibrations tells of the spins and the U.

Pressure shortens bonds and usually raises their frequencies, and a mode that falls instead may point to a coming distortion. The elastic constants and the atoms' shifts under strain, from strained cells, gave the cell and the atoms for a small pressure of each sign. Each of those cells then had its force constants calculated as the relaxed one had, by displacements of 0.015 Å in r²SCAN+rVV10 with a Hubbard U of 3.2 eV on Gd and 3.65 eV on Mn, in our DFT code.

### The squeezed cell

Its vectors, as rows in Å, are:

```
 5.2647   0.0000   0.0000
 0.0000   7.2353   0.0000
 0.0000   0.0000  10.1403
```

It returned this stress in GPa, positive in tension:

```
-2.0014   0.0000   0.0000
 0.0000  -2.0034   0.0000
 0.0000   0.0000  -2.0105
```

So its pressure is +2.0103 GPa from the relaxed cell's -0.0052, at a volume -1.20% from it. The largest force left on an atom is 4.9 meV/Å. Its displaced cells returned these forces in eV/Å, with the shifts in Å:

```
at rest
O1 0.00081 0.00020 -0.00050
O2 0.00081 -0.00020 -0.00050
O3 -0.00082 0.00019 -0.00050
O4 -0.00082 -0.00019 -0.00050
O5 0.00028 -0.00105 0.00047
O6 0.00028 0.00105 0.00047
O7 -0.00029 -0.00104 0.00047
O8 -0.00029 0.00104 0.00047
O9 -0.00235 0.00089 0.00071
O10 0.00236 -0.00089 0.00071
O11 0.00236 0.00089 0.00071
O12 -0.00235 -0.00089 0.00071
O13 -0.00059 0.00271 -0.00022
O14 -0.00059 -0.00271 -0.00022
O15 0.00059 0.00272 -0.00023
O16 0.00059 -0.00272 -0.00023
O17 0.00047 0.00138 -0.00079
O18 0.00047 -0.00138 -0.00079
O19 -0.00047 0.00138 -0.00079
O20 -0.00047 -0.00138 -0.00079
Mn1 0.00054 -0.00104 0.00051
Mn2 -0.00054 0.00104 0.00051
Mn3 -0.00054 -0.00104 0.00051
Mn4 0.00054 0.00104 0.00051
Sb1 0.00025 0.00081 0.00285
Sb2 -0.00025 -0.00081 0.00285
Sb3 -0.00025 0.00081 0.00285
Sb4 0.00025 -0.00081 0.00285
Gd1 -0.00229 -0.00304 -0.00302
Gd2 0.00229 0.00304 -0.00302
Gd3 0.00229 -0.00304 -0.00302
Gd4 -0.00229 0.00304 -0.00302

O1 moved by 0.01500 0.00000 0.00000
O1 -0.26152 0.08003 0.09939
O2 0.00217 -0.00032 -0.00314
O3 0.00213 -0.00081 0.00355
O4 -0.00241 0.00034 -0.00581
O5 0.03127 0.00206 -0.00021
O6 -0.00032 0.00109 -0.00104
O7 0.00139 -0.02152 -0.00279
O8 0.00025 0.00079 -0.00074
O9 -0.00113 0.00090 0.00042
O10 0.04371 -0.00595 0.00692
O11 0.00177 0.00033 -0.00079
O12 -0.00613 0.00059 0.00515
O13 0.00235 -0.00279 -0.00822
O14 0.00241 -0.00378 -0.02207
O15 -0.00411 0.00481 -0.00751
O16 0.00120 -0.00238 -0.00081
O17 0.01642 0.00663 0.00504
O18 -0.00125 -0.00179 -0.00170
O19 -0.00426 -0.00161 -0.00081
O20 0.00173 0.00111 -0.00384
Mn1 0.00303 -0.00190 0.00056
Mn2 -0.00237 0.00107 0.00059
Mn3 0.00687 -0.00145 -0.00142
Mn4 0.00149 0.00086 -0.00372
Sb1 -0.00374 0.00256 0.00125
Sb2 0.00112 -0.00009 0.00847
Sb3 0.15215 -0.04730 -0.05588
Sb4 0.00153 -0.00207 0.00693
Gd1 0.00001 -0.00281 -0.00478
Gd2 0.00092 -0.00089 0.00090
Gd3 0.01968 -0.01348 -0.01478
Gd4 -0.00638 0.00773 0.00089

O1 moved by -0.01500 0.00000 0.00000
O1 0.24914 -0.07483 -0.09380
O2 -0.00055 -0.00006 0.00214
O3 -0.00374 0.00125 -0.00453
O4 0.00075 -0.00071 0.00480
O5 -0.03054 -0.00357 0.00091
O6 0.00088 0.00097 0.00199
O7 -0.00223 0.01928 0.00366
O8 -0.00080 0.00132 0.00170
O9 -0.00357 0.00089 0.00103
O10 -0.03869 0.00373 -0.00491
O11 0.00294 0.00145 0.00221
O12 0.00139 -0.00243 -0.00375
O13 -0.00351 0.00839 0.00775
O14 -0.00395 -0.00160 0.02141
O15 0.00543 0.00059 0.00674
O16 -0.00005 -0.00303 0.00032
O17 -0.01560 -0.00393 -0.00679
O18 0.00218 -0.00097 0.00015
O19 0.00325 0.00421 -0.00071
O20 -0.00265 -0.00387 0.00232
Mn1 -0.00199 -0.00018 0.00046
Mn2 0.00129 0.00102 0.00041
Mn3 -0.00818 -0.00052 0.00203
Mn4 -0.00033 0.00119 0.00464
Sb1 0.00443 -0.00111 0.00449
Sb2 -0.00162 -0.00150 -0.00278
Sb3 -0.13776 0.04325 0.05495
Sb4 -0.00107 0.00048 -0.00124
Gd1 -0.00473 -0.00333 -0.00112
Gd2 0.00369 0.00700 -0.00694
Gd3 -0.01568 0.00833 0.00940
Gd4 0.00182 -0.00170 -0.00692

O1 moved by 0.00000 0.01500 0.00000
O1 0.07853 -0.15409 -0.03863
O2 0.00093 0.00040 -0.00061
O3 0.00021 0.01160 -0.00091
O4 -0.00029 -0.00092 0.00070
O5 -0.00051 -0.00004 -0.00496
O6 0.00011 0.00199 0.00053
O7 -0.01982 0.05011 0.01232
O8 -0.00075 -0.00013 0.00075
O9 -0.00275 0.00036 0.00032
O10 -0.00512 -0.00623 -0.00315
O11 0.00262 0.00197 0.00033
O12 0.00437 0.01930 0.00250
O13 0.00507 0.01892 -0.00468
O14 -0.00087 -0.01340 0.00469
O15 0.00206 -0.00767 0.00154
O16 0.00057 0.00180 0.00131
O17 0.00459 0.00016 0.00616
O18 -0.00069 0.00029 -0.00376
O19 0.00431 0.02034 -0.01235
O20 -0.00196 -0.00401 0.00422
Mn1 -0.00074 -0.00789 -0.00278
Mn2 -0.00116 -0.00173 -0.00253
Mn3 -0.00138 0.01066 0.00358
Mn4 0.00037 0.00405 0.00398
Sb1 -0.00083 -0.03207 0.00830
Sb2 -0.00073 -0.00137 0.00459
Sb3 -0.04407 0.05408 0.01837
Sb4 -0.00216 0.00065 0.00103
Gd1 -0.00709 0.00582 0.00137
Gd2 0.00142 0.00387 -0.00111
Gd3 -0.01237 0.02083 0.00526
Gd4 -0.00187 0.00235 -0.00639

O1 moved by 0.00000 -0.01500 0.00000
O1 -0.07618 0.15529 0.03591
O2 0.00067 -0.00077 -0.00033
O3 -0.00185 -0.01121 -0.00018
O4 -0.00134 0.00053 -0.00164
O5 0.00092 -0.00226 0.00576
O6 0.00046 0.00005 0.00047
O7 0.01976 -0.05341 -0.01182
O8 0.00017 0.00225 0.00024
O9 -0.00195 0.00140 0.00121
O10 0.00968 0.00465 0.00444
O11 0.00212 -0.00016 0.00110
O12 -0.00893 -0.02082 -0.00095
O13 -0.00633 -0.01356 0.00445
O14 -0.00058 0.00807 -0.00468
O15 -0.00076 0.01304 -0.00224
O16 0.00066 -0.00724 -0.00187
O17 -0.00368 0.00277 -0.00773
O18 0.00168 -0.00301 0.00227
O19 -0.00526 -0.01750 0.01038
O20 0.00100 0.00115 -0.00564
Mn1 0.00185 0.00573 0.00385
Mn2 0.00010 0.00382 0.00345
Mn3 0.00013 -0.01262 -0.00273
Mn4 0.00071 -0.00199 -0.00291
Sb1 0.00121 0.03382 -0.00241
Sb2 0.00022 -0.00027 0.00095
Sb3 0.04483 -0.05213 -0.01298
Sb4 0.00260 -0.00220 0.00457
Gd1 0.00198 -0.01387 -0.00622
Gd2 0.00317 0.00238 -0.00499
Gd3 0.01559 -0.02546 -0.00994
Gd4 -0.00267 0.00355 0.00022

O1 moved by 0.00000 0.00000 0.01500
O1 0.09729 -0.03725 -0.18284
O2 -0.00183 -0.00006 0.00585
O3 -0.00487 -0.00017 -0.01008
O4 0.00453 -0.00137 0.01281
O5 -0.00354 -0.00778 -0.01122
O6 0.00122 0.00237 0.00616
O7 -0.00523 0.01504 -0.00881
O8 -0.00282 -0.00128 0.00724
O9 -0.00290 0.00090 0.01040
O10 0.00444 -0.00552 -0.00617
O11 0.00409 0.00199 0.00643
O12 0.00315 0.00674 -0.00721
O13 -0.00331 0.00314 0.01028
O14 -0.02560 0.00223 0.04081
O15 -0.00675 0.00574 0.04712
O16 -0.00100 -0.00263 0.00011
O17 0.00838 0.01050 -0.00005
O18 0.00136 -0.00302 0.00396
O19 -0.00428 -0.01238 0.00109
O20 -0.00347 -0.00079 0.00445
Mn1 -0.00080 -0.00288 0.00108
Mn2 0.00057 0.00033 -0.00225
Mn3 -0.00421 -0.00036 0.01267
Mn4 -0.00266 0.00312 -0.00654
Sb1 0.00668 0.00313 0.01918
Sb2 -0.00052 -0.00044 -0.01021
Sb3 -0.05394 0.01641 0.07283
Sb4 0.00284 -0.00300 -0.01882
Gd1 -0.00242 -0.00310 0.01155
Gd2 0.00449 0.01020 -0.01526
Gd3 -0.00964 0.00600 0.02328
Gd4 0.00071 -0.00582 -0.01783

O1 moved by 0.00000 0.00000 -0.01500
O1 -0.09571 0.03729 0.18272
O2 0.00346 -0.00034 -0.00685
O3 0.00321 0.00056 0.00903
O4 -0.00608 0.00097 -0.01375
O5 0.00409 0.00564 0.01226
O6 -0.00064 -0.00021 -0.00522
O7 0.00456 -0.01694 0.00992
O8 0.00221 0.00329 -0.00629
O9 -0.00177 0.00089 -0.00894
O10 0.00016 0.00376 0.00748
O11 0.00062 -0.00021 -0.00499
O12 -0.00784 -0.00853 0.00853
O13 0.00215 0.00236 -0.01074
O14 0.02511 -0.00777 -0.04251
O15 0.00771 -0.00025 -0.04635
O16 0.00217 -0.00280 -0.00051
O17 -0.00754 -0.00779 -0.00142
O18 -0.00040 0.00027 -0.00557
O19 0.00335 0.01527 -0.00263
O20 0.00246 -0.00193 -0.00611
Mn1 0.00185 0.00079 -0.00013
Mn2 -0.00165 0.00173 0.00330
Mn3 0.00229 -0.00123 -0.01367
Mn4 0.00370 -0.00102 0.00765
Sb1 -0.00611 -0.00151 -0.01350
Sb2 0.00000 -0.00117 0.01595
Sb3 0.05528 -0.01544 -0.06710
Sb4 -0.00231 0.00136 0.02457
Gd1 -0.00245 -0.00375 -0.01724
Gd2 0.00008 -0.00422 0.00917
Gd3 0.01337 -0.01109 -0.02883
Gd4 -0.00533 0.01200 0.01177

O5 moved by 0.01500 0.00000 0.00000
O1 0.03168 -0.00075 -0.00423
O2 0.00021 -0.00001 0.00045
O3 0.00092 0.02002 0.00439
O4 -0.00028 -0.00066 0.00203
O5 -0.17300 -0.01734 -0.02100
O6 0.00105 0.00170 0.00109
O7 0.00220 -0.00205 -0.00034
O8 -0.00035 0.00002 0.00122
O9 -0.00304 0.00106 -0.00256
O10 -0.00118 -0.00284 0.00428
O11 0.00269 0.00059 0.00208
O12 0.00938 -0.00778 -0.00887
O13 -0.00058 0.00488 0.00064
O14 0.00853 0.00973 0.01057
O15 0.00224 -0.00136 0.00187
O16 -0.00108 -0.00297 -0.00211
O17 -0.00178 -0.01229 -0.00619
O18 0.00093 -0.00259 -0.00104
O19 0.02433 -0.00315 0.00713
O20 -0.00239 -0.00150 0.00072
Mn1 -0.00322 0.00127 0.00241
Mn2 0.00118 0.00063 0.00262
Mn3 -0.00268 -0.00309 -0.00351
Mn4 0.00063 0.00156 -0.00004
Sb1 0.04635 -0.03115 0.00263
Sb2 -0.00099 -0.00107 0.00105
Sb3 0.05001 0.04457 0.00732
Sb4 -0.00148 -0.00007 0.00068
Gd1 -0.00568 -0.00347 -0.00262
Gd2 0.00466 0.00386 -0.00798
Gd3 0.00949 0.00293 0.01190
Gd4 0.00125 0.00130 -0.00458

O5 moved by -0.01500 0.00000 0.00000
O1 -0.03013 0.00068 0.00341
O2 0.00140 -0.00037 -0.00142
O3 -0.00270 -0.01955 -0.00539
O4 -0.00133 0.00026 -0.00300
O5 0.17322 0.01563 0.02185
O6 -0.00048 0.00039 -0.00013
O7 -0.00273 -0.00006 0.00126
O8 -0.00023 0.00205 -0.00026
O9 -0.00168 0.00071 0.00398
O10 0.00583 0.00123 -0.00297
O11 0.00203 0.00121 -0.00065
O12 -0.01409 0.00617 0.01049
O13 -0.00063 0.00061 -0.00107
O14 -0.00971 -0.01531 -0.01122
O15 -0.00104 0.00673 -0.00230
O16 0.00232 -0.00258 0.00172
O17 0.00265 0.01501 0.00456
O18 0.00002 -0.00015 -0.00053
O19 -0.02551 0.00628 -0.00905
O20 0.00142 -0.00128 -0.00227
Mn1 0.00435 -0.00343 -0.00140
Mn2 -0.00227 0.00144 -0.00162
Mn3 0.00257 0.00060 0.00376
Mn4 0.00042 0.00054 0.00109
Sb1 -0.04632 0.03497 0.00308
Sb2 0.00048 -0.00056 0.00462
Sb3 -0.05078 -0.04533 -0.00157
Sb4 0.00197 -0.00151 0.00497
Gd1 0.00117 -0.00256 -0.00341
Gd2 -0.00014 0.00219 0.00190
Gd3 -0.00423 -0.00881 -0.01690
Gd4 -0.00586 0.00480 -0.00153

O5 moved by 0.00000 0.01500 0.00000
O1 0.00354 0.00141 -0.00719
O2 0.00075 0.00077 -0.00180
O3 0.01997 0.05267 0.01577
O4 -0.00109 -0.00137 0.00177
O5 -0.01062 -0.34803 -0.00727
O6 -0.00037 -0.00028 0.00137
O7 0.00072 0.02259 0.00036
O8 -0.00130 0.00256 0.00035
O9 -0.00148 -0.00191 0.00388
O10 -0.00087 0.02755 -0.02534
O11 0.00255 0.00399 0.00008
O12 -0.01452 0.00351 0.01146
O13 -0.00044 0.00533 0.00236
O14 0.00827 0.00218 0.01265
O15 0.00204 -0.00088 0.00075
O16 -0.00211 0.01918 -0.01704
O17 -0.00545 0.03297 0.01372
O18 0.00174 0.00160 -0.00034
O19 -0.00862 -0.00071 -0.00956
O20 -0.00077 -0.00476 0.00029
Mn1 -0.00078 -0.01601 0.00520
Mn2 -0.00215 0.00077 -0.00473
Mn3 -0.00070 0.01558 0.00049
Mn4 -0.00262 0.00211 0.00677
Sb1 -0.02811 0.07998 0.00495
Sb2 -0.00117 -0.00327 0.00145
Sb3 0.03311 0.09309 0.00333
Sb4 0.00014 0.00142 0.00039
Gd1 0.00093 -0.02619 -0.00539
Gd2 0.00433 0.01570 0.00244
Gd3 0.00620 0.02885 -0.00167
Gd4 -0.00113 -0.01040 -0.00952

O5 moved by 0.00000 -0.01500 0.00000
O1 -0.00209 -0.00080 0.00623
O2 0.00087 -0.00118 0.00077
O3 -0.02084 -0.05085 -0.01622
O4 -0.00056 0.00101 -0.00280
O5 0.02239 0.34707 0.00853
O6 0.00094 0.00235 -0.00043
O7 -0.00127 -0.02470 0.00056
O8 0.00074 -0.00046 0.00060
O9 -0.00323 0.00371 -0.00239
O10 0.00556 -0.02980 0.02757
O11 0.00217 -0.00223 0.00133
O12 0.00962 -0.00539 -0.00978
O13 -0.00073 0.00003 -0.00281
O14 -0.00968 -0.00750 -0.01335
O15 -0.00087 0.00641 -0.00122
O16 0.00325 -0.02434 0.01615
O17 0.00677 -0.03109 -0.01590
O18 -0.00080 -0.00436 -0.00122
O19 0.00752 0.00324 0.00790
O20 -0.00015 0.00203 -0.00190
Mn1 0.00174 0.01403 -0.00417
Mn2 0.00106 0.00134 0.00575
Mn3 -0.00030 -0.01784 0.00042
Mn4 0.00372 -0.00008 -0.00579
Sb1 0.02319 -0.06873 0.00064
Sb2 0.00067 0.00168 0.00428
Sb3 -0.03964 -0.10247 0.00212
Sb4 0.00039 -0.00307 0.00533
Gd1 -0.00560 0.02008 -0.00073
Gd2 0.00025 -0.00957 -0.00854
Gd3 -0.00171 -0.03497 -0.00453
Gd4 -0.00339 0.01644 0.00357

O5 moved by 0.00000 0.00000 0.01500
O1 0.00031 -0.00516 -0.01232
O2 -0.00071 -0.00022 0.00520
O3 0.00243 0.01229 -0.00992
O4 0.00041 -0.00045 0.00628
O5 -0.02273 -0.00895 -0.11160
O6 0.00089 0.00015 0.00570
O7 0.00054 -0.00113 -0.00773
O8 -0.00103 0.00115 0.00574
O9 -0.00396 0.00192 0.01242
O10 0.00227 -0.02450 0.00880
O11 0.00367 0.00165 0.00554
O12 -0.00854 0.01381 -0.00060
O13 -0.00149 0.00539 0.00554
O14 0.01159 0.01459 0.00860
O15 0.00227 -0.00227 0.00690
O16 0.00289 -0.01898 0.00449
O17 -0.00045 0.01477 -0.00504
O18 -0.00001 -0.00180 0.00419
O19 0.00334 -0.00897 -0.00560
O20 -0.00057 -0.00270 0.00761
Mn1 0.00265 0.00013 0.00511
Mn2 -0.00111 0.00014 -0.00676
Mn3 -0.00364 -0.00077 0.01294
Mn4 0.00139 0.00157 -0.00642
Sb1 0.00221 0.00135 0.04652
Sb2 0.00025 -0.00092 -0.00910
Sb3 -0.00077 -0.00017 0.04502
Sb4 0.00042 -0.00050 -0.01365
Gd1 -0.00521 -0.00306 -0.00096
Gd2 -0.00216 0.00654 -0.02078
Gd3 0.01681 0.00461 0.02722
Gd4 -0.00197 0.00051 -0.01335

O5 moved by 0.00000 0.00000 -0.01500
O1 0.00143 0.00556 0.01116
O2 0.00232 -0.00016 -0.00617
O3 -0.00402 -0.01184 0.00881
O4 -0.00202 0.00006 -0.00725
O5 0.02015 0.00688 0.11101
O6 -0.00032 0.00195 -0.00474
O7 -0.00106 -0.00093 0.00863
O8 0.00045 0.00090 -0.00478
O9 -0.00071 -0.00016 -0.01107
O10 0.00246 0.02231 -0.00728
O11 0.00105 0.00013 -0.00408
O12 0.00372 -0.01532 0.00200
O13 0.00031 0.00009 -0.00599
O14 -0.01311 -0.02029 -0.00917
O15 -0.00106 0.00762 -0.00733
O16 -0.00171 0.01384 -0.00505
O17 0.00143 -0.01207 0.00350
O18 0.00096 -0.00094 -0.00576
O19 -0.00434 0.01173 0.00408
O20 -0.00038 -0.00008 -0.00915
Mn1 -0.00158 -0.00222 -0.00411
Mn2 0.00003 0.00191 0.00775
Mn3 0.00324 -0.00163 -0.01231
Mn4 -0.00031 0.00054 0.00746
Sb1 -0.00123 -0.00028 -0.04062
Sb2 -0.00077 -0.00071 0.01476
Sb3 0.00076 0.00244 -0.03924
Sb4 0.00006 -0.00108 0.01931
Gd1 0.00063 -0.00307 -0.00500
Gd2 0.00688 -0.00053 0.01484
Gd3 -0.01062 -0.01024 -0.03142
Gd4 -0.00262 0.00558 0.00724

O9 moved by 0.01500 0.00000 0.00000
O1 0.00202 -0.00019 -0.00106
O2 -0.00287 -0.00682 0.00495
O3 -0.00140 -0.00005 -0.00221
O4 0.04052 -0.00779 -0.00288
O5 -0.00038 -0.00019 -0.00113
O6 0.01199 0.01321 -0.00584
O7 0.00005 -0.00123 -0.00082
O8 -0.00384 -0.00201 0.00067
O9 -0.14944 0.04984 0.06275
O10 0.00245 -0.00071 -0.00055
O11 0.00624 -0.00196 0.00379
O12 -0.00233 -0.00084 -0.00079
O13 -0.00124 0.00263 -0.00033
O14 0.01625 -0.00001 -0.00481
O15 0.00033 0.00246 -0.00316
O16 -0.00052 -0.00818 -0.00529
O17 -0.00119 0.00038 -0.00194
O18 0.00005 -0.00097 -0.00128
O19 0.00515 0.00380 -0.00389
O20 -0.00277 -0.00050 0.00546
Mn1 0.00130 -0.00015 0.00085
Mn2 -0.00310 0.00093 0.00035
Mn3 0.00924 -0.00323 0.01278
Mn4 -0.00088 0.00053 0.00289
Sb1 -0.00104 0.00084 0.00825
Sb2 0.00497 -0.00297 -0.00129
Sb3 0.00041 0.00024 0.00623
Sb4 0.05306 -0.01224 -0.05357
Gd1 -0.00194 -0.00234 -0.00085
Gd2 0.02489 -0.01541 -0.00802
Gd3 0.00314 -0.00368 -0.00114
Gd4 -0.00914 -0.00340 -0.00811

O9 moved by -0.01500 0.00000 0.00000
O1 -0.00043 0.00061 0.00007
O2 0.00466 0.00648 -0.00604
O3 -0.00023 0.00045 0.00125
O4 -0.04187 0.00703 0.00140
O5 0.00098 -0.00193 0.00211
O6 -0.01148 -0.01093 0.00642
O7 -0.00061 -0.00084 0.00180
O8 0.00317 0.00441 0.00048
O9 0.14782 -0.04946 -0.05914
O10 0.00226 -0.00107 0.00199
O11 -0.00159 0.00387 -0.00242
O12 -0.00237 -0.00094 0.00226
O13 0.00004 0.00282 -0.00012
O14 -0.01759 -0.00563 0.00465
O15 0.00081 0.00300 0.00273
O16 0.00179 0.00286 0.00494
O17 0.00222 0.00246 0.00025
O18 0.00089 -0.00177 -0.00032
O19 -0.00618 -0.00104 0.00250
O20 0.00190 -0.00228 -0.00689
Mn1 -0.00021 -0.00198 0.00014
Mn2 0.00196 0.00119 0.00069
Mn3 -0.01026 0.00109 -0.01107
Mn4 0.00188 0.00152 -0.00184
Sb1 0.00151 0.00075 -0.00269
Sb2 -0.00534 0.00120 0.00710
Sb3 -0.00101 0.00141 -0.00063
Sb4 -0.05184 0.01011 0.05613
Gd1 -0.00263 -0.00375 -0.00524
Gd2 -0.02397 0.02339 0.00234
Gd3 0.00149 -0.00238 -0.00498
Gd4 0.00421 0.00936 0.00213

O9 moved by 0.00000 0.01500 0.00000
O1 0.00081 -0.00031 -0.00051
O2 -0.00076 0.02000 -0.00823
O3 -0.00025 0.00126 0.00061
O4 -0.00566 -0.00556 0.00413
O5 0.00047 -0.00387 0.00152
O6 0.00730 0.00546 -0.01416
O7 0.00002 0.00208 0.00124
O8 -0.00235 0.02949 0.02358
O9 0.04805 -0.08656 -0.02763
O10 0.00253 -0.00145 0.00058
O11 0.00525 0.00941 0.00094
O12 -0.00240 -0.00071 0.00165
O13 -0.00067 0.00660 -0.00034
O14 -0.00021 -0.00742 -0.00312
O15 0.00071 0.00089 0.00200
O16 -0.00074 0.00614 0.00413
O17 0.00310 0.00591 -0.01091
O18 -0.00082 0.00250 -0.00056
O19 0.00085 0.00332 0.00631
O20 -0.00029 -0.00714 -0.00396
Mn1 0.00063 -0.00733 -0.00055
Mn2 -0.00187 -0.00053 0.00374
Mn3 -0.00231 0.00784 -0.00250
Mn4 -0.00123 0.00258 -0.00368
Sb1 -0.00179 -0.00085 -0.00325
Sb2 0.00249 -0.02607 0.00838
Sb3 -0.00343 0.00328 0.00610
Sb4 -0.01112 0.03900 0.02252
Gd1 -0.00146 -0.00494 -0.00456
Gd2 -0.02004 0.02671 -0.00196
Gd3 0.00242 -0.00135 -0.00355
Gd4 -0.01722 -0.01841 0.00205

O9 moved by 0.00000 -0.01500 0.00000
O1 0.00081 0.00072 -0.00051
O2 0.00226 -0.02012 0.00705
O3 -0.00137 -0.00087 -0.00159
O4 0.00402 0.00532 -0.00516
O5 0.00011 0.00176 -0.00056
O6 -0.00665 -0.00344 0.01496
O7 -0.00060 -0.00415 -0.00028
O8 0.00171 -0.02785 -0.02324
O9 -0.05119 0.08781 0.02921
O10 0.00217 -0.00032 0.00086
O11 -0.00058 -0.00767 0.00045
O12 -0.00230 -0.00107 -0.00021
O13 -0.00051 -0.00123 -0.00016
O14 -0.00102 0.00204 0.00267
O15 0.00046 0.00458 -0.00239
O16 0.00188 -0.01152 -0.00450
O17 -0.00218 -0.00313 0.00947
O18 0.00178 -0.00525 -0.00105
O19 -0.00180 -0.00060 -0.00784
O20 -0.00065 0.00435 0.00249
Mn1 0.00043 0.00523 0.00149
Mn2 0.00079 0.00268 -0.00270
Mn3 0.00111 -0.00983 0.00328
Mn4 0.00232 -0.00058 0.00470
Sb1 0.00231 0.00248 0.00889
Sb2 -0.00310 0.02451 -0.00254
Sb3 0.00294 -0.00169 -0.00040
Sb4 0.01141 -0.04018 -0.01634
Gd1 -0.00314 -0.00116 -0.00148
Gd2 0.02364 -0.02027 -0.00391
Gd3 0.00219 -0.00470 -0.00254
Gd4 0.01273 0.02414 -0.00812

O9 moved by 0.00000 0.00000 0.01500
O1 0.00051 -0.00025 0.00913
O2 0.00524 -0.00196 -0.00829
O3 0.00068 -0.00019 0.00519
O4 -0.00661 0.00357 -0.00718
O5 -0.00302 0.00209 0.01226
O6 -0.00927 -0.00942 -0.00081
O7 -0.00165 -0.00167 0.00526
O8 -0.00393 0.02716 0.00850
O9 0.05373 -0.02564 -0.27965
O10 0.00362 -0.00076 0.01129
O11 -0.00072 0.00113 -0.00873
O12 -0.00388 -0.00181 0.01011
O13 -0.00206 0.00208 0.00546
O14 0.00013 -0.01030 0.00178
O15 -0.00153 0.00453 0.01004
O16 -0.00139 0.00279 -0.00260
O17 -0.00562 -0.01384 0.01169
O18 0.00074 -0.00169 0.00130
O19 0.00768 0.00978 0.00468
O20 0.00276 -0.00547 0.02709
Mn1 -0.00152 -0.00092 0.00242
Mn2 -0.00289 0.00707 -0.00420
Mn3 0.01002 -0.00243 0.03083
Mn4 -0.00296 -0.00415 -0.00692
Sb1 -0.00003 -0.00335 -0.00922
Sb2 0.00426 -0.00406 0.01070
Sb3 0.00350 0.00389 -0.01576
Sb4 -0.05275 0.02169 0.15758
Gd1 -0.00226 -0.00211 -0.01649
Gd2 0.00283 -0.00086 0.03268
Gd3 0.00598 -0.00247 -0.02213
Gd4 0.00039 0.00753 0.02396

O9 moved by 0.00000 0.00000 -0.01500
O1 0.00111 0.00064 -0.01022
O2 -0.00366 0.00149 0.00745
O3 -0.00232 0.00058 -0.00623
O4 0.00522 -0.00401 0.00647
O5 0.00352 -0.00418 -0.01123
O6 0.01010 0.01182 0.00178
O7 0.00108 -0.00041 -0.00435
O8 0.00333 -0.02574 -0.00758
O9 -0.06830 0.03127 0.29170
O10 0.00108 -0.00104 -0.00989
O11 0.00549 0.00064 0.01021
O12 -0.00083 0.00006 -0.00871
O13 0.00089 0.00337 -0.00591
O14 -0.00135 0.00483 -0.00231
O15 0.00271 0.00089 -0.01040
O16 0.00253 -0.00820 0.00203
O17 0.00656 0.01642 -0.01322
O18 0.00022 -0.00105 -0.00286
O19 -0.00859 -0.00702 -0.00637
O20 -0.00410 0.00292 -0.02958
Mn1 0.00259 -0.00117 -0.00136
Mn2 0.00184 -0.00509 0.00518
Mn3 -0.00929 -0.00009 -0.02590
Mn4 0.00410 0.00632 0.00791
Sb1 0.00059 0.00492 0.01504
Sb2 -0.00477 0.00246 -0.00516
Sb3 -0.00398 -0.00222 0.02155
Sb4 0.06099 -0.02605 -0.16601
Gd1 -0.00233 -0.00396 0.01047
Gd2 0.00212 0.00690 -0.03866
Gd3 -0.00147 -0.00364 0.01616
Gd4 -0.00510 -0.00166 -0.02998

O13 moved by 0.01500 0.00000 0.00000
O1 0.00373 0.00589 -0.00322
O2 0.00410 -0.00004 -0.02581
O3 -0.00553 -0.00121 0.00674
O4 -0.00019 -0.00023 0.00109
O5 0.00031 -0.00091 -0.00044
O6 0.00940 -0.00801 0.01294
O7 0.00134 -0.00247 -0.00119
O8 -0.00198 -0.00171 -0.00187
O9 -0.00300 0.00080 -0.00077
O10 0.00121 -0.00218 0.00266
O11 0.00211 0.00076 0.00281
O12 0.01456 -0.00135 0.00129
O13 -0.19837 -0.07695 -0.02925
O14 -0.00029 -0.00278 -0.00146
O15 -0.00140 0.00523 0.00177
O16 0.00143 -0.00241 -0.00199
O17 0.00035 0.00110 -0.00134
O18 0.05695 0.02066 0.01112
O19 -0.00043 0.00188 -0.00080
O20 -0.00583 0.01441 -0.00585
Mn1 0.00131 -0.00033 0.00063
Mn2 0.04476 0.02314 -0.01006
Mn3 -0.00022 -0.00140 0.00162
Mn4 -0.00538 -0.00269 0.00135
Sb1 -0.00120 -0.00032 0.00213
Sb2 0.05244 0.01305 0.05742
Sb3 -0.00257 0.00142 0.00396
Sb4 0.00962 0.00195 0.00398
Gd1 0.01887 0.01546 -0.01732
Gd2 -0.00207 -0.00076 -0.00185
Gd3 0.01084 -0.00601 -0.00547
Gd4 -0.00492 0.00601 -0.00283

O13 moved by -0.01500 0.00000 0.00000
O1 -0.00213 -0.00551 0.00225
O2 -0.00225 -0.00034 0.02489
O3 0.00402 0.00161 -0.00772
O4 -0.00144 -0.00014 -0.00208
O5 0.00027 -0.00121 0.00136
O6 -0.00884 0.00994 -0.01176
O7 -0.00194 0.00043 0.00214
O8 0.00142 0.00365 0.00273
O9 -0.00172 0.00096 0.00218
O10 0.00352 0.00044 -0.00126
O11 0.00259 0.00101 -0.00142
O12 -0.01928 -0.00054 -0.00019
O13 0.20145 0.08308 0.02545
O14 -0.00089 -0.00266 0.00100
O15 0.00257 0.00020 -0.00225
O16 -0.00025 -0.00302 0.00150
O17 0.00059 0.00165 -0.00026
O18 -0.05496 -0.02243 -0.01214
O19 -0.00051 0.00087 -0.00082
O20 0.00505 -0.01715 0.00431
Mn1 -0.00023 -0.00176 0.00039
Mn2 -0.05125 -0.02331 0.01243
Mn3 -0.00087 -0.00069 -0.00061
Mn4 0.00642 0.00467 -0.00034
Sb1 0.00167 0.00190 0.00372
Sb2 -0.05309 -0.01422 -0.04980
Sb3 0.00209 0.00020 0.00176
Sb4 -0.00903 -0.00352 0.00172
Gd1 -0.02361 -0.02097 0.01078
Gd2 0.00662 0.00678 -0.00417
Gd3 -0.00628 -0.00005 -0.00059
Gd4 0.00029 0.00010 -0.00320

O13 moved by 0.00000 0.01500 0.00000
O1 -0.00471 0.01642 -0.00017
O2 0.00203 -0.01088 -0.00575
O3 -0.00295 -0.01015 0.00249
O4 -0.00049 0.00434 -0.00058
O5 0.00238 0.00161 0.00307
O6 -0.01217 0.00599 -0.01692
O7 0.00381 -0.00474 -0.00454
O8 -0.00050 0.02289 0.01711
O9 -0.00245 0.00483 0.00007
O10 -0.00322 0.00796 -0.00481
O11 0.00261 -0.00098 0.00247
O12 -0.00516 -0.00558 0.00834
O13 -0.08124 -0.14118 -0.00075
O14 -0.00052 -0.00155 -0.00002
O15 -0.00189 0.01356 0.00019
O16 0.00090 -0.00412 -0.00063
O17 0.00082 0.00175 -0.00173
O18 0.02737 -0.00016 0.00874
O19 0.00010 0.00110 0.00020
O20 0.00629 0.03393 -0.01360
Mn1 0.00116 0.00032 0.00047
Mn2 0.01719 0.02024 -0.00239
Mn3 -0.00028 -0.00222 0.00052
Mn4 0.00177 -0.01249 -0.00019
Sb1 0.00057 0.00642 -0.00272
Sb2 0.01397 0.04580 0.03052
Sb3 0.00067 -0.00403 0.00795
Sb4 0.00229 -0.02465 0.01139
Gd1 0.01887 0.03312 -0.02230
Gd2 0.00374 0.00309 0.00098
Gd3 0.00970 -0.00425 -0.01063
Gd4 -0.00066 0.00361 -0.00678

O13 moved by 0.00000 -0.01500 0.00000
O1 0.00646 -0.01606 -0.00095
O2 -0.00015 0.01059 0.00425
O3 0.00127 0.01056 -0.00350
O4 -0.00114 -0.00470 -0.00041
O5 -0.00189 -0.00368 -0.00222
O6 0.01287 -0.00369 0.01795
O7 -0.00428 0.00255 0.00535
O8 -0.00012 -0.02063 -0.01571
O9 -0.00226 -0.00300 0.00135
O10 0.00782 -0.00969 0.00618
O11 0.00207 0.00272 -0.00117
O12 0.00046 0.00389 -0.00679
O13 0.07874 0.14712 0.00288
O14 -0.00064 -0.00388 -0.00053
O15 0.00313 -0.00813 -0.00053
O16 0.00029 -0.00132 0.00004
O17 0.00012 0.00099 0.00008
O18 -0.02626 -0.00301 -0.01013
O19 -0.00102 0.00166 -0.00183
O20 -0.00760 -0.03742 0.01238
Mn1 -0.00008 -0.00239 0.00063
Mn2 -0.01867 -0.01806 0.00339
Mn3 -0.00081 0.00011 0.00057
Mn4 -0.00059 0.01464 0.00113
Sb1 -0.00003 -0.00478 0.00848
Sb2 -0.01435 -0.04773 -0.02470
Sb3 -0.00120 0.00564 -0.00209
Sb4 -0.00193 0.02292 -0.00585
Gd1 -0.02217 -0.03751 0.01417
Gd2 0.00081 0.00282 -0.00685
Gd3 -0.00495 -0.00315 0.00355
Gd4 -0.00392 0.00262 0.00087

O13 moved by 0.00000 0.00000 0.01500
O1 -0.00716 -0.00434 0.00997
O2 -0.02140 -0.00498 0.04180
O3 0.00624 0.00206 0.04560
O4 -0.00024 -0.00180 -0.00022
O5 0.00114 0.00153 0.00625
O6 0.01135 -0.01215 0.00937
O7 -0.00239 -0.00005 0.00760
O8 0.00159 0.01786 0.00525
O9 -0.00245 0.00079 0.00639
O10 0.00746 -0.00520 -0.00157
O11 0.00528 0.00309 0.01088
O12 -0.00706 0.00200 0.00283
O13 -0.03181 -0.00156 -0.31726
O14 -0.00182 -0.00298 0.00971
O15 -0.00141 0.00308 -0.01302
O16 0.00233 -0.00238 0.01560
O17 0.00111 0.00120 0.00559
O18 0.01407 0.00896 -0.01424
O19 -0.00173 0.00227 0.00666
O20 -0.00213 -0.00789 -0.01098
Mn1 0.00222 -0.00027 -0.01113
Mn2 -0.01536 -0.00151 0.02325
Mn3 -0.00117 -0.00104 -0.00780
Mn4 0.00081 -0.00248 0.01056
Sb1 -0.00838 -0.00300 -0.01577
Sb2 0.04822 0.02848 0.16863
Sb3 0.00379 0.00061 -0.00938
Sb4 -0.00050 0.00184 0.01167
Gd1 -0.01333 -0.01592 0.03063
Gd2 0.00508 0.01130 -0.02024
Gd3 0.00736 -0.01264 0.01191
Gd4 0.00030 -0.00488 -0.01854

O13 moved by 0.00000 0.00000 -0.01500
O1 0.00881 0.00479 -0.01104
O2 0.02209 0.00440 -0.04152
O3 -0.00801 -0.00172 -0.04787
O4 -0.00137 0.00138 -0.00084
O5 -0.00056 -0.00364 -0.00527
O6 -0.01044 0.01385 -0.00840
O7 0.00178 -0.00202 -0.00662
O8 -0.00224 -0.01532 -0.00429
O9 -0.00224 0.00098 -0.00499
O10 -0.00277 0.00342 0.00307
O11 -0.00062 -0.00130 -0.00956
O12 0.00240 -0.00380 -0.00126
O13 0.02311 0.00219 0.30403
O14 0.00063 -0.00247 -0.01013
O15 0.00260 0.00236 0.01256
O16 -0.00116 -0.00305 -0.01607
O17 -0.00017 0.00156 -0.00714
O18 -0.01293 -0.01176 0.01224
O19 0.00080 0.00048 -0.00820
O20 0.00115 0.00543 0.00916
Mn1 -0.00117 -0.00183 0.01212
Mn2 0.01443 0.00360 -0.02232
Mn3 0.00010 -0.00105 0.00880
Mn4 0.00024 0.00460 -0.00951
Sb1 0.00895 0.00464 0.02136
Sb2 -0.04210 -0.02626 -0.14817
Sb3 -0.00432 0.00100 0.01503
Sb4 0.00109 -0.00348 -0.00577
Gd1 0.00982 0.01149 -0.03752
Gd2 -0.00046 -0.00510 0.01415
Gd3 -0.00261 0.00576 -0.01848
Gd4 -0.00484 0.01085 0.01247

O17 moved by 0.01500 0.00000 0.00000
O1 0.01689 0.00440 0.00753
O2 -0.00090 0.00099 0.00038
O3 -0.00459 -0.00455 0.00327
O4 0.00138 -0.00168 0.00244
O5 -0.00183 -0.00719 -0.00050
O6 0.00073 -0.00024 -0.00002
O7 0.02449 0.00681 -0.00321
O8 -0.00219 0.00074 0.00056
O9 -0.00409 0.00350 -0.00532
O10 0.00008 -0.00071 -0.00273
O11 0.00805 -0.00045 -0.00747
O12 -0.00277 0.00039 0.00098
O13 -0.00071 0.00306 0.00041
O14 0.05481 -0.02905 0.01291
O15 0.00063 0.00216 0.00103
O16 -0.00477 0.00430 0.00142
O17 -0.22006 0.04842 0.05806
O18 0.00147 -0.00054 -0.00162
O19 0.00347 -0.00043 -0.00010
O20 -0.00136 -0.00206 -0.00195
Mn1 0.01145 -0.01327 -0.00478
Mn2 -0.00072 0.00101 0.00033
Mn3 0.00969 0.02030 -0.00173
Mn4 -0.00018 0.00136 0.00136
Sb1 0.00051 -0.00262 0.00288
Sb2 0.00230 -0.00090 0.00637
Sb3 0.09604 -0.03682 -0.05040
Sb4 -0.00229 0.00075 0.00472
Gd1 -0.00374 -0.00114 -0.01097
Gd2 0.00407 0.00880 -0.00506
Gd3 0.00440 -0.00352 -0.00538
Gd4 0.00973 -0.00182 -0.00340

O17 moved by -0.01500 0.00000 0.00000
O1 -0.01513 -0.00388 -0.00839
O2 0.00253 -0.00138 -0.00138
O3 0.00293 0.00501 -0.00435
O4 -0.00299 0.00128 -0.00349
O5 0.00259 0.00502 0.00138
O6 -0.00018 0.00230 0.00096
O7 -0.02535 -0.00934 0.00448
O8 0.00162 0.00136 0.00037
O9 -0.00068 -0.00178 0.00686
O10 0.00475 -0.00107 0.00412
O11 -0.00327 0.00220 0.00880
O12 -0.00193 -0.00221 0.00046
O13 -0.00047 0.00236 -0.00086
O14 -0.05711 0.02459 -0.01410
O15 0.00055 0.00328 -0.00149
O16 0.00611 -0.00958 -0.00187
O17 0.22873 -0.05074 -0.06486
O18 -0.00051 -0.00220 0.00003
O19 -0.00442 0.00318 -0.00149
O20 0.00043 -0.00071 0.00037
Mn1 -0.00985 0.01010 0.00562
Mn2 -0.00037 0.00107 0.00068
Mn3 -0.01013 -0.02101 0.00249
Mn4 0.00124 0.00072 -0.00031
Sb1 -0.00020 0.00442 0.00287
Sb2 -0.00279 -0.00070 -0.00063
Sb3 -0.10410 0.04254 0.06262
Sb4 0.00284 -0.00239 0.00098
Gd1 -0.00073 -0.00495 0.00486
Gd2 0.00043 -0.00279 -0.00096
Gd3 0.00024 -0.00257 -0.00066
Gd4 -0.01478 0.00783 -0.00310

O17 moved by 0.00000 0.01500 0.00000
O1 0.00614 -0.00114 0.00865
O2 0.00121 0.00147 0.00115
O3 0.00213 0.01906 -0.01420
O4 0.00169 -0.00279 -0.00107
O5 -0.01352 0.03140 0.01412
O6 0.00150 0.00402 0.00090
O7 0.00441 -0.00297 -0.00987
O8 -0.00040 -0.00236 0.00179
O9 -0.00338 0.00540 -0.01448
O10 0.00327 -0.00667 0.00487
O11 -0.00002 0.00286 0.00909
O12 -0.00278 0.00301 0.00105
O13 -0.00086 0.00310 -0.00040
O14 -0.02221 -0.00143 -0.01065
O15 0.00009 0.00242 0.00067
O16 0.01622 0.03259 0.00629
O17 0.04854 -0.20746 -0.03051
O18 -0.00035 -0.00197 0.00117
O19 0.00129 0.01144 -0.00142
O20 -0.00115 -0.00057 -0.00214
Mn1 -0.01458 0.02741 0.00549
Mn2 -0.00061 -0.00025 -0.00010
Mn3 0.02537 0.04412 -0.00605
Mn4 0.00118 0.00212 -0.00135
Sb1 -0.00286 -0.02714 0.01384
Sb2 -0.00195 -0.00196 -0.00302
Sb3 -0.04082 0.05737 0.03035
Sb4 -0.00319 0.00127 0.00695
Gd1 -0.00145 0.00410 0.00358
Gd2 0.00155 -0.01048 -0.00295
Gd3 0.00144 -0.00978 -0.00673
Gd4 -0.00588 0.02381 -0.00500

O17 moved by 0.00000 -0.01500 0.00000
O1 -0.00442 0.00146 -0.00965
O2 0.00040 -0.00183 -0.00215
O3 -0.00369 -0.01878 0.01344
O4 -0.00329 0.00237 0.00007
O5 0.01378 -0.03265 -0.01273
O6 -0.00094 -0.00193 0.00004
O7 -0.00501 0.00098 0.01083
O8 -0.00018 0.00443 -0.00084
O9 -0.00130 -0.00364 0.01578
O10 0.00149 0.00482 -0.00350
O11 0.00481 -0.00106 -0.00772
O12 -0.00198 -0.00474 0.00041
O13 -0.00031 0.00235 -0.00004
O14 0.02086 -0.00428 0.01006
O15 0.00110 0.00299 -0.00112
O16 -0.01534 -0.03876 -0.00703
O17 -0.05050 0.21030 0.02898
O18 0.00131 -0.00076 -0.00275
O19 -0.00232 -0.00868 -0.00021
O20 0.00020 -0.00221 0.00054
Mn1 0.01779 -0.03246 -0.00506
Mn2 -0.00048 0.00232 0.00110
Mn3 -0.02394 -0.04279 0.00655
Mn4 -0.00012 -0.00003 0.00241
Sb1 0.00354 0.02855 -0.00816
Sb2 0.00145 0.00032 0.00873
Sb3 0.03906 -0.05573 -0.02362
Sb4 0.00369 -0.00285 -0.00124
Gd1 -0.00310 -0.01026 -0.00955
Gd2 0.00307 0.01662 -0.00303
Gd3 0.00310 0.00376 0.00062
Gd4 0.00126 -0.01785 -0.00116

O17 moved by 0.00000 0.00000 0.01500
O1 0.00681 0.00718 0.00011
O2 -0.00012 0.00278 0.00427
O3 -0.00076 -0.01124 0.00134
O4 0.00224 -0.00506 0.00478
O5 -0.00506 0.01380 -0.00387
O6 0.00003 0.00060 0.00545
O7 -0.00845 -0.00982 -0.00444
O8 -0.00176 -0.00004 0.00883
O9 -0.00343 -0.00918 0.01316
O10 -0.00394 0.00240 0.02942
O11 0.00552 0.00789 0.00625
O12 -0.00282 -0.00113 0.00276
O13 -0.00113 0.00179 0.00612
O14 0.01112 -0.01219 -0.01335
O15 0.00059 0.00374 0.00718
O16 0.00569 0.01030 -0.01020
O17 0.06470 -0.02925 -0.13122
O18 -0.00035 -0.00334 0.00698
O19 -0.00119 0.00075 -0.00731
O20 0.00069 -0.00003 0.00669
Mn1 -0.00040 -0.00070 0.01518
Mn2 -0.00043 0.00099 -0.00500
Mn3 -0.00439 -0.00454 0.01540
Mn4 0.00315 0.00057 -0.01195
Sb1 0.00568 0.00341 0.01844
Sb2 -0.00036 -0.00223 -0.01299
Sb3 -0.05305 0.02650 0.08661
Sb4 0.00100 -0.00016 -0.01390
Gd1 -0.01251 0.00527 -0.02061
Gd2 0.00006 0.00369 -0.00119
Gd3 0.00013 -0.00649 -0.00958
Gd4 -0.00723 0.00373 0.00666

O17 moved by 0.00000 0.00000 -0.01500
O1 -0.00502 -0.00672 -0.00126
O2 0.00173 -0.00325 -0.00527
O3 -0.00086 0.01148 -0.00238
O4 -0.00392 0.00479 -0.00577
O5 0.00568 -0.01581 0.00467
O6 0.00055 0.00148 -0.00451
O7 0.00773 0.00764 0.00523
O8 0.00123 0.00215 -0.00793
O9 -0.00124 0.01120 -0.01176
O10 0.00841 -0.00405 -0.02725
O11 -0.00087 -0.00627 -0.00480
O12 -0.00186 -0.00064 -0.00140
O13 -0.00005 0.00361 -0.00662
O14 -0.01213 0.00669 0.01314
O15 0.00060 0.00172 -0.00768
O16 -0.00446 -0.01568 0.00994
O17 -0.05811 0.03027 0.12873
O18 0.00129 0.00058 -0.00858
O19 0.00019 0.00196 0.00571
O20 -0.00163 -0.00271 -0.00828
Mn1 0.00137 -0.00120 -0.01426
Mn2 -0.00065 0.00111 0.00605
Mn3 0.00312 0.00221 -0.01427
Mn4 -0.00203 0.00148 0.01296
Sb1 -0.00516 -0.00180 -0.01266
Sb2 -0.00014 0.00068 0.01880
Sb3 0.04820 -0.02288 -0.07876
Sb4 -0.00049 -0.00151 0.01961
Gd1 0.00777 -0.01124 0.01458
Gd2 0.00455 0.00247 -0.00505
Gd3 0.00444 0.00038 0.00364
Gd4 0.00175 0.00185 -0.01458

Mn1 moved by 0.01500 0.00000 0.00000
O1 0.00334 -0.00111 -0.00183
O2 0.00170 -0.00003 -0.00365
O3 0.00662 0.00090 0.00285
O4 -0.00263 -0.00082 -0.00160
O5 -0.00349 -0.00227 0.00257
O6 0.00039 0.00419 0.00132
O7 -0.00239 -0.00063 0.00430
O8 0.00143 -0.00056 0.00104
O9 -0.00161 0.00099 -0.00134
O10 -0.00018 -0.00222 0.00308
O11 0.01217 0.00264 -0.00922
O12 -0.00374 0.00089 -0.00283
O13 0.00018 0.00333 0.00146
O14 -0.00650 -0.00392 0.00005
O15 0.00091 0.00246 0.00040
O16 0.04583 0.01419 0.01397
O17 0.01085 -0.01423 -0.00156
O18 -0.00023 -0.00203 0.00178
O19 0.00972 -0.02398 0.00310
O20 -0.00064 -0.00144 -0.00090
Mn1 -0.18762 0.02827 -0.00689
Mn2 0.00081 0.00091 0.00082
Mn3 -0.00898 -0.00509 0.00029
Mn4 0.00080 0.00156 0.00026
Sb1 0.07959 -0.00206 -0.00391
Sb2 -0.00819 -0.00343 -0.00436
Sb3 0.02391 0.00867 -0.00204
Sb4 -0.00039 -0.00062 0.00379
Gd1 -0.01223 -0.00577 -0.00283
Gd2 0.01636 0.00512 -0.00186
Gd3 -0.00213 0.00019 -0.00448
Gd4 0.02636 -0.00412 0.00825

Mn1 moved by -0.01500 0.00000 0.00000
O1 -0.00168 0.00148 0.00082
O2 -0.00012 -0.00037 0.00271
O3 -0.00843 -0.00061 -0.00367
O4 0.00103 0.00044 0.00061
O5 0.00408 0.00024 -0.00166
O6 0.00018 -0.00215 -0.00038
O7 0.00286 -0.00104 -0.00259
O8 -0.00202 0.00266 -0.00010
O9 -0.00312 0.00080 0.00277
O10 0.00489 0.00044 -0.00165
O11 -0.00733 -0.00079 0.01004
O12 -0.00098 -0.00265 0.00424
O13 -0.00136 0.00209 -0.00192
O14 0.00530 -0.00156 -0.00051
O15 0.00027 0.00298 -0.00087
O16 -0.05019 -0.02174 -0.01586
O17 -0.01045 0.01810 0.00022
O18 0.00119 -0.00072 -0.00340
O19 -0.01011 0.02528 -0.00442
O20 -0.00029 -0.00131 -0.00069
Mn1 0.19347 -0.02776 0.00790
Mn2 -0.00191 0.00118 0.00021
Mn3 0.00791 0.00298 0.00071
Mn4 0.00028 0.00051 0.00078
Sb1 -0.07921 0.00275 0.01074
Sb2 0.00777 0.00185 0.01024
Sb3 -0.02433 -0.00683 0.00779
Sb4 0.00090 -0.00099 0.00193
Gd1 0.00759 -0.00034 -0.00330
Gd2 -0.01187 0.00081 -0.00433
Gd3 0.00672 -0.00626 -0.00158
Gd4 -0.03103 0.01051 -0.01476

Mn1 moved by 0.00000 0.01500 0.00000
O1 -0.00006 -0.00661 -0.00238
O2 0.00095 0.00281 -0.00258
O3 -0.00036 0.01184 -0.00001
O4 -0.00079 -0.00296 0.00020
O5 0.00266 -0.01610 0.00162
O6 -0.00024 0.00211 -0.00005
O7 0.00161 0.01569 0.00092
O8 -0.00070 0.00079 0.00135
O9 -0.00142 -0.00539 0.00089
O10 0.00223 -0.00248 -0.00540
O11 0.00449 0.00970 -0.00036
O12 -0.00188 0.00067 0.00593
O13 0.00013 0.00407 0.00055
O14 0.00305 -0.01630 0.00333
O15 0.00095 0.00156 -0.00024
O16 0.02355 0.01652 0.00230
O17 -0.01231 0.03281 -0.00027
O18 0.00016 -0.00029 -0.00036
O19 -0.01986 0.04304 -0.00388
O20 -0.00049 -0.00267 -0.00073
Mn1 0.02863 -0.13388 0.00860
Mn2 -0.00068 0.00064 -0.00053
Mn3 0.00351 0.03039 0.00109
Mn4 0.00001 0.00155 0.00170
Sb1 -0.00763 -0.01524 -0.02728
Sb2 -0.00319 -0.00479 0.00197
Sb3 -0.01278 0.02305 0.02065
Sb4 -0.00074 0.00207 0.00356
Gd1 -0.00251 -0.00982 0.00811
Gd2 -0.00072 0.01605 0.01099
Gd3 0.00333 0.00436 -0.00946
Gd4 -0.00890 -0.00319 -0.02026

Mn1 moved by 0.00000 -0.01500 0.00000
O1 0.00166 0.00701 0.00129
O2 0.00063 -0.00323 0.00155
O3 -0.00129 -0.01144 -0.00089
O4 -0.00084 0.00259 -0.00120
O5 -0.00204 0.01394 -0.00073
O6 0.00079 -0.00008 0.00098
O7 -0.00207 -0.01774 0.00006
O8 0.00011 0.00136 -0.00042
O9 -0.00326 0.00716 0.00063
O10 0.00248 0.00073 0.00675
O11 0.00017 -0.00797 0.00196
O12 -0.00287 -0.00249 -0.00454
O13 -0.00130 0.00135 -0.00100
O14 -0.00431 0.01084 -0.00375
O15 0.00023 0.00389 -0.00024
O16 -0.02284 -0.02178 -0.00281
O17 0.01111 -0.02706 -0.00078
O18 0.00080 -0.00245 -0.00127
O19 0.02150 -0.04387 0.00288
O20 -0.00043 -0.00010 -0.00085
Mn1 -0.02757 0.13209 -0.00904
Mn2 -0.00041 0.00146 0.00157
Mn3 -0.00457 -0.03242 -0.00009
Mn4 0.00106 0.00051 -0.00065
Sb1 0.00831 0.01730 0.03297
Sb2 0.00274 0.00321 0.00394
Sb3 0.01217 -0.02144 -0.01475
Sb4 0.00128 -0.00369 0.00207
Gd1 -0.00207 0.00357 -0.01415
Gd2 0.00534 -0.00983 -0.01712
Gd3 0.00123 -0.01037 0.00351
Gd4 0.00425 0.00893 0.01411

Mn1 moved by 0.00000 0.00000 0.01500
O1 0.00086 -0.00313 0.00014
O2 -0.00332 -0.00362 -0.00758
O3 0.00048 0.00309 0.01366
O4 -0.00092 0.00279 -0.00329
O5 0.00220 0.00367 0.00512
O6 -0.00029 -0.00521 -0.00646
O7 0.00368 -0.00086 0.01333
O8 -0.00240 0.00626 -0.00677
O9 -0.00199 -0.00013 0.00256
O10 0.00255 -0.00413 -0.00393
O11 -0.00869 -0.00183 0.02716
O12 0.00000 0.00332 -0.00668
O13 -0.00047 0.00263 -0.01185
O14 0.00025 -0.00205 0.00978
O15 -0.00053 0.00269 -0.00854
O16 0.01194 0.00020 0.02268
O17 -0.00470 0.00656 0.01390
O18 0.00131 0.00051 -0.01326
O19 0.00153 -0.00477 0.01397
O20 -0.00029 -0.00077 -0.00632
Mn1 -0.00770 0.00756 -0.12170
Mn2 -0.00085 0.00208 0.01038
Mn3 -0.00033 -0.00046 -0.00817
Mn4 0.00028 -0.00013 0.00734
Sb1 -0.00851 -0.02699 -0.01613
Sb2 0.00773 0.00264 0.04453
Sb3 0.00247 0.01656 -0.00432
Sb4 0.00180 -0.00200 0.01209
Gd1 0.00268 0.01012 0.03189
Gd2 -0.00045 0.01607 -0.00815
Gd3 0.00338 -0.01293 0.01040
Gd4 -0.00170 -0.01777 -0.00577

Mn1 moved by 0.00000 0.00000 -0.01500
O1 0.00076 0.00350 -0.00107
O2 0.00504 0.00327 0.00662
O3 -0.00295 -0.00321 -0.01268
O4 -0.00073 -0.00319 0.00226
O5 -0.00161 -0.00570 -0.00409
O6 0.00084 0.00734 0.00742
O7 -0.00359 -0.00093 -0.01191
O8 0.00185 -0.00422 0.00774
O9 -0.00271 0.00191 -0.00122
O10 0.00220 0.00232 0.00544
O11 0.01521 0.00397 -0.02958
O12 -0.00473 -0.00506 0.00815
O13 -0.00071 0.00280 0.01140
O14 -0.00144 -0.00336 -0.01029
O15 0.00170 0.00274 0.00807
O16 -0.01051 -0.00558 -0.02289
O17 0.00569 -0.00398 -0.01553
O18 -0.00036 -0.00325 0.01165
O19 -0.00269 0.00781 -0.01570
O20 -0.00065 -0.00197 0.00473
Mn1 0.00697 -0.01011 0.12412
Mn2 -0.00024 -0.00001 -0.00938
Mn3 -0.00075 -0.00165 0.00919
Mn4 0.00080 0.00222 -0.00633
Sb1 0.00885 0.02842 0.02130
Sb2 -0.00820 -0.00425 -0.03926
Sb3 -0.00289 -0.01497 0.00983
Sb4 -0.00130 0.00039 -0.00633
Gd1 -0.00719 -0.01592 -0.03749
Gd2 0.00506 -0.01007 0.00232
Gd3 0.00120 0.00673 -0.01645
Gd4 -0.00294 0.02400 -0.00001

Sb1 moved by 0.01500 0.00000 0.00000
O1 -0.00331 -0.00072 0.00590
O2 0.00211 0.00219 0.00205
O3 0.15187 0.04757 0.05765
O4 0.00055 -0.00067 -0.00025
O5 0.04698 -0.02762 0.00221
O6 -0.00145 0.00118 0.00066
O7 0.04988 -0.03618 0.00126
O8 -0.00102 0.00011 -0.00004
O9 -0.00364 -0.00117 0.00039
O10 0.00752 0.00186 -0.00379
O11 0.00306 0.00408 -0.00298
O12 0.04993 0.01013 -0.05471
O13 -0.00205 0.00300 -0.00897
O14 0.00873 -0.00480 -0.00102
O15 -0.00175 0.00181 -0.00430
O16 0.05328 0.01161 -0.04599
O17 0.00087 -0.00192 0.00463
O18 -0.00211 0.00207 -0.00003
O19 0.09565 0.03928 0.04659
O20 0.00209 -0.00308 -0.00069
Mn1 0.07996 -0.00862 -0.00869
Mn2 -0.00855 -0.00193 -0.00748
Mn3 0.02355 0.01136 -0.00223
Mn4 -0.00011 0.00205 0.00206
Sb1 -0.57206 -0.01665 -0.00756
Sb2 0.00412 -0.00079 0.00586
Sb3 -0.04509 -0.03213 -0.00085
Sb4 -0.00076 0.00123 0.00554
Gd1 0.03466 0.00800 0.00205
Gd2 -0.02114 -0.00346 0.00411
Gd3 0.05756 -0.01886 0.01487
Gd4 -0.00935 0.01108 -0.00624

Sb1 moved by -0.01500 0.00000 0.00000
O1 0.00486 0.00132 -0.00689
O2 -0.00048 -0.00257 -0.00310
O3 -0.13804 -0.04151 -0.05177
O4 -0.00219 0.00028 -0.00077
O5 -0.04570 0.02355 -0.00124
O6 0.00200 0.00093 0.00030
O7 -0.05092 0.03640 -0.00026
O8 0.00046 0.00195 0.00098
O9 -0.00109 0.00292 0.00100
O10 -0.00279 -0.00373 0.00524
O11 0.00164 -0.00230 0.00450
O12 -0.05497 -0.01241 0.05883
O13 0.00082 0.00241 0.00837
O14 -0.00992 -0.00058 0.00057
O15 0.00291 0.00368 0.00381
O16 -0.05226 -0.01671 0.04413
O17 0.00017 0.00448 -0.00622
O18 0.00303 -0.00481 -0.00152
O19 -0.10449 -0.04070 -0.05477
O20 -0.00300 0.00032 -0.00091
Mn1 -0.07884 0.00731 0.00867
Mn2 0.00741 0.00400 0.00845
Mn3 -0.02469 -0.01359 0.00313
Mn4 0.00118 0.00003 -0.00104
Sb1 0.56500 0.01624 0.01168
Sb2 -0.00463 -0.00083 -0.00016
Sb3 0.04455 0.03377 0.00659
Sb4 0.00127 -0.00282 0.00019
Gd1 -0.03903 -0.01383 -0.00790
Gd2 0.02579 0.00958 -0.00998
Gd3 -0.05283 0.01222 -0.02014
Gd4 0.00477 -0.00503 0.00022

Sb1 moved by 0.00000 0.01500 0.00000
O1 0.00270 -0.03260 0.00179
O2 0.00208 0.00124 0.00167
O3 0.04468 0.05299 0.01553
O4 -0.00011 -0.00076 -0.00086
O5 -0.03014 0.06828 0.00135
O6 -0.00045 0.00328 0.00019
O7 -0.04840 0.10254 -0.00072
O8 -0.00055 -0.00142 0.00058
O9 -0.00231 -0.00080 -0.00340
O10 0.00023 -0.02622 0.00395
O11 0.00295 0.00341 0.00376
O12 0.00904 0.03898 -0.02356
O13 -0.00169 0.00834 -0.00403
O14 -0.00331 -0.02646 -0.00283
O15 -0.00001 -0.00213 -0.00044
O16 0.01412 0.04377 -0.02731
O17 -0.00309 -0.02656 0.00184
O18 -0.00109 0.00071 -0.00147
O19 0.03861 0.05802 0.02346
O20 -0.00056 -0.00254 0.00067
Mn1 -0.00190 -0.01756 -0.02722
Mn2 -0.00320 -0.00296 -0.00299
Mn3 -0.00828 0.02124 0.01620
Mn4 0.00034 0.00391 0.00175
Sb1 -0.01537 -0.44477 0.01243
Sb2 -0.00024 -0.00213 0.00225
Sb3 0.03269 0.16451 0.00374
Sb4 -0.00177 0.00130 0.00479
Gd1 -0.01159 0.01507 0.02913
Gd2 -0.00273 -0.00584 0.02151
Gd3 -0.00924 -0.00941 -0.03535
Gd4 -0.00143 0.01456 -0.01640

Sb1 moved by 0.00000 -0.01500 0.00000
O1 -0.00097 0.03328 -0.00285
O2 -0.00047 -0.00160 -0.00270
O3 -0.04571 -0.05322 -0.01632
O4 -0.00152 0.00034 -0.00013
O5 0.03613 -0.08043 -0.00027
O6 0.00100 -0.00121 0.00077
O7 0.04168 -0.09303 0.00188
O8 -0.00004 0.00353 0.00037
O9 -0.00239 0.00252 0.00487
O10 0.00440 0.02436 -0.00256
O11 0.00178 -0.00156 -0.00235
O12 -0.01331 -0.04021 0.02409
O13 0.00053 -0.00286 0.00360
O14 0.00216 0.02112 0.00249
O15 0.00121 0.00754 -0.00005
O16 -0.01315 -0.04977 0.02731
O17 0.00396 0.02913 -0.00337
O18 0.00205 -0.00341 -0.00011
O19 -0.04066 -0.05508 -0.02589
O20 -0.00036 -0.00026 -0.00225
Mn1 0.00291 0.01498 0.02819
Mn2 0.00209 0.00504 0.00390
Mn3 0.00722 -0.02325 -0.01533
Mn4 0.00071 -0.00184 -0.00064
Sb1 0.01692 0.44520 -0.00598
Sb2 -0.00028 0.00048 0.00345
Sb3 -0.03320 -0.16294 0.00201
Sb4 0.00228 -0.00287 0.00091
Gd1 0.00695 -0.02138 -0.03501
Gd2 0.00730 0.01225 -0.02755
Gd3 0.01390 0.00378 0.02943
Gd4 -0.00312 -0.00863 0.01011

Sb1 moved by 0.00000 0.00000 0.01500
O1 -0.00084 0.00560 0.01589
O2 0.00487 0.00155 -0.02223
O3 0.05535 0.01613 0.06930
O4 -0.00643 -0.00199 -0.01358
O5 -0.00013 0.00147 0.04402
O6 -0.00184 0.00352 -0.01598
O7 -0.00448 -0.00093 0.04256
O8 0.00150 0.00244 -0.01145
O9 0.00308 -0.00515 -0.01143
O10 0.00657 -0.00639 0.00873
O11 -0.00104 0.00411 -0.01790
O12 -0.06129 -0.02179 0.16986
O13 -0.00144 -0.00291 -0.01881
O14 0.00053 -0.01130 0.00841
O15 -0.00050 0.00775 -0.01240
O16 -0.04981 -0.02844 0.15065
O17 0.00050 0.01229 0.01466
O18 0.00236 -0.00549 -0.01754
O19 0.05394 0.02744 0.08084
O20 -0.00399 0.00452 -0.01669
Mn1 -0.00676 -0.03109 -0.01800
Mn2 0.00673 0.00199 0.04257
Mn3 0.00436 0.01664 -0.00649
Mn4 0.00147 0.00030 0.00969
Sb1 -0.00720 0.01064 -0.61539
Sb2 -0.00327 -0.00020 0.04272
Sb3 0.00346 0.00167 -0.03132
Sb4 0.00293 -0.00276 0.03190
Gd1 -0.00783 0.03070 0.00324
Gd2 0.01070 0.04114 0.06758
Gd3 -0.00316 -0.04845 0.00508
Gd4 0.00166 -0.02303 0.02152

Sb1 moved by 0.00000 0.00000 -0.01500
O1 0.00241 -0.00510 -0.01679
O2 -0.00330 -0.00199 0.02117
O3 -0.05529 -0.01524 -0.07064
O4 0.00483 0.00165 0.01259
O5 0.00033 -0.00285 -0.04311
O6 0.00246 -0.00141 0.01697
O7 0.00440 -0.00213 -0.04170
O8 -0.00207 -0.00039 0.01241
O9 -0.00786 0.00698 0.01283
O10 -0.00182 0.00453 -0.00713
O11 0.00582 -0.00239 0.01941
O12 0.04863 0.01716 -0.15375
O13 0.00015 0.00830 0.01833
O14 -0.00172 0.00594 -0.00903
O15 0.00170 -0.00230 0.01201
O16 0.05762 0.02691 -0.16617
O17 0.00049 -0.00971 -0.01644
O18 -0.00138 0.00270 0.01596
O19 -0.05899 -0.02656 -0.08453
O20 0.00300 -0.00722 0.01510
Mn1 0.00789 0.02916 0.01943
Mn2 -0.00787 0.00002 -0.04122
Mn3 -0.00547 -0.01874 0.00765
Mn4 -0.00039 0.00179 -0.00872
Sb1 0.01135 -0.00796 0.62467
Sb2 0.00275 -0.00140 -0.03702
Sb3 -0.00399 -0.00007 0.03710
Sb4 -0.00241 0.00112 -0.02625
Gd1 0.00316 -0.03657 -0.00954
Gd2 -0.00621 -0.03567 -0.07464
Gd3 0.00798 0.04209 -0.01132
Gd4 -0.00618 0.02932 -0.02762

Gd1 moved by 0.01500 0.00000 0.00000
O1 0.00326 -0.00434 -0.00051
O2 -0.00329 -0.00060 0.00254
O3 0.01658 0.01363 0.01058
O4 -0.00217 -0.00108 -0.00269
O5 -0.00313 0.00211 -0.00242
O6 0.00384 -0.00008 0.00082
O7 0.00704 -0.00509 -0.01387
O8 0.00208 0.00308 0.00499
O9 -0.00201 0.00172 0.00075
O10 0.02478 -0.02175 0.00026
O11 0.00318 0.00078 -0.00299
O12 -0.00888 0.01409 0.00344
O13 0.02067 0.02295 -0.01158
O14 -0.00319 -0.00436 0.00235
O15 0.00925 -0.00448 -0.00516
O16 -0.00375 -0.00125 -0.00301
O17 -0.00107 0.00221 -0.01085
O18 0.01305 0.00213 -0.00493
O19 0.00162 0.00222 0.00138
O20 0.00131 -0.00217 0.00143
Mn1 -0.00937 -0.00126 0.00548
Mn2 0.01357 -0.00205 0.00333
Mn3 -0.00495 -0.00210 -0.00058
Mn4 0.02916 0.00778 0.00144
Sb1 0.03711 -0.00860 -0.00277
Sb2 -0.02368 -0.00577 -0.00574
Sb3 0.05474 0.01270 0.00789
Sb4 -0.00674 -0.00168 0.00668
Gd1 -0.15939 -0.02892 0.02252
Gd2 0.00424 0.00432 -0.00302
Gd3 -0.01667 0.00301 -0.00406
Gd4 0.00281 0.00282 -0.00168

Gd1 moved by -0.01500 0.00000 0.00000
O1 -0.00149 0.00474 -0.00054
O2 0.00491 0.00020 -0.00350
O3 -0.01878 -0.01433 -0.01243
O4 0.00060 0.00067 0.00172
O5 0.00372 -0.00441 0.00341
O6 -0.00326 0.00218 0.00018
O7 -0.00669 0.00282 0.01355
O8 -0.00272 -0.00099 -0.00405
O9 -0.00270 0.00005 0.00068
O10 -0.02409 0.02198 0.00096
O11 0.00153 0.00101 0.00445
O12 0.00447 -0.01586 -0.00206
O13 -0.02182 -0.01808 0.01157
O14 0.00202 -0.00109 -0.00279
O15 -0.00787 0.01017 0.00481
O16 0.00494 -0.00418 0.00254
O17 0.00194 0.00056 0.00942
O18 -0.01147 -0.00502 0.00405
O19 -0.00255 0.00056 -0.00293
O20 -0.00233 -0.00065 -0.00307
Mn1 0.01045 -0.00081 -0.00439
Mn2 -0.01467 0.00401 -0.00218
Mn3 0.00390 0.00000 0.00160
Mn4 -0.02822 -0.00537 0.00020
Sb1 -0.03658 0.00994 0.00823
Sb2 0.02324 0.00425 0.01116
Sb3 -0.05564 -0.01044 -0.00326
Sb4 0.00738 0.00002 -0.00116
Gd1 0.15736 0.02202 -0.02679
Gd2 0.00034 0.00176 -0.00307
Gd3 0.02151 -0.00897 -0.00187
Gd4 -0.00743 0.00324 -0.00443

Gd1 moved by 0.00000 0.01500 0.00000
O1 0.00127 0.01101 -0.00066
O2 -0.00390 -0.00080 0.00841
O3 0.00931 0.02234 0.00736
O4 -0.00478 0.00057 -0.00775
O5 -0.00017 -0.02420 0.00051
O6 0.00203 -0.01242 0.00300
O7 -0.00598 0.03083 0.00775
O8 0.00055 0.01372 -0.00307
O9 -0.00165 -0.00100 0.00163
O10 -0.01758 0.02291 0.00452
O11 0.00300 0.00256 0.00133
O12 0.00395 -0.02237 -0.00383
O13 0.01693 0.03692 -0.01303
O14 -0.00357 -0.00219 0.00768
O15 0.00371 0.00289 -0.00910
O16 -0.00316 -0.00261 -0.00846
O17 0.00240 0.00860 0.00743
O18 0.00538 0.01934 -0.00149
O19 -0.00001 -0.00543 -0.00420
O20 0.00535 -0.01494 -0.00145
Mn1 -0.00214 -0.00767 0.01354
Mn2 0.00161 0.01404 -0.01249
Mn3 -0.00378 0.00631 -0.00939
Mn4 0.00788 -0.00518 0.02141
Sb1 0.01113 0.01918 0.03629
Sb2 -0.00664 -0.00971 -0.03556
Sb3 0.01541 -0.00611 -0.04248
Sb4 -0.00783 0.01081 0.02921
Gd1 -0.02637 -0.20819 0.01557
Gd2 0.00358 0.01254 -0.00293
Gd3 -0.00385 0.09524 -0.00435
Gd4 -0.00209 -0.00700 -0.00540

Gd1 moved by 0.00000 -0.01500 0.00000
O1 0.00073 -0.00869 -0.00129
O2 0.00554 0.00040 -0.00941
O3 -0.01252 -0.02395 -0.00974
O4 0.00311 -0.00092 0.00667
O5 0.00074 0.02207 0.00050
O6 -0.00147 0.01442 -0.00207
O7 0.00576 -0.03299 -0.00709
O8 -0.00112 -0.01155 0.00400
O9 -0.00306 0.00278 -0.00023
O10 0.02118 -0.02406 -0.00323
O11 0.00171 -0.00079 0.00016
O12 -0.00880 0.02018 0.00536
O13 -0.01952 -0.03372 0.01440
O14 0.00234 -0.00318 -0.00806
O15 -0.00227 0.00399 0.00930
O16 0.00438 -0.00288 0.00794
O17 -0.00141 -0.00576 -0.00908
O18 -0.00428 -0.02232 0.00038
O19 -0.00095 0.00812 0.00267
O20 -0.00623 0.01215 -0.00022
Mn1 0.00328 0.00573 -0.01249
Mn2 -0.00270 -0.01184 0.01366
Mn3 0.00266 -0.00841 0.01028
Mn4 -0.00675 0.00693 -0.02036
Sb1 -0.01069 -0.01728 -0.03098
Sb2 0.00640 0.00838 0.04124
Sb3 -0.01567 0.00708 0.04806
Sb4 0.00828 -0.01237 -0.02314
Gd1 0.02468 0.20310 -0.02177
Gd2 0.00102 -0.00640 -0.00311
Gd3 0.00814 -0.10124 -0.00170
Gd4 -0.00251 0.01300 -0.00063

Gd1 moved by 0.00000 0.00000 0.01500
O1 -0.00093 0.00435 0.01359
O2 0.00473 0.00313 -0.01531
O3 0.01083 0.00720 0.02519
O4 -0.00473 -0.00216 -0.01271
O5 0.00069 -0.00338 0.00241
O6 -0.00123 0.00765 -0.00982
O7 -0.01384 0.00017 0.02869
O8 0.00471 -0.00450 -0.01745
O9 -0.00015 -0.00068 -0.01278
O10 0.00741 -0.00178 0.03635
O11 0.00041 0.00040 -0.01843
O12 -0.00743 -0.00598 0.02771
O13 -0.01508 -0.01632 0.03433
O14 -0.00038 0.00107 -0.01577
O15 0.00314 -0.00407 0.01527
O16 -0.00056 -0.00661 -0.01750
O17 -0.00731 0.00785 -0.01836
O18 0.00091 0.00031 0.01087
O19 0.00188 -0.00227 -0.00745
O20 0.00158 -0.00142 0.00120
Mn1 0.00075 0.00995 0.03499
Mn2 -0.00178 -0.01307 -0.00479
Mn3 0.00092 -0.00748 0.01397
Mn4 0.01211 0.01832 -0.00254
Sb1 0.00530 0.03276 0.00934
Sb2 -0.00733 -0.02566 0.07446
Sb3 -0.01770 -0.03140 0.01143
Sb4 -0.00296 0.01260 0.02740
Gd1 0.02132 0.01707 -0.21539
Gd2 0.00226 0.00295 0.02010
Gd3 0.00340 -0.00445 -0.04811
Gd4 -0.00094 0.00542 0.02911

Gd1 moved by 0.00000 0.00000 -0.01500
O1 0.00274 -0.00326 -0.01520
O2 -0.00309 -0.00348 0.01429
O3 -0.01335 -0.00799 -0.02692
O4 0.00311 0.00172 0.01172
O5 -0.00011 0.00128 -0.00163
O6 0.00181 -0.00545 0.01077
O7 0.01499 -0.00270 -0.02996
O8 -0.00518 0.00647 0.01817
O9 -0.00455 0.00241 0.01418
O10 -0.00294 0.00017 -0.03500
O11 0.00426 0.00140 0.01987
O12 0.00281 0.00419 -0.02623
O13 0.01303 0.02014 -0.03382
O14 -0.00075 -0.00658 0.01523
O15 -0.00175 0.01012 -0.01512
O16 0.00177 0.00123 0.01690
O17 0.00852 -0.00528 0.01683
O18 0.00118 -0.00352 -0.01037
O19 -0.00284 0.00508 0.00577
O20 -0.00253 -0.00135 -0.00267
Mn1 0.00028 -0.01232 -0.03439
Mn2 0.00070 0.01504 0.00568
Mn3 -0.00198 0.00549 -0.01288
Mn4 -0.01090 -0.01605 0.00322
Sb1 -0.00465 -0.03139 -0.00344
Sb2 0.00676 0.02340 -0.06777
Sb3 0.01731 0.03339 -0.00496
Sb4 0.00350 -0.01391 -0.02174
Gd1 -0.02801 -0.02027 0.20869
Gd2 0.00232 0.00313 -0.02607
Gd3 0.00121 -0.00180 0.04194
Gd4 -0.00369 0.00066 -0.03510
```

### The stretched cell

Its vectors, as rows in Å, are:

```
 5.3126   0.0000   0.0000
 0.0000   7.2931   0.0000
 0.0000   0.0000  10.2113
```

It returned this stress in GPa, positive in tension:

```
1.9083  0.0000  0.0000
0.0000  1.9058  0.0000
0.0000  0.0000  1.8990
```

So its pressure is -1.8992 GPa from the relaxed cell's -0.0052, at a volume +1.20% from it. The largest force left on an atom is 4.7 meV/Å. Its displaced cells returned these forces in eV/Å, with the shifts in Å:

```
at rest
O1 0.00064 0.00033 -0.00042
O2 0.00064 -0.00033 -0.00042
O3 -0.00064 0.00033 -0.00042
O4 -0.00064 -0.00033 -0.00042
O5 0.00054 -0.00105 0.00046
O6 0.00054 0.00105 0.00046
O7 -0.00054 -0.00104 0.00046
O8 -0.00054 0.00104 0.00046
O9 -0.00241 0.00093 0.00087
O10 0.00241 -0.00093 0.00087
O11 0.00241 0.00093 0.00087
O12 -0.00241 -0.00093 0.00087
O13 -0.00060 0.00262 -0.00043
O14 -0.00060 -0.00262 -0.00043
O15 0.00060 0.00261 -0.00043
O16 0.00060 -0.00261 -0.00043
O17 0.00057 0.00129 -0.00088
O18 0.00057 -0.00129 -0.00088
O19 -0.00057 0.00129 -0.00088
O20 -0.00057 -0.00129 -0.00088
Mn1 0.00061 -0.00095 0.00054
Mn2 -0.00061 0.00095 0.00054
Mn3 -0.00061 -0.00095 0.00054
Mn4 0.00061 0.00095 0.00054
Sb1 0.00017 0.00072 0.00280
Sb2 -0.00017 -0.00072 0.00280
Sb3 -0.00017 0.00072 0.00280
Sb4 0.00017 -0.00072 0.00280
Gd1 -0.00225 -0.00297 -0.00294
Gd2 0.00225 0.00297 -0.00294
Gd3 0.00225 -0.00297 -0.00294
Gd4 -0.00225 0.00297 -0.00294

O1 moved by 0.01500 0.00000 0.00000
O1 -0.24726 0.07347 0.09375
O2 0.00198 -0.00047 -0.00300
O3 0.00238 -0.00061 0.00363
O4 -0.00225 0.00024 -0.00561
O5 0.03034 0.00215 -0.00023
O6 -0.00005 0.00106 -0.00102
O7 0.00123 -0.02104 -0.00282
O8 0.00000 0.00084 -0.00072
O9 -0.00123 0.00090 0.00054
O10 0.04284 -0.00602 0.00676
O11 0.00181 0.00036 -0.00059
O12 -0.00629 0.00023 0.00523
O13 0.00231 -0.00227 -0.00815
O14 0.00238 -0.00381 -0.02161
O15 -0.00390 0.00468 -0.00776
O16 0.00123 -0.00227 -0.00104
O17 0.01611 0.00618 0.00456
O18 -0.00109 -0.00167 -0.00173
O19 -0.00426 -0.00171 -0.00088
O20 0.00160 0.00111 -0.00381
Mn1 0.00303 -0.00181 0.00061
Mn2 -0.00239 0.00098 0.00061
Mn3 0.00650 -0.00090 -0.00297
Mn4 0.00156 0.00073 -0.00362
Sb1 -0.00371 0.00259 0.00120
Sb2 0.00120 0.00000 0.00824
Sb3 0.14168 -0.04287 -0.05137
Sb4 0.00136 -0.00192 0.00688
Gd1 -0.00006 -0.00369 -0.00391
Gd2 0.00093 -0.00078 0.00086
Gd3 0.01832 -0.01130 -0.01297
Gd4 -0.00630 0.00763 0.00096

O1 moved by -0.01500 0.00000 0.00000
O1 0.23518 -0.06825 -0.08830
O2 -0.00070 -0.00018 0.00217
O3 -0.00363 0.00133 -0.00446
O4 0.00094 -0.00087 0.00477
O5 -0.02908 -0.00370 0.00093
O6 0.00112 0.00100 0.00193
O7 -0.00256 0.01881 0.00365
O8 -0.00105 0.00128 0.00165
O9 -0.00359 0.00095 0.00124
O10 -0.03770 0.00374 -0.00445
O11 0.00301 0.00150 0.00234
O12 0.00144 -0.00215 -0.00351
O13 -0.00350 0.00765 0.00727
O14 -0.00394 -0.00135 0.02055
O15 0.00524 0.00051 0.00663
O16 -0.00005 -0.00294 0.00016
O17 -0.01509 -0.00365 -0.00648
O18 0.00220 -0.00092 0.00000
O19 0.00306 0.00414 -0.00082
O20 -0.00272 -0.00369 0.00211
Mn1 -0.00184 -0.00009 0.00049
Mn2 0.00117 0.00093 0.00045
Mn3 -0.00796 -0.00086 0.00368
Mn4 -0.00027 0.00114 0.00460
Sb1 0.00424 -0.00130 0.00443
Sb2 -0.00153 -0.00143 -0.00266
Sb3 -0.12777 0.03897 0.05063
Sb4 -0.00106 0.00051 -0.00129
Gd1 -0.00459 -0.00235 -0.00182
Gd2 0.00359 0.00675 -0.00674
Gd3 -0.01440 0.00624 0.00771
Gd4 0.00182 -0.00172 -0.00683

O1 moved by 0.00000 0.01500 0.00000
O1 0.07176 -0.14579 -0.03737
O2 0.00077 0.00022 -0.00054
O3 0.00033 0.01163 -0.00087
O4 -0.00009 -0.00102 0.00084
O5 0.00006 -0.00017 -0.00483
O6 0.00037 0.00201 0.00052
O7 -0.01972 0.04904 0.01204
O8 -0.00099 -0.00015 0.00073
O9 -0.00280 0.00044 0.00054
O10 -0.00501 -0.00622 -0.00277
O11 0.00267 0.00195 0.00054
O12 0.00433 0.01875 0.00237
O13 0.00464 0.01784 -0.00504
O14 -0.00083 -0.01314 0.00422
O15 0.00210 -0.00737 0.00173
O16 0.00053 0.00182 0.00116
O17 0.00437 -0.00010 0.00565
O18 -0.00052 0.00027 -0.00369
O19 0.00408 0.01946 -0.01161
O20 -0.00204 -0.00380 0.00397
Mn1 -0.00064 -0.00754 -0.00262
Mn2 -0.00128 -0.00176 -0.00238
Mn3 -0.00111 0.01064 0.00451
Mn4 0.00039 0.00395 0.00391
Sb1 -0.00075 -0.03166 0.00813
Sb2 -0.00060 -0.00118 0.00451
Sb3 -0.03987 0.05300 0.01670
Sb4 -0.00214 0.00061 0.00086
Gd1 -0.00760 0.00339 0.00290
Gd2 0.00142 0.00372 -0.00120
Gd3 -0.00999 0.01881 0.00330
Gd4 -0.00184 0.00233 -0.00623

O1 moved by 0.00000 -0.01500 0.00000
O1 -0.06980 0.14719 0.03494
O2 0.00048 -0.00086 -0.00023
O3 -0.00162 -0.01098 -0.00007
O4 -0.00120 0.00036 -0.00159
O5 0.00086 -0.00214 0.00561
O6 0.00071 0.00003 0.00044
O7 0.01914 -0.05229 -0.01156
O8 -0.00009 0.00227 0.00022
O9 -0.00201 0.00139 0.00131
O10 0.00969 0.00456 0.00439
O11 0.00217 -0.00006 0.00122
O12 -0.00901 -0.02037 -0.00050
O13 -0.00591 -0.01267 0.00439
O14 -0.00064 0.00801 -0.00462
O15 -0.00078 0.01252 -0.00279
O16 0.00072 -0.00705 -0.00211
O17 -0.00326 0.00285 -0.00740
O18 0.00169 -0.00283 0.00201
O19 -0.00523 -0.01681 0.00949
O20 0.00088 0.00112 -0.00558
Mn1 0.00190 0.00556 0.00376
Mn2 0.00007 0.00366 0.00337
Mn3 -0.00028 -0.01238 -0.00359
Mn4 0.00082 -0.00207 -0.00279
Sb1 0.00098 0.03323 -0.00236
Sb2 0.00026 -0.00029 0.00093
Sb3 0.04077 -0.05129 -0.01141
Sb4 0.00242 -0.00198 0.00463
Gd1 0.00261 -0.01117 -0.00769
Gd2 0.00309 0.00239 -0.00474
Gd3 0.01320 -0.02334 -0.00790
Gd4 -0.00262 0.00344 0.00022

O1 moved by 0.00000 0.00000 0.01500
O1 0.09149 -0.03598 -0.17250
O2 -0.00194 -0.00019 0.00569
O3 -0.00470 -0.00007 -0.00983
O4 0.00459 -0.00155 0.01254
O5 -0.00339 -0.00748 -0.01084
O6 0.00143 0.00238 0.00591
O7 -0.00540 0.01454 -0.00859
O8 -0.00297 -0.00124 0.00696
O9 -0.00293 0.00087 0.01028
O10 0.00454 -0.00536 -0.00601
O11 0.00413 0.00207 0.00647
O12 0.00303 0.00652 -0.00694
O13 -0.00314 0.00293 0.00954
O14 -0.02520 0.00241 0.03980
O15 -0.00646 0.00580 0.04452
O16 -0.00097 -0.00251 -0.00011
O17 0.00800 0.01000 -0.00041
O18 0.00140 -0.00293 0.00373
O19 -0.00421 -0.01176 0.00068
O20 -0.00356 -0.00064 0.00417
Mn1 -0.00072 -0.00275 0.00109
Mn2 0.00047 0.00024 -0.00203
Mn3 -0.00562 0.00055 0.00986
Mn4 -0.00263 0.00299 -0.00645
Sb1 0.00653 0.00289 0.01853
Sb2 -0.00041 -0.00040 -0.00973
Sb3 -0.04946 0.01467 0.07171
Sb4 0.00272 -0.00280 -0.01831
Gd1 -0.00195 -0.00130 0.01049
Gd2 0.00436 0.00983 -0.01471
Gd3 -0.00783 0.00406 0.02204
Gd4 0.00077 -0.00579 -0.01754

O1 moved by 0.00000 0.00000 -0.01500
O1 -0.09039 0.03632 0.17256
O2 0.00322 -0.00049 -0.00652
O3 0.00340 0.00073 0.00894
O4 -0.00579 0.00088 -0.01331
O5 0.00445 0.00534 0.01185
O6 -0.00035 -0.00023 -0.00500
O7 0.00423 -0.01643 0.00966
O8 0.00186 0.00326 -0.00603
O9 -0.00186 0.00099 -0.00850
O10 0.00017 0.00352 0.00765
O11 0.00067 -0.00022 -0.00469
O12 -0.00784 -0.00841 0.00860
O13 0.00196 0.00236 -0.01042
O14 0.02466 -0.00772 -0.04188
O15 0.00745 -0.00051 -0.04425
O16 0.00217 -0.00272 -0.00068
O17 -0.00696 -0.00746 -0.00125
O18 -0.00026 0.00035 -0.00551
O19 0.00308 0.01447 -0.00240
O20 0.00235 -0.00190 -0.00601
Mn1 0.00192 0.00085 -0.00006
Mn2 -0.00169 0.00164 0.00315
Mn3 0.00366 -0.00199 -0.01062
Mn4 0.00380 -0.00107 0.00760
Sb1 -0.00612 -0.00144 -0.01296
Sb2 0.00006 -0.00103 0.01536
Sb3 0.05096 -0.01385 -0.06616
Sb4 -0.00236 0.00134 0.02395
Gd1 -0.00282 -0.00537 -0.01603
Gd2 0.00012 -0.00398 0.00878
Gd3 0.01152 -0.00907 -0.02744
Gd4 -0.00531 0.01184 0.01164

O5 moved by 0.01500 0.00000 0.00000
O1 0.03031 -0.00030 -0.00426
O2 0.00005 -0.00015 0.00049
O3 0.00118 0.01979 0.00440
O4 -0.00011 -0.00078 0.00202
O5 -0.16121 -0.01853 -0.02065
O6 0.00127 0.00169 0.00104
O7 0.00179 -0.00209 -0.00036
O8 -0.00060 0.00003 0.00118
O9 -0.00307 0.00113 -0.00226
O10 -0.00116 -0.00301 0.00461
O11 0.00275 0.00064 0.00221
O12 0.00927 -0.00766 -0.00864
O13 -0.00053 0.00456 0.00038
O14 0.00809 0.00965 0.01007
O15 0.00222 -0.00139 0.00177
O16 -0.00108 -0.00281 -0.00233
O17 -0.00168 -0.01208 -0.00626
O18 0.00101 -0.00249 -0.00112
O19 0.02310 -0.00341 0.00680
O20 -0.00239 -0.00136 0.00055
Mn1 -0.00314 0.00137 0.00244
Mn2 0.00108 0.00058 0.00260
Mn3 -0.00563 -0.00140 -0.00043
Mn4 0.00069 0.00142 -0.00002
Sb1 0.04408 -0.02498 0.00266
Sb2 -0.00087 -0.00094 0.00110
Sb3 0.04840 0.03859 0.00735
Sb4 -0.00148 -0.00007 0.00068
Gd1 -0.00569 -0.00341 -0.00260
Gd2 0.00461 0.00376 -0.00771
Gd3 0.00746 0.00240 0.00878
Gd4 0.00126 0.00123 -0.00448

O5 moved by -0.01500 0.00000 0.00000
O1 -0.02911 0.00050 0.00359
O2 0.00122 -0.00050 -0.00129
O3 -0.00261 -0.01905 -0.00523
O4 -0.00116 0.00012 -0.00282
O5 0.16207 0.01675 0.02140
O6 -0.00019 0.00040 -0.00011
O7 -0.00282 -0.00002 0.00125
O8 -0.00048 0.00204 -0.00026
O9 -0.00177 0.00071 0.00400
O10 0.00593 0.00133 -0.00297
O11 0.00207 0.00123 -0.00045
O12 -0.01409 0.00596 0.01057
O13 -0.00069 0.00073 -0.00121
O14 -0.00930 -0.01502 -0.01112
O15 -0.00100 0.00654 -0.00258
O16 0.00234 -0.00253 0.00155
O17 0.00274 0.01463 0.00445
O18 0.00013 -0.00008 -0.00063
O19 -0.02447 0.00634 -0.00888
O20 0.00122 -0.00124 -0.00228
Mn1 0.00441 -0.00335 -0.00136
Mn2 -0.00231 0.00131 -0.00153
Mn3 0.00525 -0.00080 0.00093
Mn4 0.00050 0.00049 0.00112
Sb1 -0.04424 0.02847 0.00293
Sb2 0.00053 -0.00052 0.00446
Sb3 -0.04903 -0.03937 -0.00172
Sb4 0.00181 -0.00134 0.00486
Gd1 0.00126 -0.00249 -0.00327
Gd2 -0.00018 0.00218 0.00179
Gd3 -0.00229 -0.00816 -0.01370
Gd4 -0.00578 0.00474 -0.00146

O5 moved by 0.00000 0.01500 0.00000
O1 0.00347 0.00142 -0.00680
O2 0.00061 0.00066 -0.00173
O3 0.01966 0.05169 0.01534
O4 -0.00087 -0.00152 0.00183
O5 -0.01197 -0.32368 -0.00551
O6 -0.00011 -0.00027 0.00129
O7 0.00051 0.02233 0.00039
O8 -0.00154 0.00254 0.00036
O9 -0.00154 -0.00187 0.00392
O10 -0.00084 0.02724 -0.02466
O11 0.00263 0.00399 0.00022
O12 -0.01449 0.00340 0.01136
O13 -0.00045 0.00524 0.00211
O14 0.00805 0.00219 0.01201
O15 0.00200 -0.00094 0.00053
O16 -0.00206 0.01840 -0.01660
O17 -0.00516 0.03220 0.01327
O18 0.00180 0.00161 -0.00046
O19 -0.00841 -0.00069 -0.00925
O20 -0.00084 -0.00458 0.00013
Mn1 -0.00068 -0.01584 0.00517
Mn2 -0.00221 0.00063 -0.00461
Mn3 0.00063 0.01544 -0.00072
Mn4 -0.00254 0.00209 0.00673
Sb1 -0.02182 0.06868 0.00472
Sb2 -0.00111 -0.00312 0.00145
Sb3 0.02740 0.08340 0.00350
Sb4 0.00004 0.00144 0.00047
Gd1 0.00110 -0.02596 -0.00525
Gd2 0.00420 0.01525 0.00261
Gd3 0.00566 0.02872 -0.00240
Gd4 -0.00115 -0.01011 -0.00942

O5 moved by 0.00000 -0.01500 0.00000
O1 -0.00237 -0.00055 0.00602
O2 0.00067 -0.00133 0.00088
O3 -0.02021 -0.04965 -0.01564
O4 -0.00043 0.00089 -0.00267
O5 0.02334 0.32280 0.00676
O6 0.00118 0.00233 -0.00039
O7 -0.00156 -0.02444 0.00050
O8 0.00048 -0.00043 0.00056
O9 -0.00329 0.00374 -0.00211
O10 0.00565 -0.02955 0.02719
O11 0.00219 -0.00216 0.00153
O12 0.00948 -0.00538 -0.00936
O13 -0.00074 -0.00007 -0.00297
O14 -0.00947 -0.00731 -0.01311
O15 -0.00081 0.00626 -0.00139
O16 0.00322 -0.02338 0.01534
O17 0.00665 -0.03044 -0.01561
O18 -0.00067 -0.00421 -0.00128
O19 0.00711 0.00304 0.00742
O20 -0.00028 0.00202 -0.00192
Mn1 0.00179 0.01403 -0.00406
Mn2 0.00098 0.00130 0.00569
Mn3 -0.00175 -0.01752 0.00170
Mn4 0.00378 -0.00024 -0.00570
Sb1 0.01720 -0.05827 0.00074
Sb2 0.00077 0.00170 0.00417
Sb3 -0.03334 -0.09235 0.00181
Sb4 0.00033 -0.00290 0.00514
Gd1 -0.00568 0.01998 -0.00070
Gd2 0.00028 -0.00925 -0.00855
Gd3 -0.00123 -0.03469 -0.00360
Gd4 -0.00329 0.01602 0.00362

O5 moved by 0.00000 0.00000 0.01500
O1 0.00011 -0.00489 -0.01184
O2 -0.00084 -0.00036 0.00505
O3 0.00262 0.01216 -0.00959
O4 0.00055 -0.00059 0.00610
O5 -0.02190 -0.00718 -0.10558
O6 0.00111 0.00021 0.00542
O7 0.00029 -0.00108 -0.00750
O8 -0.00126 0.00113 0.00547
O9 -0.00402 0.00192 0.01213
O10 0.00250 -0.02406 0.00859
O11 0.00368 0.00168 0.00556
O12 -0.00850 0.01338 -0.00045
O13 -0.00140 0.00500 0.00511
O14 0.01135 0.01422 0.00809
O15 0.00221 -0.00213 0.00659
O16 0.00280 -0.01809 0.00388
O17 -0.00036 0.01431 -0.00505
O18 0.00008 -0.00170 0.00392
O19 0.00327 -0.00869 -0.00561
O20 -0.00058 -0.00255 0.00722
Mn1 0.00270 0.00019 0.00499
Mn2 -0.00115 0.00003 -0.00646
Mn3 -0.00103 -0.00177 0.01105
Mn4 0.00142 0.00146 -0.00615
Sb1 0.00217 0.00117 0.04657
Sb2 0.00033 -0.00081 -0.00861
Sb3 -0.00060 -0.00011 0.04528
Sb4 0.00034 -0.00047 -0.01306
Gd1 -0.00518 -0.00293 -0.00102
Gd2 -0.00211 0.00633 -0.02010
Gd3 0.01327 0.00373 0.02297
Gd4 -0.00190 0.00051 -0.01296

O5 moved by 0.00000 0.00000 -0.01500
O1 0.00127 0.00555 0.01086
O2 0.00211 -0.00029 -0.00586
O3 -0.00385 -0.01144 0.00865
O4 -0.00182 -0.00008 -0.00689
O5 0.02017 0.00509 0.10509
O6 -0.00004 0.00189 -0.00450
O7 -0.00131 -0.00097 0.00837
O8 0.00018 0.00093 -0.00454
O9 -0.00077 -0.00009 -0.01045
O10 0.00235 0.02182 -0.00674
O11 0.00113 0.00018 -0.00377
O12 0.00357 -0.01500 0.00217
O13 0.00020 0.00028 -0.00596
O14 -0.01288 -0.01969 -0.00906
O15 -0.00098 0.00728 -0.00740
O16 -0.00159 0.01314 -0.00483
O17 0.00153 -0.01178 0.00332
O18 0.00106 -0.00088 -0.00567
O19 -0.00446 0.01126 0.00390
O20 -0.00057 -0.00005 -0.00894
Mn1 -0.00149 -0.00210 -0.00391
Mn2 -0.00007 0.00184 0.00750
Mn3 0.00039 -0.00037 -0.01029
Mn4 -0.00021 0.00045 0.00724
Sb1 -0.00140 -0.00017 -0.04079
Sb2 -0.00068 -0.00065 0.01417
Sb3 0.00071 0.00211 -0.03961
Sb4 -0.00003 -0.00094 0.01862
Gd1 0.00068 -0.00306 -0.00478
Gd2 0.00673 -0.00044 0.01433
Gd3 -0.00734 -0.00928 -0.02721
Gd4 -0.00260 0.00545 0.00701

O9 moved by 0.01500 0.00000 0.00000
O1 0.00180 -0.00006 -0.00095
O2 -0.00314 -0.00697 0.00497
O3 -0.00123 0.00008 -0.00213
O4 0.03976 -0.00786 -0.00283
O5 -0.00010 -0.00019 -0.00115
O6 0.01218 0.01312 -0.00576
O7 -0.00019 -0.00126 -0.00081
O8 -0.00413 -0.00205 0.00049
O9 -0.14306 0.04728 0.06131
O10 0.00249 -0.00074 -0.00037
O11 0.00617 -0.00178 0.00395
O12 -0.00237 -0.00089 -0.00061
O13 -0.00128 0.00251 -0.00056
O14 0.01531 0.00001 -0.00480
O15 0.00030 0.00239 -0.00334
O16 -0.00053 -0.00810 -0.00554
O17 -0.00106 0.00034 -0.00195
O18 0.00018 -0.00087 -0.00141
O19 0.00495 0.00361 -0.00385
O20 -0.00285 -0.00042 0.00534
Mn1 0.00143 -0.00007 0.00081
Mn2 -0.00316 0.00085 0.00044
Mn3 0.00874 -0.00287 0.00916
Mn4 -0.00080 0.00043 0.00299
Sb1 -0.00118 0.00074 0.00814
Sb2 0.00506 -0.00281 -0.00124
Sb3 0.00047 0.00012 0.00605
Sb4 0.05188 -0.01149 -0.04857
Gd1 -0.00191 -0.00230 -0.00078
Gd2 0.02254 -0.01356 -0.00789
Gd3 0.00311 -0.00360 -0.00106
Gd4 -0.00940 -0.00361 -0.00805

O9 moved by -0.01500 0.00000 0.00000
O1 -0.00056 0.00073 0.00012
O2 0.00459 0.00636 -0.00589
O3 -0.00004 0.00058 0.00133
O4 -0.04077 0.00685 0.00155
O5 0.00121 -0.00194 0.00210
O6 -0.01117 -0.01085 0.00631
O7 -0.00087 -0.00081 0.00175
O8 0.00295 0.00444 0.00063
O9 0.14108 -0.04677 -0.05740
O10 0.00234 -0.00111 0.00214
O11 -0.00142 0.00375 -0.00224
O12 -0.00245 -0.00098 0.00241
O13 0.00006 0.00275 -0.00029
O14 -0.01667 -0.00543 0.00422
O15 0.00085 0.00285 0.00252
O16 0.00182 0.00299 0.00480
O17 0.00228 0.00232 0.00009
O18 0.00095 -0.00171 -0.00037
O19 -0.00618 -0.00103 0.00226
O20 0.00178 -0.00218 -0.00695
Mn1 -0.00019 -0.00188 0.00025
Mn2 0.00188 0.00109 0.00065
Mn3 -0.00987 0.00093 -0.00741
Mn4 0.00194 0.00143 -0.00189
Sb1 0.00149 0.00068 -0.00268
Sb2 -0.00526 0.00122 0.00693
Sb3 -0.00089 0.00136 -0.00055
Sb4 -0.05078 0.00953 0.05108
Gd1 -0.00258 -0.00366 -0.00514
Gd2 -0.02157 0.02135 0.00237
Gd3 0.00144 -0.00233 -0.00490
Gd4 0.00457 0.00946 0.00223

O9 moved by 0.00000 0.01500 0.00000
O1 0.00061 -0.00014 -0.00048
O2 -0.00061 0.01936 -0.00797
O3 -0.00007 0.00134 0.00073
O4 -0.00552 -0.00564 0.00402
O5 0.00075 -0.00386 0.00147
O6 0.00739 0.00540 -0.01380
O7 -0.00024 0.00204 0.00121
O8 -0.00274 0.02922 0.02310
O9 0.04532 -0.08555 -0.02640
O10 0.00260 -0.00146 0.00073
O11 0.00515 0.00923 0.00104
O12 -0.00246 -0.00077 0.00182
O13 -0.00069 0.00646 -0.00054
O14 -0.00034 -0.00705 -0.00326
O15 0.00071 0.00078 0.00176
O16 -0.00062 0.00589 0.00409
O17 0.00315 0.00564 -0.01054
O18 -0.00073 0.00252 -0.00063
O19 0.00061 0.00304 0.00602
O20 -0.00040 -0.00700 -0.00401
Mn1 0.00062 -0.00712 -0.00055
Mn2 -0.00195 -0.00061 0.00371
Mn3 -0.00217 0.00861 -0.00177
Mn4 -0.00112 0.00248 -0.00355
Sb1 -0.00178 -0.00082 -0.00331
Sb2 0.00258 -0.02562 0.00827
Sb3 -0.00326 0.00308 0.00600
Sb4 -0.01059 0.03923 0.02065
Gd1 -0.00144 -0.00484 -0.00444
Gd2 -0.01787 0.02582 -0.00182
Gd3 0.00236 -0.00131 -0.00349
Gd4 -0.01728 -0.01836 0.00194

O9 moved by 0.00000 -0.01500 0.00000
O1 0.00066 0.00081 -0.00037
O2 0.00178 -0.01977 0.00697
O3 -0.00121 -0.00068 -0.00155
O4 0.00424 0.00514 -0.00486
O5 0.00034 0.00175 -0.00053
O6 -0.00623 -0.00338 0.01457
O7 -0.00084 -0.00411 -0.00029
O8 0.00160 -0.02757 -0.02278
O9 -0.04869 0.08689 0.02830
O10 0.00222 -0.00038 0.00104
O11 -0.00038 -0.00741 0.00069
O12 -0.00237 -0.00111 -0.00006
O13 -0.00051 -0.00127 -0.00036
O14 -0.00091 0.00188 0.00240
O15 0.00048 0.00448 -0.00255
O16 0.00179 -0.01108 -0.00486
O17 -0.00203 -0.00304 0.00889
O18 0.00187 -0.00510 -0.00114
O19 -0.00176 -0.00049 -0.00774
O20 -0.00074 0.00439 0.00236
Mn1 0.00059 0.00520 0.00157
Mn2 0.00072 0.00257 -0.00261
Mn3 0.00086 -0.01041 0.00270
Mn4 0.00234 -0.00067 0.00461
Sb1 0.00213 0.00227 0.00883
Sb2 -0.00303 0.02423 -0.00255
Sb3 0.00294 -0.00166 -0.00041
Sb4 0.01074 -0.04027 -0.01466
Gd1 -0.00307 -0.00113 -0.00143
Gd2 0.02139 -0.01949 -0.00389
Gd3 0.00216 -0.00461 -0.00244
Gd4 0.01290 0.02401 -0.00784

O9 moved by 0.00000 0.00000 0.01500
O1 0.00029 -0.00005 0.00894
O2 0.00499 -0.00181 -0.00811
O3 0.00082 -0.00001 0.00514
O4 -0.00612 0.00323 -0.00710
O5 -0.00262 0.00197 0.01179
O6 -0.00894 -0.00917 -0.00084
O7 -0.00187 -0.00169 0.00511
O8 -0.00434 0.02665 0.00811
O9 0.05237 -0.02462 -0.26019
O10 0.00366 -0.00079 0.01129
O11 -0.00066 0.00109 -0.00844
O12 -0.00392 -0.00186 0.01006
O13 -0.00201 0.00192 0.00515
O14 0.00011 -0.01004 0.00153
O15 -0.00158 0.00437 0.00960
O16 -0.00134 0.00272 -0.00261
O17 -0.00537 -0.01325 0.01114
O18 0.00074 -0.00159 0.00116
O19 0.00725 0.00940 0.00450
O20 0.00246 -0.00516 0.02641
Mn1 -0.00144 -0.00093 0.00242
Mn2 -0.00292 0.00690 -0.00409
Mn3 0.00636 -0.00165 0.02304
Mn4 -0.00291 -0.00424 -0.00671
Sb1 -0.00013 -0.00330 -0.00910
Sb2 0.00430 -0.00399 0.01046
Sb3 0.00350 0.00366 -0.01541
Sb4 -0.04824 0.01992 0.14862
Gd1 -0.00219 -0.00198 -0.01608
Gd2 0.00336 -0.00092 0.03252
Gd3 0.00592 -0.00239 -0.02163
Gd4 0.00047 0.00761 0.02336

O9 moved by 0.00000 0.00000 -0.01500
O1 0.00098 0.00071 -0.00985
O2 -0.00375 0.00106 0.00743
O3 -0.00211 0.00067 -0.00602
O4 0.00508 -0.00393 0.00656
O5 0.00364 -0.00406 -0.01079
O6 0.01027 0.01155 0.00178
O7 0.00079 -0.00039 -0.00423
O8 0.00324 -0.02519 -0.00722
O9 -0.06647 0.03014 0.27237
O10 0.00116 -0.00109 -0.00956
O11 0.00554 0.00075 0.01026
O12 -0.00090 0.00002 -0.00833
O13 0.00082 0.00333 -0.00600
O14 -0.00135 0.00478 -0.00246
O15 0.00277 0.00084 -0.01034
O16 0.00251 -0.00793 0.00165
O17 0.00651 0.01566 -0.01287
O18 0.00042 -0.00098 -0.00289
O19 -0.00837 -0.00681 -0.00636
O20 -0.00399 0.00278 -0.02905
Mn1 0.00265 -0.00097 -0.00128
Mn2 0.00173 -0.00510 0.00513
Mn3 -0.00600 -0.00064 -0.01850
Mn4 0.00418 0.00621 0.00774
Sb1 0.00052 0.00470 0.01481
Sb2 -0.00463 0.00256 -0.00502
Sb3 -0.00381 -0.00216 0.02109
Sb4 0.05599 -0.02398 -0.15654
Gd1 -0.00231 -0.00396 0.01022
Gd2 0.00147 0.00685 -0.03833
Gd3 -0.00149 -0.00359 0.01581
Gd4 -0.00510 -0.00187 -0.02922

O13 moved by 0.01500 0.00000 0.00000
O1 0.00353 0.00559 -0.00295
O2 0.00391 -0.00023 -0.02530
O3 -0.00515 -0.00110 0.00653
O4 0.00000 -0.00040 0.00117
O5 0.00062 -0.00092 -0.00035
O6 0.00923 -0.00779 0.01268
O7 0.00106 -0.00242 -0.00114
O8 -0.00224 -0.00166 -0.00178
O9 -0.00309 0.00083 -0.00054
O10 0.00125 -0.00212 0.00279
O11 0.00213 0.00081 0.00304
O12 0.01356 -0.00127 0.00145
O13 -0.19167 -0.07293 -0.02948
O14 -0.00032 -0.00267 -0.00160
O15 -0.00143 0.00504 0.00144
O16 0.00142 -0.00232 -0.00211
O17 0.00045 0.00103 -0.00140
O18 0.05618 0.02050 0.01093
O19 -0.00052 0.00176 -0.00087
O20 -0.00587 0.01389 -0.00581
Mn1 0.00138 -0.00024 0.00064
Mn2 0.04133 0.02133 -0.00901
Mn3 -0.00029 -0.00131 0.00159
Mn4 -0.00522 -0.00286 0.00143
Sb1 -0.00127 -0.00033 0.00208
Sb2 0.05216 0.01245 0.05401
Sb3 -0.00240 0.00127 0.00384
Sb4 0.00946 0.00210 0.00399
Gd1 0.01809 0.01380 -0.01602
Gd2 -0.00214 -0.00080 -0.00185
Gd3 0.01071 -0.00494 -0.00453
Gd4 -0.00489 0.00591 -0.00287

O13 moved by -0.01500 0.00000 0.00000
O1 -0.00228 -0.00496 0.00215
O2 -0.00241 -0.00042 0.02455
O3 0.00399 0.00177 -0.00737
O4 -0.00128 -0.00022 -0.00197
O5 0.00047 -0.00121 0.00124
O6 -0.00816 0.00972 -0.01155
O7 -0.00215 0.00039 0.00205
O8 0.00118 0.00361 0.00262
O9 -0.00175 0.00101 0.00228
O10 0.00360 0.00030 -0.00106
O11 0.00267 0.00104 -0.00131
O12 -0.01841 -0.00070 0.00000
O13 0.19453 0.07884 0.02537
O14 -0.00089 -0.00256 0.00073
O15 0.00262 0.00019 -0.00230
O16 -0.00022 -0.00291 0.00123
O17 0.00068 0.00155 -0.00038
O18 -0.05404 -0.02214 -0.01214
O19 -0.00062 0.00081 -0.00093
O20 0.00489 -0.01646 0.00409
Mn1 -0.00016 -0.00166 0.00045
Mn2 -0.04777 -0.02158 0.01136
Mn3 -0.00093 -0.00058 -0.00049
Mn4 0.00640 0.00466 -0.00037
Sb1 0.00158 0.00174 0.00365
Sb2 -0.05260 -0.01345 -0.04652
Sb3 0.00210 0.00017 0.00177
Sb4 -0.00904 -0.00349 0.00160
Gd1 -0.02274 -0.01922 0.00966
Gd2 0.00659 0.00670 -0.00401
Gd3 -0.00622 -0.00102 -0.00139
Gd4 0.00035 0.00007 -0.00301

O13 moved by 0.00000 0.01500 0.00000
O1 -0.00427 0.01557 -0.00018
O2 0.00199 -0.01086 -0.00572
O3 -0.00275 -0.00961 0.00272
O4 -0.00031 0.00412 -0.00051
O5 0.00242 0.00162 0.00278
O6 -0.01173 0.00589 -0.01646
O7 0.00348 -0.00469 -0.00432
O8 -0.00070 0.02202 0.01629
O9 -0.00253 0.00482 0.00017
O10 -0.00318 0.00759 -0.00448
O11 0.00263 -0.00094 0.00258
O12 -0.00512 -0.00536 0.00835
O13 -0.07706 -0.13231 0.00120
O14 -0.00055 -0.00150 -0.00032
O15 -0.00179 0.01299 0.00003
O16 0.00090 -0.00394 -0.00088
O17 0.00090 0.00163 -0.00188
O18 0.02695 -0.00038 0.00853
O19 -0.00004 0.00102 0.00006
O20 0.00576 0.03274 -0.01318
Mn1 0.00122 0.00040 0.00052
Mn2 0.01533 0.01989 -0.00198
Mn3 -0.00036 -0.00210 0.00067
Mn4 0.00175 -0.01225 -0.00025
Sb1 0.00056 0.00603 -0.00259
Sb2 0.01367 0.04600 0.02910
Sb3 0.00085 -0.00382 0.00783
Sb4 0.00219 -0.02406 0.01122
Gd1 0.01657 0.03121 -0.02064
Gd2 0.00375 0.00300 0.00109
Gd3 0.01010 -0.00830 -0.01323
Gd4 -0.00062 0.00356 -0.00649

O13 moved by 0.00000 -0.01500 0.00000
O1 0.00566 -0.01494 -0.00075
O2 -0.00047 0.01029 0.00441
O3 0.00143 0.01028 -0.00358
O4 -0.00098 -0.00475 -0.00030
O5 -0.00141 -0.00370 -0.00194
O6 0.01294 -0.00361 0.01745
O7 -0.00445 0.00252 0.00510
O8 -0.00042 -0.01977 -0.01495
O9 -0.00230 -0.00291 0.00158
O10 0.00791 -0.00939 0.00618
O11 0.00216 0.00276 -0.00094
O12 0.00031 0.00357 -0.00648
O13 0.07464 0.13789 0.00027
O14 -0.00065 -0.00372 -0.00063
O15 0.00305 -0.00778 -0.00075
O16 0.00031 -0.00129 -0.00010
O17 0.00024 0.00094 0.00005
O18 -0.02565 -0.00260 -0.01011
O19 -0.00109 0.00156 -0.00187
O20 -0.00724 -0.03601 0.01176
Mn1 0.00001 -0.00229 0.00065
Mn2 -0.01693 -0.01791 0.00303
Mn3 -0.00086 0.00020 0.00050
Mn4 -0.00044 0.01421 0.00125
Sb1 -0.00019 -0.00457 0.00825
Sb2 -0.01387 -0.04774 -0.02336
Sb3 -0.00121 0.00525 -0.00209
Sb4 -0.00199 0.02250 -0.00578
Gd1 -0.01989 -0.03557 0.01278
Gd2 0.00072 0.00280 -0.00681
Gd3 -0.00548 0.00124 0.00650
Gd4 -0.00388 0.00253 0.00073

O13 moved by 0.00000 0.00000 0.01500
O1 -0.00706 -0.00436 0.00953
O2 -0.02090 -0.00485 0.04105
O3 0.00649 0.00256 0.04338
O4 -0.00003 -0.00198 -0.00016
O5 0.00134 0.00148 0.00601
O6 0.01130 -0.01170 0.00904
O7 -0.00273 -0.00007 0.00747
O8 0.00136 0.01723 0.00482
O9 -0.00254 0.00083 0.00644
O10 0.00757 -0.00540 -0.00122
O11 0.00531 0.00308 0.01080
O12 -0.00689 0.00188 0.00294
O13 -0.03173 0.00065 -0.30231
O14 -0.00177 -0.00277 0.00929
O15 -0.00127 0.00301 -0.01288
O16 0.00227 -0.00223 0.01516
O17 0.00114 0.00110 0.00536
O18 0.01360 0.00856 -0.01409
O19 -0.00177 0.00217 0.00636
O20 -0.00219 -0.00725 -0.01087
Mn1 0.00223 -0.00019 -0.01088
Mn2 -0.01445 -0.00121 0.02344
Mn3 -0.00123 -0.00090 -0.00756
Mn4 0.00081 -0.00245 0.01032
Sb1 -0.00831 -0.00312 -0.01539
Sb2 0.04484 0.02669 0.16040
Sb3 0.00374 0.00061 -0.00917
Sb4 -0.00047 0.00187 0.01146
Gd1 -0.01176 -0.01405 0.02932
Gd2 0.00498 0.01108 -0.01982
Gd3 0.00774 -0.01542 0.00986
Gd4 0.00039 -0.00486 -0.01810

O13 moved by 0.00000 0.00000 -0.01500
O1 0.00836 0.00508 -0.01043
O2 0.02128 0.00401 -0.04064
O3 -0.00791 -0.00196 -0.04539
O4 -0.00123 0.00129 -0.00072
O5 -0.00025 -0.00360 -0.00506
O6 -0.00989 0.01342 -0.00811
O7 0.00162 -0.00200 -0.00653
O8 -0.00251 -0.01471 -0.00389
O9 -0.00227 0.00101 -0.00471
O10 -0.00276 0.00354 0.00304
O11 -0.00055 -0.00123 -0.00914
O12 0.00213 -0.00378 -0.00104
O13 0.02332 -0.00016 0.28916
O14 0.00056 -0.00246 -0.01012
O15 0.00247 0.00223 0.01203
O16 -0.00107 -0.00300 -0.01602
O17 0.00000 0.00148 -0.00710
O18 -0.01228 -0.01119 0.01193
O19 0.00064 0.00041 -0.00808
O20 0.00101 0.00497 0.00888
Mn1 -0.00104 -0.00173 0.01195
Mn2 0.01336 0.00310 -0.02244
Mn3 0.00002 -0.00099 0.00864
Mn4 0.00037 0.00439 -0.00923
Sb1 0.00870 0.00459 0.02087
Sb2 -0.03879 -0.02443 -0.14060
Sb3 -0.00411 0.00082 0.01471
Sb4 0.00090 -0.00333 -0.00567
Gd1 0.00830 0.00973 -0.03609
Gd2 -0.00045 -0.00501 0.01389
Gd3 -0.00309 0.00878 -0.01625
Gd4 -0.00484 0.01071 0.01220

O17 moved by 0.01500 0.00000 0.00000
O1 0.01630 0.00421 0.00714
O2 -0.00100 0.00077 0.00041
O3 -0.00432 -0.00429 0.00319
O4 0.00153 -0.00179 0.00252
O5 -0.00157 -0.00699 -0.00052
O6 0.00097 -0.00020 -0.00004
O7 0.02311 0.00651 -0.00326
O8 -0.00234 0.00077 0.00046
O9 -0.00411 0.00349 -0.00501
O10 0.00015 -0.00076 -0.00237
O11 0.00800 -0.00027 -0.00698
O12 -0.00279 0.00035 0.00105
O13 -0.00072 0.00294 0.00014
O14 0.05395 -0.02845 0.01215
O15 0.00065 0.00209 0.00078
O16 -0.00470 0.00396 0.00118
O17 -0.20784 0.04392 0.05501
O18 0.00152 -0.00049 -0.00171
O19 0.00322 -0.00048 -0.00020
O20 -0.00144 -0.00194 -0.00205
Mn1 0.00958 -0.00834 -0.00397
Mn2 -0.00077 0.00093 0.00042
Mn3 0.00871 0.01733 -0.00116
Mn4 -0.00011 0.00125 0.00140
Sb1 0.00054 -0.00266 0.00273
Sb2 0.00227 -0.00075 0.00628
Sb3 0.09034 -0.03363 -0.04569
Sb4 -0.00240 0.00077 0.00468
Gd1 -0.00365 -0.00104 -0.01084
Gd2 0.00407 0.00851 -0.00499
Gd3 0.00429 -0.00349 -0.00520
Gd4 0.00855 -0.00227 -0.00554

O17 moved by -0.01500 0.00000 0.00000
O1 -0.01490 -0.00343 -0.00783
O2 0.00229 -0.00144 -0.00125
O3 0.00301 0.00502 -0.00410
O4 -0.00279 0.00113 -0.00339
O5 0.00285 0.00481 0.00137
O6 0.00009 0.00226 0.00094
O7 -0.02446 -0.00901 0.00448
O8 0.00126 0.00133 0.00045
O9 -0.00077 -0.00169 0.00687
O10 0.00478 -0.00110 0.00408
O11 -0.00312 0.00210 0.00864
O12 -0.00202 -0.00226 0.00072
O13 -0.00049 0.00228 -0.00100
O14 -0.05626 0.02417 -0.01373
O15 0.00055 0.00314 -0.00163
O16 0.00605 -0.00904 -0.00203
O17 0.21638 -0.04629 -0.06178
O18 -0.00038 -0.00208 -0.00005
O19 -0.00437 0.00305 -0.00157
O20 0.00030 -0.00066 0.00029
Mn1 -0.00786 0.00550 0.00490
Mn2 -0.00046 0.00098 0.00065
Mn3 -0.00924 -0.01789 0.00201
Mn4 0.00131 0.00064 -0.00030
Sb1 -0.00039 0.00427 0.00290
Sb2 -0.00260 -0.00068 -0.00065
Sb3 -0.09795 0.03896 0.05751
Sb4 0.00278 -0.00223 0.00091
Gd1 -0.00073 -0.00492 0.00490
Gd2 0.00035 -0.00262 -0.00088
Gd3 0.00027 -0.00246 -0.00068
Gd4 -0.01351 0.00817 -0.00075

O17 moved by 0.00000 0.01500 0.00000
O1 0.00560 -0.00118 0.00832
O2 0.00101 0.00123 0.00123
O3 0.00232 0.01842 -0.01342
O4 0.00177 -0.00280 -0.00104
O5 -0.01297 0.03066 0.01372
O6 0.00174 0.00395 0.00086
O7 0.00433 -0.00285 -0.00951
O8 -0.00061 -0.00226 0.00171
O9 -0.00339 0.00526 -0.01364
O10 0.00332 -0.00666 0.00482
O11 0.00012 0.00270 0.00896
O12 -0.00286 0.00290 0.00120
O13 -0.00086 0.00297 -0.00062
O14 -0.02199 -0.00164 -0.01036
O15 0.00013 0.00234 0.00045
O16 0.01563 0.03142 0.00555
O17 0.04435 -0.19223 -0.02732
O18 -0.00022 -0.00187 0.00100
O19 0.00115 0.01111 -0.00154
O20 -0.00122 -0.00051 -0.00218
Mn1 -0.01014 0.02119 0.00423
Mn2 -0.00070 -0.00030 -0.00004
Mn3 0.02228 0.03945 -0.00506
Mn4 0.00123 0.00198 -0.00125
Sb1 -0.00282 -0.02680 0.01366
Sb2 -0.00182 -0.00181 -0.00287
Sb3 -0.03733 0.05652 0.02787
Sb4 -0.00319 0.00127 0.00679
Gd1 -0.00145 0.00394 0.00371
Gd2 0.00154 -0.01009 -0.00311
Gd3 0.00134 -0.00949 -0.00653
Gd4 -0.00631 0.02318 -0.00558

O17 moved by 0.00000 -0.01500 0.00000
O1 -0.00423 0.00177 -0.00914
O2 0.00026 -0.00187 -0.00206
O3 -0.00353 -0.01786 0.01281
O4 -0.00303 0.00212 0.00022
O5 0.01375 -0.03197 -0.01237
O6 -0.00067 -0.00187 0.00004
O7 -0.00542 0.00087 0.01044
O8 -0.00048 0.00434 -0.00079
O9 -0.00141 -0.00342 0.01527
O10 0.00156 0.00474 -0.00312
O11 0.00477 -0.00083 -0.00726
O12 -0.00201 -0.00473 0.00059
O13 -0.00034 0.00228 -0.00024
O14 0.02063 -0.00386 0.00939
O15 0.00108 0.00287 -0.00130
O16 -0.01472 -0.03734 -0.00667
O17 -0.04575 0.19482 0.02554
O18 0.00136 -0.00069 -0.00276
O19 -0.00237 -0.00854 -0.00027
O20 0.00006 -0.00208 0.00039
Mn1 0.01322 -0.02574 -0.00366
Mn2 -0.00053 0.00220 0.00110
Mn3 -0.02116 -0.03820 0.00569
Mn4 -0.00003 -0.00008 0.00236
Sb1 0.00332 0.02805 -0.00809
Sb2 0.00148 0.00035 0.00848
Sb3 0.03579 -0.05502 -0.02129
Sb4 0.00352 -0.00268 -0.00119
Gd1 -0.00301 -0.00998 -0.00952
Gd2 0.00299 0.01611 -0.00272
Gd3 0.00312 0.00360 0.00057
Gd4 0.00177 -0.01736 -0.00044

O17 moved by 0.00000 0.00000 0.01500
O1 0.00623 0.00689 -0.00007
O2 -0.00023 0.00249 0.00420
O3 -0.00060 -0.01029 0.00110
O4 0.00230 -0.00504 0.00468
O5 -0.00479 0.01343 -0.00379
O6 0.00030 0.00063 0.00524
O7 -0.00845 -0.00942 -0.00437
O8 -0.00194 0.00003 0.00852
O9 -0.00342 -0.00868 0.01287
O10 -0.00385 0.00233 0.02897
O11 0.00543 0.00773 0.00632
O12 -0.00292 -0.00119 0.00287
O13 -0.00111 0.00164 0.00578
O14 0.01101 -0.01196 -0.01333
O15 0.00057 0.00359 0.00678
O16 0.00557 0.00989 -0.01021
O17 0.06158 -0.02601 -0.12429
O18 -0.00026 -0.00317 0.00666
O19 -0.00128 0.00064 -0.00724
O20 0.00060 0.00000 0.00638
Mn1 0.00045 -0.00206 0.01556
Mn2 -0.00050 0.00091 -0.00480
Mn3 -0.00395 -0.00341 0.01575
Mn4 0.00325 0.00040 -0.01165
Sb1 0.00543 0.00311 0.01798
Sb2 -0.00033 -0.00214 -0.01260
Sb3 -0.04819 0.02418 0.08382
Sb4 0.00091 -0.00009 -0.01346
Gd1 -0.01243 0.00536 -0.02024
Gd2 0.00002 0.00368 -0.00119
Gd3 0.00007 -0.00628 -0.00924
Gd4 -0.00947 0.00282 0.00303

O17 moved by 0.00000 0.00000 -0.01500
O1 -0.00480 -0.00617 -0.00091
O2 0.00150 -0.00322 -0.00504
O3 -0.00066 0.01082 -0.00198
O4 -0.00363 0.00450 -0.00549
O5 0.00592 -0.01545 0.00457
O6 0.00079 0.00145 -0.00434
O7 0.00723 0.00725 0.00514
O8 0.00089 0.00208 -0.00765
O9 -0.00137 0.01075 -0.01113
O10 0.00844 -0.00405 -0.02649
O11 -0.00068 -0.00603 -0.00454
O12 -0.00188 -0.00068 -0.00118
O13 -0.00009 0.00357 -0.00668
O14 -0.01205 0.00667 0.01270
O15 0.00064 0.00166 -0.00767
O16 -0.00433 -0.01505 0.00954
O17 -0.05512 0.02689 0.12152
O18 0.00139 0.00058 -0.00844
O19 0.00009 0.00190 0.00546
O20 -0.00174 -0.00257 -0.00815
Mn1 0.00070 0.00029 -0.01459
Mn2 -0.00073 0.00101 0.00591
Mn3 0.00257 0.00132 -0.01456
Mn4 -0.00200 0.00147 0.01272
Sb1 -0.00508 -0.00168 -0.01231
Sb2 0.00000 0.00076 0.01829
Sb3 0.04367 -0.02083 -0.07609
Sb4 -0.00057 -0.00140 0.01906
Gd1 0.00778 -0.01121 0.01437
Gd2 0.00450 0.00235 -0.00487
Gd3 0.00440 0.00031 0.00346
Gd4 0.00421 0.00269 -0.01061

Mn1 moved by 0.01500 0.00000 0.00000
O1 0.00309 -0.00096 -0.00174
O2 0.00153 -0.00012 -0.00360
O3 0.00649 0.00069 0.00431
O4 -0.00240 -0.00100 -0.00148
O5 -0.00323 -0.00226 0.00254
O6 0.00064 0.00418 0.00127
O7 -0.00552 -0.00206 0.00147
O8 0.00115 -0.00055 0.00100
O9 -0.00161 0.00095 -0.00117
O10 -0.00011 -0.00226 0.00321
O11 0.01179 0.00248 -0.00556
O12 -0.00378 0.00081 -0.00267
O13 0.00017 0.00322 0.00120
O14 -0.00642 -0.00373 -0.00021
O15 0.00092 0.00236 0.00020
O16 0.04247 0.01254 0.01282
O17 0.00902 -0.00989 -0.00091
O18 -0.00014 -0.00192 0.00172
O19 0.00870 -0.02111 0.00250
O20 -0.00073 -0.00137 -0.00100
Mn1 -0.17312 0.02343 -0.00704
Mn2 0.00076 0.00081 0.00085
Mn3 -0.00898 -0.00498 0.00034
Mn4 0.00088 0.00147 0.00028
Sb1 0.07702 -0.00160 -0.00453
Sb2 -0.00815 -0.00338 -0.00432
Sb3 0.02324 0.00855 -0.00214
Sb4 -0.00048 -0.00054 0.00375
Gd1 -0.01207 -0.00571 -0.00283
Gd2 0.01620 0.00538 -0.00144
Gd3 -0.00220 0.00019 -0.00431
Gd4 0.02484 -0.00362 0.00748

Mn1 moved by -0.01500 0.00000 0.00000
O1 -0.00178 0.00158 0.00090
O2 -0.00030 -0.00055 0.00283
O3 -0.00797 -0.00013 -0.00499
O4 0.00115 0.00035 0.00067
O5 0.00432 0.00022 -0.00165
O6 0.00045 -0.00214 -0.00037
O7 0.00535 0.00031 0.00004
O8 -0.00225 0.00265 -0.00009
O9 -0.00324 0.00092 0.00293
O10 0.00493 0.00041 -0.00145
O11 -0.00682 -0.00055 0.00676
O12 -0.00105 -0.00265 0.00441
O13 -0.00137 0.00201 -0.00207
O14 0.00519 -0.00154 -0.00066
O15 0.00028 0.00286 -0.00106
O16 -0.04663 -0.01978 -0.01503
O17 -0.00841 0.01345 -0.00065
O18 0.00128 -0.00065 -0.00352
O19 -0.00925 0.02229 -0.00402
O20 -0.00041 -0.00121 -0.00077
Mn1 0.17896 -0.02268 0.00820
Mn2 -0.00200 0.00109 0.00023
Mn3 0.00777 0.00308 0.00075
Mn4 0.00033 0.00041 0.00081
Sb1 -0.07681 0.00215 0.01120
Sb2 0.00790 0.00197 0.01008
Sb3 -0.02349 -0.00688 0.00777
Sb4 0.00082 -0.00090 0.00186
Gd1 0.00752 -0.00027 -0.00314
Gd2 -0.01180 0.00042 -0.00459
Gd3 0.00670 -0.00612 -0.00159
Gd4 -0.02942 0.00985 -0.01379

Mn1 moved by 0.00000 0.01500 0.00000
O1 -0.00024 -0.00622 -0.00226
O2 0.00082 0.00266 -0.00246
O3 -0.00063 0.01184 0.00091
O4 -0.00062 -0.00303 0.00030
O5 0.00293 -0.01602 0.00158
O6 0.00007 0.00218 -0.00006
O7 -0.00018 0.01548 -0.00023
O8 -0.00091 0.00074 0.00136
O9 -0.00150 -0.00523 0.00095
O10 0.00229 -0.00250 -0.00516
O11 0.00429 0.01042 0.00044
O12 -0.00193 0.00062 0.00608
O13 0.00011 0.00396 0.00034
O14 0.00312 -0.01586 0.00301
O15 0.00097 0.00147 -0.00039
O16 0.02180 0.01636 0.00170
O17 -0.00729 0.02609 -0.00182
O18 0.00026 -0.00025 -0.00037
O19 -0.01701 0.03846 -0.00299
O20 -0.00059 -0.00255 -0.00083
Mn1 0.02365 -0.12213 0.00854
Mn2 -0.00075 0.00053 -0.00054
Mn3 0.00343 0.02970 0.00112
Mn4 0.00007 0.00148 0.00170
Sb1 -0.00732 -0.01508 -0.02655
Sb2 -0.00322 -0.00462 0.00162
Sb3 -0.01276 0.02219 0.02031
Sb4 -0.00086 0.00206 0.00356
Gd1 -0.00250 -0.00965 0.00797
Gd2 -0.00047 0.01537 0.01082
Gd3 0.00326 0.00431 -0.00931
Gd4 -0.00833 -0.00279 -0.01935

Mn1 moved by 0.00000 -0.01500 0.00000
O1 0.00148 0.00688 0.00134
O2 0.00042 -0.00336 0.00160
O3 -0.00067 -0.01119 -0.00164
O4 -0.00067 0.00239 -0.00111
O5 -0.00180 0.01385 -0.00071
O6 0.00100 -0.00015 0.00095
O7 -0.00078 -0.01749 0.00117
O8 -0.00019 0.00141 -0.00045
O9 -0.00331 0.00708 0.00091
O10 0.00254 0.00068 0.00684
O11 0.00049 -0.00860 0.00144
O12 -0.00293 -0.00253 -0.00437
O13 -0.00130 0.00127 -0.00120
O14 -0.00440 0.01060 -0.00383
O15 0.00024 0.00376 -0.00048
O16 -0.02105 -0.02144 -0.00261
O17 0.00659 -0.02084 0.00051
O18 0.00088 -0.00231 -0.00144
O19 0.01826 -0.03919 0.00176
O20 -0.00054 -0.00004 -0.00093
Mn1 -0.02260 0.12060 -0.00874
Mn2 -0.00047 0.00139 0.00163
Mn3 -0.00463 -0.03154 -0.00004
Mn4 0.00113 0.00040 -0.00061
Sb1 0.00783 0.01695 0.03212
Sb2 0.00293 0.00321 0.00418
Sb3 0.01231 -0.02076 -0.01452
Sb4 0.00123 -0.00351 0.00197
Gd1 -0.00199 0.00354 -0.01384
Gd2 0.00500 -0.00928 -0.01679
Gd3 0.00121 -0.01019 0.00352
Gd4 0.00376 0.00842 0.01335

Mn1 moved by 0.00000 0.00000 0.01500
O1 0.00069 -0.00287 0.00019
O2 -0.00343 -0.00366 -0.00742
O3 0.00230 0.00414 0.01073
O4 -0.00073 0.00254 -0.00302
O5 0.00245 0.00360 0.00495
O6 -0.00004 -0.00515 -0.00623
O7 0.00041 -0.00213 0.01135
O8 -0.00259 0.00617 -0.00651
O9 -0.00213 -0.00013 0.00268
O10 0.00254 -0.00411 -0.00369
O11 -0.00513 -0.00114 0.01997
O12 0.00002 0.00316 -0.00633
O13 -0.00051 0.00256 -0.01184
O14 0.00029 -0.00185 0.00932
O15 -0.00044 0.00270 -0.00853
O16 0.01089 -0.00008 0.02263
O17 -0.00386 0.00517 0.01418
O18 0.00142 0.00052 -0.01308
O19 0.00092 -0.00396 0.01421
O20 -0.00045 -0.00071 -0.00624
Mn1 -0.00770 0.00747 -0.10888
Mn2 -0.00093 0.00203 0.01022
Mn3 -0.00040 -0.00037 -0.00784
Mn4 0.00034 -0.00021 0.00717
Sb1 -0.00915 -0.02598 -0.01602
Sb2 0.00778 0.00264 0.04325
Sb3 0.00242 0.01590 -0.00412
Sb4 0.00166 -0.00181 0.01166
Gd1 0.00256 0.00988 0.03114
Gd2 -0.00022 0.01551 -0.00805
Gd3 0.00340 -0.01273 0.01019
Gd4 -0.00240 -0.01710 -0.00605

Mn1 moved by 0.00000 0.00000 -0.01500
O1 0.00057 0.00351 -0.00096
O2 0.00480 0.00304 0.00663
O3 -0.00432 -0.00394 -0.00976
O4 -0.00058 -0.00321 0.00216
O5 -0.00135 -0.00564 -0.00395
O6 0.00110 0.00728 0.00716
O7 -0.00094 0.00029 -0.01000
O8 0.00154 -0.00413 0.00745
O9 -0.00269 0.00199 -0.00101
O10 0.00233 0.00222 0.00552
O11 0.01149 0.00334 -0.02158
O12 -0.00486 -0.00499 0.00813
O13 -0.00070 0.00268 0.01098
O14 -0.00151 -0.00336 -0.01024
O15 0.00164 0.00253 0.00767
O16 -0.00945 -0.00509 -0.02325
O17 0.00501 -0.00271 -0.01597
O18 -0.00028 -0.00310 0.01129
O19 -0.00225 0.00677 -0.01610
O20 -0.00069 -0.00185 0.00447
Mn1 0.00742 -0.00983 0.11103
Mn2 -0.00031 -0.00014 -0.00917
Mn3 -0.00081 -0.00153 0.00895
Mn4 0.00087 0.00210 -0.00611
Sb1 0.00932 0.02724 0.02109
Sb2 -0.00808 -0.00407 -0.03807
Sb3 -0.00267 -0.01447 0.00953
Sb4 -0.00133 0.00038 -0.00601
Gd1 -0.00698 -0.01556 -0.03660
Gd2 0.00474 -0.00963 0.00238
Gd3 0.00110 0.00667 -0.01609
Gd4 -0.00214 0.02319 0.00042

Sb1 moved by 0.01500 0.00000 0.00000
O1 -0.00338 -0.00044 0.00591
O2 0.00185 0.00195 0.00211
O3 0.14148 0.04340 0.05317
O4 0.00072 -0.00076 -0.00019
O5 0.04506 -0.02140 0.00226
O6 -0.00111 0.00120 0.00065
O7 0.04794 -0.03027 0.00114
O8 -0.00124 0.00009 -0.00004
O9 -0.00375 -0.00104 0.00054
O10 0.00758 0.00184 -0.00358
O11 0.00308 0.00403 -0.00272
O12 0.04872 0.00949 -0.04983
O13 -0.00205 0.00298 -0.00900
O14 0.00864 -0.00467 -0.00112
O15 -0.00166 0.00161 -0.00436
O16 0.05293 0.01132 -0.04284
O17 0.00108 -0.00187 0.00436
O18 -0.00204 0.00207 -0.00012
O19 0.08977 0.03593 0.04195
O20 0.00188 -0.00294 -0.00072
Mn1 0.07755 -0.00815 -0.00919
Mn2 -0.00866 -0.00213 -0.00742
Mn3 0.02273 0.01153 -0.00205
Mn4 -0.00005 0.00199 0.00203
Sb1 -0.54668 -0.02170 -0.00483
Sb2 0.00418 -0.00067 0.00575
Sb3 -0.04422 -0.03244 -0.00086
Sb4 -0.00087 0.00130 0.00535
Gd1 0.03410 0.00844 0.00254
Gd2 -0.02085 -0.00377 0.00355
Gd3 0.05642 -0.01774 0.01358
Gd4 -0.00916 0.01084 -0.00601

Sb1 moved by -0.01500 0.00000 0.00000
O1 0.00458 0.00129 -0.00673
O2 -0.00057 -0.00261 -0.00298
O3 -0.12796 -0.03740 -0.04744
O4 -0.00201 0.00010 -0.00065
O5 -0.04326 0.01750 -0.00131
O6 0.00217 0.00091 0.00027
O7 -0.04950 0.03032 -0.00017
O8 0.00017 0.00197 0.00096
O9 -0.00109 0.00287 0.00119
O10 -0.00273 -0.00377 0.00535
O11 0.00172 -0.00217 0.00458
O12 -0.05394 -0.01185 0.05421
O13 0.00080 0.00223 0.00801
O14 -0.00986 -0.00049 0.00026
O15 0.00284 0.00367 0.00348
O16 -0.05183 -0.01622 0.04060
O17 0.00015 0.00427 -0.00614
O18 0.00315 -0.00464 -0.00160
O19 -0.09852 -0.03730 -0.05001
O20 -0.00300 0.00036 -0.00106
Mn1 -0.07627 0.00699 0.00928
Mn2 0.00739 0.00402 0.00845
Mn3 -0.02400 -0.01354 0.00304
Mn4 0.00125 -0.00010 -0.00096
Sb1 0.53986 0.02123 0.00888
Sb2 -0.00452 -0.00078 -0.00016
Sb3 0.04385 0.03390 0.00649
Sb4 0.00121 -0.00273 0.00027
Gd1 -0.03840 -0.01415 -0.00823
Gd2 0.02542 0.00976 -0.00929
Gd3 -0.05178 0.01126 -0.01872
Gd4 0.00467 -0.00491 0.00016

Sb1 moved by 0.00000 0.01500 0.00000
O1 0.00263 -0.03198 0.00172
O2 0.00185 0.00098 0.00164
O3 0.04048 0.05220 0.01393
O4 0.00007 -0.00079 -0.00072
O5 -0.02379 0.05775 0.00120
O6 -0.00011 0.00320 0.00023
O7 -0.04245 0.09232 -0.00053
O8 -0.00076 -0.00136 0.00054
O9 -0.00238 -0.00065 -0.00310
O10 0.00036 -0.02589 0.00414
O11 0.00304 0.00332 0.00378
O12 0.00830 0.03907 -0.02145
O13 -0.00163 0.00794 -0.00427
O14 -0.00339 -0.02584 -0.00298
O15 0.00006 -0.00194 -0.00054
O16 0.01346 0.04400 -0.02572
O17 -0.00293 -0.02623 0.00154
O18 -0.00093 0.00072 -0.00153
O19 0.03516 0.05713 0.02121
O20 -0.00059 -0.00239 0.00056
Mn1 -0.00130 -0.01720 -0.02609
Mn2 -0.00330 -0.00296 -0.00287
Mn3 -0.00831 0.02057 0.01566
Mn4 0.00042 0.00373 0.00167
Sb1 -0.02047 -0.41840 0.01235
Sb2 -0.00013 -0.00191 0.00231
Sb3 0.03300 0.16010 0.00368
Sb4 -0.00184 0.00127 0.00458
Gd1 -0.01149 0.01435 0.02812
Gd2 -0.00292 -0.00584 0.02019
Gd3 -0.00867 -0.00914 -0.03380
Gd4 -0.00144 0.01387 -0.01545

Sb1 moved by 0.00000 -0.01500 0.00000
O1 -0.00126 0.03292 -0.00261
O2 -0.00058 -0.00161 -0.00250
O3 -0.04121 -0.05209 -0.01458
O4 -0.00136 0.00011 -0.00009
O5 0.02980 -0.06921 -0.00013
O6 0.00117 -0.00114 0.00069
O7 0.03568 -0.08343 0.00168
O8 -0.00033 0.00347 0.00038
O9 -0.00244 0.00244 0.00490
O10 0.00439 0.02396 -0.00241
O11 0.00179 -0.00141 -0.00203
O12 -0.01271 -0.04043 0.02236
O13 0.00044 -0.00266 0.00344
O14 0.00220 0.02071 0.00222
O15 0.00116 0.00714 -0.00033
O16 -0.01245 -0.04975 0.02528
O17 0.00400 0.02863 -0.00326
O18 0.00207 -0.00324 -0.00023
O19 -0.03734 -0.05441 -0.02377
O20 -0.00053 -0.00023 -0.00233
Mn1 0.00245 0.01483 0.02713
Mn2 0.00205 0.00487 0.00384
Mn3 0.00712 -0.02238 -0.01470
Mn4 0.00077 -0.00184 -0.00052
Sb1 0.02190 0.41857 -0.00612
Sb2 -0.00023 0.00043 0.00327
Sb3 -0.03334 -0.15870 0.00196
Sb4 0.00219 -0.00267 0.00101
Gd1 0.00694 -0.02052 -0.03384
Gd2 0.00740 0.01210 -0.02607
Gd3 0.01325 0.00362 0.02804
Gd4 -0.00302 -0.00807 0.00933

Sb1 moved by 0.00000 0.00000 0.01500
O1 -0.00101 0.00562 0.01538
O2 0.00470 0.00153 -0.02158
O3 0.05111 0.01463 0.06838
O4 -0.00608 -0.00210 -0.01295
O5 0.00025 0.00124 0.04413
O6 -0.00153 0.00339 -0.01536
O7 -0.00485 -0.00063 0.04286
O8 0.00114 0.00239 -0.01092
O9 0.00297 -0.00512 -0.01109
O10 0.00651 -0.00637 0.00870
O11 -0.00086 0.00411 -0.01733
O12 -0.05614 -0.02000 0.16048
O13 -0.00144 -0.00282 -0.01858
O14 0.00059 -0.01107 0.00806
O15 -0.00043 0.00758 -0.01233
O16 -0.04657 -0.02702 0.14282
O17 0.00050 0.01208 0.01417
O18 0.00247 -0.00530 -0.01714
O19 0.04901 0.02499 0.07802
O20 -0.00406 0.00441 -0.01633
Mn1 -0.00722 -0.03021 -0.01781
Mn2 0.00656 0.00220 0.04137
Mn3 0.00434 0.01646 -0.00621
Mn4 0.00155 0.00016 0.00935
Sb1 -0.00465 0.01054 -0.59210
Sb2 -0.00313 -0.00023 0.04131
Sb3 0.00349 0.00157 -0.02979
Sb4 0.00272 -0.00252 0.03094
Gd1 -0.00740 0.02967 0.00311
Gd2 0.01035 0.03986 0.06577
Gd3 -0.00455 -0.04707 0.00432
Gd4 0.00165 -0.02198 0.02036

Sb1 moved by 0.00000 0.00000 -0.01500
O1 0.00222 -0.00486 -0.01612
O2 -0.00347 -0.00224 0.02069
O3 -0.05072 -0.01348 -0.06948
O4 0.00483 0.00149 0.01214
O5 0.00052 -0.00274 -0.04324
O6 0.00265 -0.00128 0.01632
O7 0.00422 -0.00232 -0.04203
O8 -0.00222 -0.00033 0.01186
O9 -0.00786 0.00702 0.01282
O10 -0.00165 0.00445 -0.00678
O11 0.00574 -0.00230 0.01917
O12 0.04372 0.01540 -0.14468
O13 0.00013 0.00802 0.01769
O14 -0.00181 0.00592 -0.00908
O15 0.00164 -0.00234 0.01155
O16 0.05415 0.02556 -0.15819
O17 0.00068 -0.00967 -0.01612
O18 -0.00130 0.00268 0.01538
O19 -0.05411 -0.02420 -0.08189
O20 0.00287 -0.00694 0.01456
Mn1 0.00850 0.02846 0.01930
Mn2 -0.00784 -0.00036 -0.03996
Mn3 -0.00558 -0.01836 0.00744
Mn4 -0.00033 0.00175 -0.00833
Sb1 0.00840 -0.00812 0.60124
Sb2 0.00277 -0.00120 -0.03573
Sb3 -0.00386 -0.00014 0.03546
Sb4 -0.00237 0.00106 -0.02540
Gd1 0.00282 -0.03541 -0.00923
Gd2 -0.00595 -0.03449 -0.07266
Gd3 0.00925 0.04086 -0.01040
Gd4 -0.00609 0.02813 -0.02630

Gd1 moved by 0.01500 0.00000 0.00000
O1 0.00298 -0.00477 -0.00001
O2 -0.00342 -0.00073 0.00265
O3 0.01543 0.01141 0.00885
O4 -0.00195 -0.00117 -0.00251
O5 -0.00292 0.00224 -0.00245
O6 0.00407 -0.00002 0.00082
O7 0.00480 -0.00457 -0.01042
O8 0.00183 0.00301 0.00487
O9 -0.00208 0.00174 0.00094
O10 0.02253 -0.01961 -0.00016
O11 0.00324 0.00083 -0.00281
O12 -0.00926 0.01418 0.00363
O13 0.01981 0.02058 -0.01025
O14 -0.00322 -0.00425 0.00219
O15 0.00916 -0.00505 -0.00579
O16 -0.00376 -0.00110 -0.00315
O17 -0.00093 0.00208 -0.01092
O18 0.01190 0.00269 -0.00741
O19 0.00144 0.00219 0.00130
O20 0.00125 -0.00204 0.00133
Mn1 -0.00918 -0.00120 0.00535
Mn2 0.01338 -0.00183 0.00309
Mn3 -0.00504 -0.00197 -0.00060
Mn4 0.02767 0.00715 0.00070
Sb1 0.03644 -0.00863 -0.00243
Sb2 -0.02328 -0.00584 -0.00549
Sb3 0.05374 0.01200 0.00918
Sb4 -0.00668 -0.00153 0.00658
Gd1 -0.14825 -0.02557 0.02146
Gd2 0.00420 0.00425 -0.00299
Gd3 -0.01675 0.00279 -0.00391
Gd4 0.00284 0.00278 -0.00164

Gd1 moved by -0.01500 0.00000 0.00000
O1 -0.00156 0.00544 -0.00087
O2 0.00469 0.00005 -0.00344
O3 -0.01729 -0.01178 -0.01050
O4 0.00072 0.00050 0.00173
O5 0.00402 -0.00454 0.00341
O6 -0.00298 0.00212 0.00013
O7 -0.00496 0.00232 0.01018
O8 -0.00296 -0.00091 -0.00396
O9 -0.00275 0.00011 0.00082
O10 -0.02159 0.01970 0.00172
O11 0.00157 0.00104 0.00460
O12 0.00471 -0.01601 -0.00193
O13 -0.02102 -0.01587 0.00981
O14 0.00202 -0.00099 -0.00304
O15 -0.00776 0.01053 0.00505
O16 0.00497 -0.00413 0.00228
O17 0.00199 0.00052 0.00929
O18 -0.01016 -0.00539 0.00627
O19 -0.00258 0.00041 -0.00304
O20 -0.00247 -0.00059 -0.00315
Mn1 0.01041 -0.00069 -0.00419
Mn2 -0.01462 0.00363 -0.00188
Mn3 0.00386 0.00008 0.00170
Mn4 -0.02659 -0.00495 0.00095
Sb1 -0.03606 0.00980 0.00779
Sb2 0.02298 0.00448 0.01081
Sb3 -0.05445 -0.00993 -0.00462
Sb4 0.00715 0.00005 -0.00116
Gd1 0.14630 0.01875 -0.02566
Gd2 0.00029 0.00171 -0.00294
Gd3 0.02147 -0.00861 -0.00185
Gd4 -0.00737 0.00315 -0.00431

Gd1 moved by 0.00000 0.01500 0.00000
O1 0.00014 0.00850 0.00118
O2 -0.00403 -0.00090 0.00840
O3 0.00739 0.02044 0.00550
O4 -0.00443 0.00036 -0.00736
O5 0.00009 -0.02403 0.00056
O6 0.00229 -0.01207 0.00291
O7 -0.00564 0.03063 0.00681
O8 0.00025 0.01334 -0.00294
O9 -0.00173 -0.00092 0.00185
O10 -0.01557 0.02205 0.00469
O11 0.00304 0.00257 0.00151
O12 0.00404 -0.02229 -0.00381
O13 0.01526 0.03496 -0.01145
O14 -0.00355 -0.00207 0.00739
O15 0.00267 -0.00155 -0.01228
O16 -0.00313 -0.00254 -0.00850
O17 0.00253 0.00829 0.00737
O18 0.00586 0.01886 -0.00072
O19 -0.00007 -0.00529 -0.00415
O20 0.00502 -0.01440 -0.00159
Mn1 -0.00207 -0.00748 0.01328
Mn2 0.00186 0.01333 -0.01196
Mn3 -0.00378 0.00630 -0.00921
Mn4 0.00737 -0.00481 0.02069
Sb1 0.01143 0.01830 0.03515
Sb2 -0.00681 -0.00956 -0.03438
Sb3 0.01445 -0.00596 -0.04123
Sb4 -0.00773 0.01028 0.02802
Gd1 -0.02305 -0.19181 0.01691
Gd2 0.00352 0.01224 -0.00285
Gd3 -0.00358 0.09207 -0.00428
Gd4 -0.00207 -0.00683 -0.00553

Gd1 moved by 0.00000 -0.01500 0.00000
O1 0.00147 -0.00606 -0.00286
O2 0.00532 0.00022 -0.00923
O3 -0.01016 -0.02171 -0.00765
O4 0.00311 -0.00097 0.00646
O5 0.00100 0.02190 0.00043
O6 -0.00123 0.01407 -0.00203
O7 0.00493 -0.03278 -0.00619
O8 -0.00133 -0.01117 0.00384
O9 -0.00309 0.00278 -0.00012
O10 0.01930 -0.02326 -0.00307
O11 0.00177 -0.00073 0.00031
O12 -0.00903 0.02007 0.00567
O13 -0.01778 -0.03183 0.01234
O14 0.00229 -0.00309 -0.00818
O15 -0.00126 0.00799 0.01191
O16 0.00437 -0.00274 0.00758
O17 -0.00135 -0.00563 -0.00920
O18 -0.00458 -0.02167 -0.00059
O19 -0.00109 0.00780 0.00244
O20 -0.00611 0.01179 -0.00025
Mn1 0.00336 0.00572 -0.01216
Mn2 -0.00310 -0.01132 0.01318
Mn3 0.00253 -0.00820 0.01019
Mn4 -0.00611 0.00639 -0.01959
Sb1 -0.01116 -0.01658 -0.02994
Sb2 0.00672 0.00839 0.03996
Sb3 -0.01455 0.00679 0.04669
Sb4 0.00801 -0.01166 -0.02209
Gd1 0.02138 0.18697 -0.02286
Gd2 0.00098 -0.00623 -0.00303
Gd3 0.00782 -0.09793 -0.00160
Gd4 -0.00244 0.01270 -0.00034

Gd1 moved by 0.00000 0.00000 0.01500
O1 -0.00033 0.00596 0.01255
O2 0.00455 0.00291 -0.01501
O3 0.00928 0.00537 0.02397
O4 -0.00444 -0.00212 -0.01215
O5 0.00087 -0.00332 0.00226
O6 -0.00097 0.00762 -0.00953
O7 -0.01101 -0.00063 0.02455
O8 0.00426 -0.00459 -0.01687
O9 -0.00022 -0.00060 -0.01229
O10 0.00742 -0.00187 0.03627
O11 0.00047 0.00042 -0.01784
O12 -0.00750 -0.00584 0.02719
O13 -0.01387 -0.01487 0.03277
O14 -0.00051 0.00097 -0.01563
O15 0.00226 -0.00700 0.01291
O16 -0.00046 -0.00655 -0.01735
O17 -0.00717 0.00782 -0.01817
O18 -0.00132 0.00107 0.00687
O19 0.00168 -0.00223 -0.00728
O20 0.00148 -0.00110 0.00101
Mn1 0.00075 0.00982 0.03422
Mn2 -0.00219 -0.01291 -0.00473
Mn3 0.00076 -0.00731 0.01373
Mn4 0.01130 0.01738 -0.00286
Sb1 0.00563 0.03159 0.00907
Sb2 -0.00662 -0.02416 0.07249
Sb3 -0.01627 -0.03003 0.01053
Sb4 -0.00290 0.01181 0.02610
Gd1 0.02044 0.01832 -0.19810
Gd2 0.00227 0.00289 0.01960
Gd3 0.00329 -0.00439 -0.04662
Gd4 -0.00094 0.00557 0.02833

Gd1 moved by 0.00000 0.00000 -0.01500
O1 0.00177 -0.00464 -0.01398
O2 -0.00325 -0.00354 0.01416
O3 -0.01140 -0.00583 -0.02552
O4 0.00316 0.00142 0.01134
O5 0.00021 0.00122 -0.00149
O6 0.00206 -0.00543 0.01044
O7 0.01149 -0.00184 -0.02563
O8 -0.00524 0.00657 0.01756
O9 -0.00459 0.00241 0.01402
O10 -0.00283 0.00019 -0.03458
O11 0.00431 0.00146 0.01961
O12 0.00277 0.00395 -0.02539
O13 0.01182 0.01854 -0.03266
O14 -0.00065 -0.00626 0.01467
O15 -0.00088 0.01273 -0.01320
O16 0.00170 0.00136 0.01636
O17 0.00857 -0.00542 0.01644
O18 0.00345 -0.00406 -0.00677
O19 -0.00284 0.00487 0.00542
O20 -0.00263 -0.00149 -0.00267
Mn1 0.00043 -0.01200 -0.03352
Mn2 0.00097 0.01470 0.00569
Mn3 -0.00196 0.00552 -0.01255
Mn4 -0.00997 -0.01532 0.00361
Sb1 -0.00514 -0.03037 -0.00328
Sb2 0.00623 0.02211 -0.06594
Sb3 0.01602 0.03182 -0.00419
Sb4 0.00327 -0.01297 -0.02056
Gd1 -0.02669 -0.02145 0.19157
Gd2 0.00222 0.00306 -0.02541
Gd3 0.00123 -0.00172 0.04060
Gd4 -0.00361 0.00038 -0.03415
```

### The modes' shifts

Each relaxed mode's eigenvector was applied to the two cells' dynamical matrices, which gives its frequency in each to first order and keeps the modes paired. The bulk modulus from the two cells is 3.9095/0.02400 = 162.9 GPa. For the highest mode the slope is (726.17 − 706.54)/3.9095 = 5.02 cm⁻¹ per GPa, and its Grüneisen parameter, the modulus times the slope over the frequency, is 162.9 × 5.02/716.3 = 1.14. An error bar is half the difference between the slopes from squeezing and from stretching, so it holds both the noise and the curvature.

| cm⁻¹ | Symmetry | Squeezed | Stretched | Slope (cm⁻¹ per GPa) | Grüneisen parameter | Kinetic energy and motion |
| --- | --- | --- | --- | --- | --- | --- |
| 80.29 | A1 | 83.18 | 77.50 | 1.45 ± 0.02 | 2.95 | Gd 89% |
| 82.55 | A2 | 82.12 | 82.95 | -0.21 ± 0.01 | -0.42 | Gd 68%, O 16%, Sb 15% |
| 90.24 | A2 | 91.65 | 88.90 | 0.70 ± 0.01 | 1.27 | Gd 74% |
| 91.41 | B1 | 93.82 | 89.11 | 1.21 ± 0.01 | 2.15 | Gd 63%, Sb 16%, O 16% |
| 93.25 | A1 | 94.60 | 91.94 | 0.68 ± 0.01 | 1.19 | Sb 47%, Mn 26%, O 18% |
| 104.23 | B2 | 107.01 | 101.65 | 1.37 ± 0.02 | 2.15 | Gd 61%, O 25% |
| 105.71 | A2 | 106.62 | 104.87 | 0.45 ± 0.01 | 0.69 | O 39%, Sb 33%, Mn 17% |
| 111.63 | B2 | 114.15 | 109.21 | 1.26 ± 0.02 | 1.84 | Gd 76% |
| 114.89 | A1 | 117.29 | 112.51 | 1.22 ± 0.03 | 1.74 | Gd 86% |
| 119.24 | B1 | 122.49 | 116.13 | 1.63 ± 0.02 | 2.22 | Gd 66% |
| 126.10 | A1 | 128.11 | 124.17 | 1.01 ± 0.01 | 1.30 | Sb 38%, Mn 28%, O 24% |
| 126.17 | B1 | 127.98 | 124.40 | 0.92 ± 0.02 | 1.18 | Mn 44%, Gd 34% |
| 146.07 | B1 | 148.43 | 143.74 | 1.20 ± 0.03 | 1.34 | Gd 55%, Mn 22% |
| 147.09 | A2 | 150.13 | 144.15 | 1.53 ± 0.02 | 1.69 | Gd 45%, O 26%, Mn 23% |
| 154.24 | B2 | 156.75 | 151.87 | 1.25 ± 0.01 | 1.32 | Mn 53%, Sb 23%, Gd 15% |
| 154.80 | A2 | 156.77 | 152.89 | 0.99 ± 0.02 | 1.04 | Mn 59%, Gd 20% |
| 160.18 | A1 | 163.07 | 157.39 | 1.45 ± 0.02 | 1.48 | Mn 50%, Sb 27% |
| 160.99 | A2 | 164.49 | 157.64 | 1.75 ± 0.01 | 1.77 | O 33%, Sb 32%, Mn 23% |
| 161.63 | B2 | 164.15 | 159.20 | 1.27 ± 0.02 | 1.28 | Gd 50%, O 21%, Sb 15% |
| 166.96 | B1 | 168.90 | 165.09 | 0.98 ± 0.02 | 0.95 | Sb 41%, Mn 36% |
| 179.93 | B1 | 182.94 | 177.01 | 1.52 ± 0.02 | 1.37 | Sb 69%, O 23% |
| 188.05 | A1 | 192.52 | 183.71 | 2.25 ± 0.04 | 1.95 | Gd 44%, Sb 23%, O 21% |
| 191.08 | B2 | 194.56 | 187.73 | 1.75 ± 0.02 | 1.49 | O 41%, Gd 26%, Mn 18% |
| 192.99 | B1 | 196.77 | 189.32 | 1.91 ± 0.03 | 1.61 | Mn 74%, Gd 16% |
| 198.86 | A1 | 204.17 | 193.67 | 2.69 ± 0.05 | 2.20 | Mn 74% |
| 202.50 | A2 | 207.51 | 197.75 | 2.49 ± 0.01 | 2.01 | O 35%, Gd 28%, Mn 23% |
| 204.28 | B2 | 208.71 | 199.96 | 2.24 ± 0.04 | 1.78 | Mn 55%, O 30% |
| 216.00 | B2 | 219.66 | 212.48 | 1.84 ± 0.02 | 1.39 | O 42%, Mn 28%, Sb 27% |
| 216.63 | A1 | 218.88 | 214.52 | 1.12 ± 0.01 | 0.84 | O 61%, Mn 26% |
| 218.77 | A2 | 223.88 | 213.80 | 2.58 ± 0.04 | 1.92 | Mn 44%, O 33%, Sb 21% |
| 238.12 | B1 | 240.72 | 235.59 | 1.31 ± 0.02 | 0.90 | Mn 54%, O 38% |
| 242.31 | A2 | 246.94 | 237.79 | 2.34 ± 0.04 | 1.57 | O 36%, Mn 25%, Sb 22% |
| 246.66 | B1 | 248.99 | 244.40 | 1.18 ± 0.02 | 0.78 | O 49%, Sb 43% |
| 250.86 | B2 | 254.26 | 247.51 | 1.73 ± 0.04 | 1.12 | O 42%, Mn 24%, Sb 18% |
| 255.35 | A1 | 257.99 | 252.77 | 1.34 ± 0.03 | 0.85 | O 42%, Sb 29%, Mn 29% |
| 262.79 | B2 | 267.91 | 257.78 | 2.59 ± 0.05 | 1.61 | Sb 50%, O 26%, Mn 20% |
| 264.30 | A2 | 269.62 | 259.07 | 2.70 ± 0.06 | 1.66 | O 71% |
| 278.82 | A1 | 283.76 | 274.09 | 2.47 ± 0.02 | 1.45 | O 82% |
| 281.65 | B2 | 285.94 | 277.43 | 2.18 ± 0.05 | 1.26 | O 44%, Mn 37%, Sb 18% |
| 286.15 | A2 | 289.36 | 282.98 | 1.63 ± 0.04 | 0.93 | O 63%, Sb 29% |
| 290.50 | B1 | 294.75 | 286.46 | 2.12 ± 0.01 | 1.19 | O 86% |
| 294.80 | A2 | 300.37 | 289.36 | 2.82 ± 0.05 | 1.56 | Mn 50%, O 33%, Sb 15% |
| 299.52 | B1 | 304.02 | 295.21 | 2.25 ± 0.02 | 1.22 | O 94% |
| 303.52 | A1 | 308.11 | 299.14 | 2.30 ± 0.02 | 1.23 | O 90% |
| 312.29 | B2 | 318.25 | 306.51 | 3.00 ± 0.04 | 1.57 | O 86% |
| 321.52 | A1 | 326.19 | 316.91 | 2.37 ± 0.06 | 1.20 | O 87% |
| 325.47 | B1 | 330.37 | 320.65 | 2.49 ± 0.06 | 1.24 | O 94% |
| 332.25 | A1 | 338.42 | 326.22 | 3.12 ± 0.05 | 1.53 | O 95% |
| 336.26 | A2 | 341.79 | 330.91 | 2.78 ± 0.04 | 1.35 | O 90% |
| 340.10 | B2 | 344.51 | 335.85 | 2.21 ± 0.03 | 1.06 | O 79%, Sb 19% |
| 345.41 | B2 | 350.98 | 339.94 | 2.82 ± 0.06 | 1.33 | O 87% |
| 350.49 | B1 | 357.41 | 343.74 | 3.50 ± 0.06 | 1.63 | O 95% |
| 351.47 | A2 | 355.09 | 347.92 | 1.83 ± 0.04 | 0.85 | O 73%, Sb 20% |
| 361.35 | A1 | 365.46 | 357.38 | 2.07 ± 0.03 | 0.93 | O 74%, Sb 23% |
| 383.72 | A2 | 389.09 | 378.49 | 2.71 ± 0.05 | 1.15 | O 91% |
| 385.06 | B2 | 390.45 | 379.86 | 2.71 ± 0.03 | 1.15 | O 94% |
| 388.66 | B1 | 395.32 | 382.16 | 3.37 ± 0.06 | 1.41 | O 90% |
| 398.14 | A1 | 404.50 | 391.85 | 3.23 ± 0.08 | 1.32 | O 88% |
| 399.11 | B1 | 406.63 | 391.70 | 3.82 ± 0.08 | 1.56 | O 92% |
| 416.53 | A1 | 423.43 | 409.74 | 3.50 ± 0.08 | 1.37 | O 95% |
| 425.85 | A2 | 431.81 | 419.99 | 3.02 ± 0.06 | 1.16 | O 87% |
| 436.67 | B2 | 443.28 | 430.15 | 3.36 ± 0.07 | 1.25 | O 84% |
| 451.22 | B2 | 456.88 | 445.66 | 2.87 ± 0.06 | 1.04 | O 91% |
| 455.71 | B1 | 461.13 | 450.39 | 2.75 ± 0.06 | 0.98 | O 94% |
| 460.03 | A2 | 466.97 | 453.19 | 3.52 ± 0.08 | 1.25 | O 89% |
| 466.30 | B2 | 472.42 | 460.23 | 3.12 ± 0.08 | 1.09 | O 94% |
| 474.21 | A1 | 482.07 | 466.49 | 3.98 ± 0.09 | 1.37 | O 93% |
| 479.03 | A2 | 484.59 | 473.52 | 2.83 ± 0.07 | 0.96 | O 91% |
| 495.18 | A1 | 502.13 | 488.30 | 3.54 ± 0.08 | 1.16 | O 98% |
| 495.44 | B1 | 503.14 | 487.86 | 3.91 ± 0.08 | 1.29 | O 98% |
| 505.65 | B1 | 512.73 | 498.63 | 3.61 ± 0.09 | 1.16 | O 92%; stretches Sb–O |
| 538.77 | A2 | 546.69 | 530.94 | 4.03 ± 0.10 | 1.22 | O 98%; stretches Sb–O |
| 538.82 | A1 | 547.88 | 529.86 | 4.61 ± 0.11 | 1.39 | O 96%; stretches Sb–O |
| 548.16 | B2 | 556.89 | 539.58 | 4.43 ± 0.09 | 1.32 | O 98%; stretches Sb–O |
| 554.18 | A2 | 563.33 | 545.13 | 4.66 ± 0.11 | 1.37 | O 95%; stretches Sb–O |
| 563.04 | B2 | 572.14 | 554.04 | 4.63 ± 0.11 | 1.34 | O 98%; stretches Sb–O |
| 579.05 | B2 | 585.85 | 572.27 | 3.47 ± 0.10 | 0.98 | O 97% |
| 582.79 | B1 | 593.11 | 572.55 | 5.26 ± 0.13 | 1.47 | O 94%; stretches Sb–O |
| 589.60 | A2 | 597.90 | 581.44 | 4.21 ± 0.09 | 1.16 | O 97%; stretches Sb–O |
| 604.65 | A1 | 614.11 | 595.30 | 4.81 ± 0.12 | 1.30 | O 93%; stretches Sb–O |
| 608.67 | B1 | 616.42 | 601.02 | 3.94 ± 0.09 | 1.05 | O 98% |
| 619.80 | A1 | 629.16 | 610.53 | 4.77 ± 0.12 | 1.25 | O 95%; stretches Sb–O |
| 621.65 | A2 | 630.34 | 613.08 | 4.42 ± 0.10 | 1.16 | O 93%; stretches Sb–O |
| 625.12 | B2 | 633.26 | 617.09 | 4.14 ± 0.10 | 1.08 | O 90%; stretches Sb–O |
| 640.23 | A2 | 649.78 | 630.78 | 4.86 ± 0.12 | 1.24 | O 95%; stretches Sb–O |
| 645.47 | B2 | 655.39 | 635.66 | 5.05 ± 0.12 | 1.27 | O 94%; stretches Sb–O |
| 651.10 | A1 | 660.72 | 641.60 | 4.89 ± 0.11 | 1.22 | O 97%; stretches Sb–O |
| 651.39 | B1 | 662.18 | 640.71 | 5.49 ± 0.13 | 1.37 | O 95%; stretches Sb–O |
| 672.99 | B1 | 681.02 | 665.06 | 4.08 ± 0.09 | 0.99 | O 97%; stretches Sb–O |
| 697.87 | A1 | 707.12 | 688.72 | 4.71 ± 0.11 | 1.10 | O 98%; stretches Sb–O |
| 705.58 | B1 | 714.69 | 696.56 | 4.64 ± 0.12 | 1.07 | O 89%; stretches Sb–O |
| 711.93 | B2 | 721.84 | 702.12 | 5.04 ± 0.12 | 1.15 | O 99%; stretches Sb–O |
| 716.31 | A2 | 726.17 | 706.54 | 5.02 ± 0.12 | 1.14 | O 99%; stretches Sb–O |

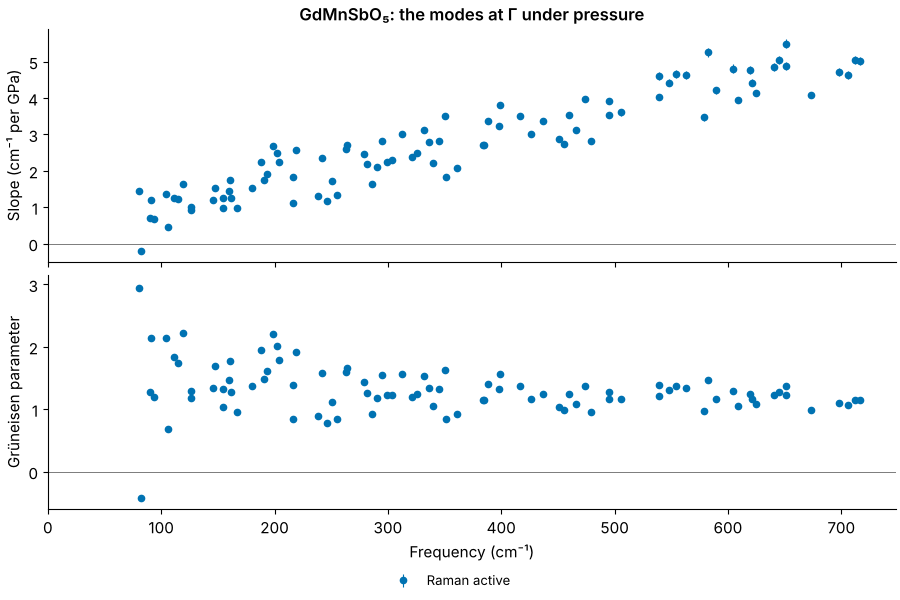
The slope with pressure (top) and the Grüneisen parameter (bottom) of each mode at Γ of polymorph S2 of GdMnSbO5. An error bar is half the difference between the slopes from squeezing and from stretching.

The error bars are numerical, and rounded up. They leave out the functional's own error, which is usually the larger, and all effects of temperature.


```
Our DFT code, r²SCAN+rVV10+U with spin, the forces in the squeezed cell: 32 atoms (Pna2_1 at rest), 5×3×3 k-points, 500 eV, 5 s (median of 49 runs) on one NVIDIA H100 GPU
Our DFT code, r²SCAN+rVV10+U with spin, the forces in the stretched cell: 32 atoms (Pna2_1 at rest), 5×3×3 k-points, 500 eV, 5 s (median of 49 runs) on one NVIDIA H100 GPU
```

## The linear electro-optic effect: polymorph S2 of GdMnSbO5

The modes are from r²SCAN+rVV10 with a Hubbard U of 3.2 eV on Gd and 3.65 eV on Mn, and the response to a field from HSE06, in our DFT code. The log of the vibrations tells of the spins and the U.

A field changes the inverse of ε∞ by r times the field, which is the linear electro-optic effect. In a field too fast for the crystal to change its shape, r has two parts. The electrons' is −4d/n⁴ along a principal axis, from the second-harmonic tensor d that was calculated for the second harmonics, in HSE06. In pm/V, with the light's pairs xx, yy, zz, yz, xz and xy as rows and the field along x, y and z as columns, it is:

```
 0.000   0.000   0.489
 0.000   0.000   0.229
 0.000   0.000  -0.493
 0.000   0.225   0.000
 0.487   0.000   0.000
 0.000   0.000   0.000
```

The ions' part comes from modes that both carry a dipole p and have a Raman tensor R. A field E moves the mode by p·E/ω², which changes ε∞ by 4πR/V times that. The dipoles and tensors are those calculated for the infrared and Raman spectra. Each mode gives the following to r₃₃, the largest entry of the whole, and to its own largest entry, in pm/V:

| cm⁻¹ | Symmetry | Size of p (e/√amu) | Size of R (Å²/√amu) | To r₃₃ | Its largest |
| --- | --- | --- | --- | --- | --- |
| 80.3 | A1 | 0.0505 | 0.215 | 0.0017 | 0.0863 |
| 91.4 | B1 | 0.5057 | 0.107 | 0.0000 | 0.2408 |
| 93.3 | A1 | 0.2223 | 0.217 | -0.2111 | 0.2111 |
| 104.2 | B2 | 0.2512 | 0.091 | 0.0000 | 0.0768 |
| 111.6 | B2 | 0.3257 | 0.151 | 0.0000 | 0.1443 |
| 114.9 | A1 | 0.2057 | 0.522 | -0.3932 | 0.3932 |
| 119.2 | B1 | 0.3149 | 0.076 | 0.0000 | 0.0625 |
| 126.1 | A1 | 0.3405 | 0.397 | -0.3580 | 0.3580 |
| 126.2 | B1 | 0.1130 | 0.086 | 0.0000 | 0.0227 |
| 146.1 | B1 | 0.3041 | 0.053 | 0.0000 | 0.0281 |
| 154.2 | B2 | 0.1772 | 0.036 | 0.0000 | 0.0098 |
| 160.2 | A1 | 0.2003 | 0.321 | -0.0749 | 0.0901 |
| 161.6 | B2 | 0.6717 | 0.027 | 0.0000 | 0.0257 |
| 167.0 | B1 | 0.0581 | 0.035 | 0.0000 | 0.0027 |
| 179.9 | B1 | 0.0914 | 0.025 | 0.0000 | 0.0026 |
| 188.0 | A1 | 0.9122 | 0.400 | -0.4415 | 0.4415 |
| 191.1 | B2 | 0.0424 | 0.196 | 0.0000 | 0.0083 |
| 193.0 | B1 | 0.0643 | 0.288 | 0.0000 | 0.0185 |
| 198.9 | A1 | 0.8647 | 0.493 | -0.4792 | 0.4792 |
| 204.3 | B2 | 0.2404 | 0.394 | 0.0000 | 0.0833 |
| 216.0 | B2 | 0.0710 | 0.724 | 0.0000 | 0.0404 |
| 216.6 | A1 | 0.0877 | 0.343 | 0.0278 | 0.0278 |
| 238.1 | B1 | 0.4755 | 0.637 | 0.0000 | 0.1986 |
| 246.7 | B1 | 1.3037 | 0.014 | 0.0000 | 0.0112 |
| 250.9 | B2 | 0.3346 | 0.432 | 0.0000 | 0.0842 |
| 255.4 | A1 | 0.1299 | 0.291 | 0.0044 | 0.0284 |
| 262.8 | B2 | 0.0932 | 0.031 | 0.0000 | 0.0015 |
| 278.8 | A1 | 0.3363 | 0.775 | 0.0638 | 0.1668 |
| 281.7 | B2 | 0.8559 | 0.363 | 0.0000 | 0.1435 |
| 290.5 | B1 | 0.5907 | 1.531 | 0.0000 | 0.3982 |
| 299.5 | B1 | 0.0578 | 0.024 | 0.0000 | 0.0006 |
| 303.5 | A1 | 0.5298 | 0.495 | -0.1312 | 0.1312 |
| 312.3 | B2 | 0.2780 | 0.060 | 0.0000 | 0.0063 |
| 321.5 | A1 | 0.3114 | 0.609 | -0.0440 | 0.0852 |
| 325.5 | B1 | 1.3391 | 0.548 | 0.0000 | 0.2575 |
| 332.2 | A1 | 0.2279 | 1.196 | -0.1219 | 0.1219 |
| 340.1 | B2 | 1.1286 | 0.798 | 0.0000 | 0.2857 |
| 345.4 | B2 | 0.5080 | 0.067 | 0.0000 | 0.0105 |
| 350.5 | B1 | 0.5613 | 0.940 | 0.0000 | 0.1597 |
| 361.3 | A1 | 1.1556 | 1.998 | -0.8404 | 0.8404 |
| 385.1 | B2 | 0.1992 | 1.592 | 0.0000 | 0.0784 |
| 388.7 | B1 | 0.0157 | 0.491 | 0.0000 | 0.0019 |
| 398.1 | A1 | 1.1090 | 1.372 | 0.4767 | 0.4767 |
| 399.1 | B1 | 1.1566 | 1.024 | 0.0000 | 0.2764 |
| 416.5 | A1 | 0.4670 | 1.870 | 0.2356 | 0.2356 |
| 436.7 | B2 | 1.1753 | 0.102 | 0.0000 | 0.0230 |
| 451.2 | B2 | 1.3793 | 1.233 | 0.0000 | 0.3063 |
| 455.7 | B1 | 0.3896 | 0.246 | 0.0000 | 0.0172 |
| 466.3 | B2 | 0.2417 | 1.069 | 0.0000 | 0.0436 |
| 474.2 | A1 | 0.6644 | 1.720 | -0.0622 | 0.2570 |
| 495.2 | A1 | 0.1881 | 2.130 | -0.0580 | 0.0580 |
| 495.4 | B1 | 0.0067 | 0.616 | 0.0000 | 0.0006 |
| 505.6 | B1 | 0.7646 | 1.314 | 0.0000 | 0.1460 |
| 538.8 | A1 | 0.7083 | 1.230 | -0.0989 | 0.0997 |
| 548.2 | B2 | 0.1618 | 0.612 | 0.0000 | 0.0121 |
| 563.0 | B2 | 0.2683 | 0.649 | 0.0000 | 0.0201 |
| 579.0 | B2 | 0.1330 | 0.526 | 0.0000 | 0.0077 |
| 582.8 | B1 | 1.1749 | 0.638 | 0.0000 | 0.0820 |
| 604.7 | A1 | 1.0410 | 4.025 | 0.3416 | 0.4214 |
| 608.7 | B1 | 0.1497 | 0.578 | 0.0000 | 0.0087 |
| 619.8 | A1 | 0.7979 | 0.806 | -0.0099 | 0.0709 |
| 625.1 | B2 | 0.3076 | 0.093 | 0.0000 | 0.0027 |
| 645.5 | B2 | 1.1152 | 0.335 | 0.0000 | 0.0329 |
| 651.1 | A1 | 0.2530 | 6.403 | -0.1298 | 0.1298 |
| 651.4 | B1 | 0.4834 | 0.048 | 0.0000 | 0.0021 |
| 673.0 | B1 | 0.0102 | 0.473 | 0.0000 | 0.0004 |
| 697.9 | A1 | 0.1036 | 6.277 | 0.0479 | 0.0479 |
| 705.6 | B1 | 0.0833 | 0.538 | 0.0000 | 0.0033 |
| 711.9 | B2 | 0.2988 | 0.177 | 0.0000 | 0.0038 |

Together with the electrons' part, the tensor at zero strain is:

```
 0.000   0.000   0.905
 0.000   0.000  -0.015
 0.000   0.000  -2.748
 0.000   0.300   0.000
 0.952   0.000   0.000
 0.000   0.000   0.000
```

So r₃₃ is -0.493 from the electrons plus -2.255 from the ions, or -2.748 pm/V. The estimate for d gives an error of 0.003, an error of 0.154 Å² in each atom's Raman slopes 0.077, the tests of the frequencies 0.007 and the error of ε∞ 0.027, which is 0.082 in quadrature. A slow field also strains the crystal, which adds a part that isn't included. The light's frequency is taken as zero.

The error bars are numerical, and rounded up. They leave out the functional's own error, which is usually the larger, and all effects of temperature.

## Optical properties of GdMnSbO5 in polymorph S2

Values are for ordering S2 (Pna21) alone. It stands for 100% of this polymorph's weight at 300 K, which includes any orderings that have no DFT of their own.

#### Set-up

The cell has 32 atoms, and these vectors in Å, which fix the axes x, y and z and all fractional coordinates: a₁ = (0.0000, -5.2685, 0.0000); a₂ = (-7.2525, 0.0000, 0.0000); a₃ = (0.0000, 0.0000, -10.1575). The ground state is that of r²SCAN+rVV10 in VASP, at 600 eV on a 3×3×2 mesh, with 312 valence electrons. A Hubbard U − J of 1.8 eV on the d shell of Mn and 4.7 eV on the f shell of Gd is added, as calculated in VASP for this composition (for Mn chosen within the range tried to match HSE06's moment; for Gd from linear response), and the structure is kept as it was relaxed, without a U and with the relaxation's own spins. The spins are in the lowest collinear order that was found for a cell of 32 atoms, with opposed sublattices.

```
       N       E                     dE             d eps       ncg     rms          rms(c)
DAV:   1     0.913849929727E+04    0.91385E+04   -0.98806E+04 11759   0.126E+04
DAV:   2     0.368734139048E+04   -0.54512E+04   -0.46125E+04  9202   0.253E+03
DAV:   3     0.818929553057E+03   -0.28684E+04   -0.26955E+04  9760   0.934E+02
DAV:   4    -0.142385630532E+03   -0.96132E+03   -0.87829E+03 12208   0.640E+02
DAV:   5    -0.446435150118E+03   -0.30405E+03   -0.26861E+03 12512   0.522E+02
DAV:   6    -0.555264411338E+03   -0.10883E+03   -0.10336E+03 12598   0.347E+02    0.901E+02
DAV:   7    -0.496644598047E+03    0.58620E+02   -0.47964E+02 12488   0.244E+02    0.188E+02
DAV:   8    -0.508099148288E+03   -0.11455E+02   -0.14389E+02 12600   0.154E+02    0.165E+02
DAV:   9    -0.510690034957E+03   -0.25909E+01   -0.92131E+01 12608   0.109E+02    0.587E+01
DAV:  10    -0.514385092932E+03   -0.36951E+01   -0.44240E+01 12590   0.683E+01    0.464E+01
DAV:  11    -0.515848465853E+03   -0.14634E+01   -0.14567E+01 12592   0.445E+01    0.373E+01
DAV:  12    -0.516516690430E+03   -0.66822E+00   -0.64160E+00 12608   0.252E+01    0.348E+01
DAV:  13    -0.516591030549E+03   -0.74340E-01   -0.31895E+00 12208   0.243E+01    0.330E+01
DAV:  14    -0.517236594733E+03   -0.64556E+00   -0.30706E+00 12600   0.184E+01    0.430E+01
DAV:  15    -0.517272285294E+03   -0.35691E-01   -0.10208E+00 12536   0.120E+01    0.385E+01
DAV:  16    -0.517131601547E+03    0.14068E+00   -0.44620E-01 12584   0.665E+00    0.246E+01
DAV:  17    -0.517019049382E+03    0.11255E+00   -0.90211E-01 12608   0.105E+01    0.256E+00
DAV:  18    -0.517073108077E+03   -0.54059E-01   -0.51502E-01 12520   0.747E+00    0.594E+00
DAV:  19    -0.517089412632E+03   -0.16305E-01   -0.18569E-01 12608   0.430E+00    0.627E+00
DAV:  20    -0.517097675231E+03   -0.82626E-02   -0.11662E-01 12603   0.335E+00    0.589E+00
DAV:  21    -0.517104310724E+03   -0.66355E-02   -0.92560E-02 12608   0.255E+00    0.272E+00
DAV:  22    -0.517110903855E+03   -0.65931E-02   -0.67511E-02 12598   0.236E+00    0.215E+00
DAV:  23    -0.517115540562E+03   -0.46367E-02   -0.53255E-02 12608   0.195E+00    0.431E-01
DAV:  24    -0.517119629964E+03   -0.40894E-02   -0.41431E-02 12608   0.188E+00    0.937E-01
DAV:  25    -0.517122705795E+03   -0.30758E-02   -0.31944E-02 12496   0.152E+00    0.309E-01
DAV:  26    -0.517125392149E+03   -0.26864E-02   -0.27347E-02 12608   0.139E+00    0.657E-01
DAV:  27    -0.517127443644E+03   -0.20515E-02   -0.20683E-02 12584   0.122E+00    0.827E-01
DAV:  28    -0.517129062998E+03   -0.16194E-02   -0.16833E-02 12608   0.104E+00    0.375E-01
DAV:  29    -0.517130383672E+03   -0.13207E-02   -0.13270E-02 12576   0.981E-01    0.279E-01
DAV:  30    -0.517131452781E+03   -0.10691E-02   -0.10816E-02 12608   0.803E-01    0.145E-01
DAV:  31    -0.517132312534E+03   -0.85975E-03   -0.86464E-03 12592   0.782E-01    0.831E-02
DAV:  32    -0.517133026193E+03   -0.71366E-03   -0.71397E-03 12600   0.636E-01    0.421E-02
DAV:  33    -0.517133585533E+03   -0.55934E-03   -0.56353E-03 12560   0.624E-01    0.442E-02
DAV:  34    -0.517134047036E+03   -0.46150E-03   -0.46322E-03 12584   0.497E-01    0.650E-02
DAV:  35    -0.517134419977E+03   -0.37294E-03   -0.37084E-03 12520   0.503E-01    0.845E-02
DAV:  36    -0.517134713011E+03   -0.29303E-03   -0.29588E-03 12296   0.392E-01    0.683E-02
DAV:  37    -0.517134948711E+03   -0.23570E-03   -0.23876E-03 12296   0.397E-01    0.441E-02
DAV:  38    -0.517135136131E+03   -0.18742E-03   -0.19053E-03 12144   0.315E-01    0.371E-02
DAV:  39    -0.517135286164E+03   -0.15003E-03   -0.15299E-03 12064   0.311E-01    0.389E-02
DAV:  40    -0.517135409825E+03   -0.12366E-03   -0.12390E-03 12024   0.252E-01    0.418E-02
DAV:  41    -0.517135512305E+03   -0.10248E-03   -0.10026E-03 11848   0.250E-01    0.498E-02
DAV:  42    -0.517135592354E+03   -0.80050E-04   -0.80773E-04 11696   0.203E-01    0.514E-02
DAV:  43    -0.517135657192E+03   -0.64837E-04   -0.65093E-04 11408   0.200E-01    0.547E-02
DAV:  44    -0.517135709970E+03   -0.52778E-04   -0.52344E-04 11000   0.162E-01    0.584E-02
DAV:  45    -0.517135751512E+03   -0.41542E-04   -0.41816E-04 10568   0.156E-01    0.606E-02
DAV:  46    -0.517135784093E+03   -0.32582E-04   -0.32834E-04  9792   0.126E-01    0.621E-02
DAV:  47    -0.517135809736E+03   -0.25643E-04   -0.25989E-04  9176   0.118E-01    0.634E-02
DAV:  48    -0.517135829962E+03   -0.20226E-04   -0.20453E-04  8592   0.956E-02    0.647E-02
DAV:  49    -0.517135845801E+03   -0.15839E-04   -0.16094E-04  7960   0.894E-02    0.658E-02
DAV:  50    -0.517135858319E+03   -0.12517E-04   -0.12616E-04  7528   0.742E-02    0.671E-02
DAV:  51    -0.517135867719E+03   -0.94006E-05   -0.98071E-05  7104   0.692E-02    0.675E-02
DAV:  52    -0.517135874361E+03   -0.66417E-05   -0.74757E-05  6656   0.593E-02
   1 F= -.51713587E+03 E0= -.51713587E+03  d E =-.731607E-29  mag=     0.0000
```

Its density was then held while many empty bands were found on other meshes. ε₂ is the sum of the squared dipoles of all the vertical transitions at each energy, broadened by Gaussians of 0.1 eV, since tetrahedra need too much memory in so large a cell. This treats electrons and holes as independent, so it has no excitons, no local fields and no transitions that need a phonon. These are the optical run's main settings.

```
ENCUT = 600
NBANDS = 277
ISMEAR = 0
SIGMA = 0.1
ISPIN = 2
LDAU = True
LDAUL = -1 2 -1 3
LDAUU = 0.0 1.8 0.0 4.7
METAGGA = R2SCAN
LUSE_VDW = True
BPARAM = 11.95
CPARAM = 0.0093
ICHARG = 11
LOPTICS = True
OMEGAMAX = 120
NEDOS = 12001
CSHIFT = 1e-06
```

#### Convergence

Both meshes are moved off Γ by half a step, along each axis that has more than one point. A point that lies right on a light band's edge gives that edge too much weight, and here the edge is at Γ.

On the 4×3×2 mesh VASP's real part begins with the static tensor:

```
  frequency dependent      REAL DIELECTRIC FUNCTION (independent particle, no local field effects) density-density
     E(ev)        X           Y           Z
    0.000000    4.099928    4.219999    4.262911
```

On the 5×4×3 mesh VASP's real part begins with the static tensor:

```
  frequency dependent      REAL DIELECTRIC FUNCTION (independent particle, no local field effects) density-density
     E(ev)        X           Y           Z
    0.000000    4.100453    4.223191    4.259535
```

| Mesh | Distinct points | Bands | Complete to (eV) | Least direct gap (eV) | ε₁(0) along x | Along y | Along z | Mean |
| --- | --- | --- | --- | --- | --- | --- | --- | --- |
| 4×3×2 | 4 | 288 | 21.65 | 2.297 | 4.099 | 4.220 | 4.262 | 4.194 |
| 5×4×3 | 12 | 288 | 21.47 | 2.099 | 4.100 | 4.223 | 4.259 | 4.194 |

A run is complete up to its top band's lowest level, measured from the valence top. VASP rounds the number of bands up to suit its processors, so two meshes can have unlike numbers. The finer mesh is the one used from here on. As a check, the static limit was also summed directly from the dipoles at the mesh's points, as ε = 1 + (8π e²/V) Σ w r²/ΔE, where r² is the squared dipole as a mean over x, y and z, with e² = 14.400 eV Å, V = 388.12 Å³ and w each point's weight with its spins. That gives 4.194, against 4.194 from VASP. Up to 19 eV, where both runs are complete, this sum is 3.886 on the coarser mesh and 3.887 on the finer. The table shows how this sum and the oscillator strengths build up with the transitions' energy.

| Up to (eV) | ε₁(0) so far | Electrons' worth of strength |
| --- | --- | --- |
| 3 | 1.052 | 0.11 |
| 4 | 1.176 | 0.52 |
| 5 | 1.329 | 1.41 |
| 6 | 1.559 | 3.37 |
| 7 | 1.841 | 6.75 |
| 8 | 2.209 | 12.60 |
| 9 | 2.578 | 20.12 |
| 10 | 2.926 | 28.92 |
| 12 | 3.323 | 42.22 |
| 14 | 3.546 | 52.72 |
| 16 | 3.704 | 62.71 |
| 18 | 3.836 | 73.39 |
| 20 | 3.929 | 82.79 |
| 22 | 3.993 | 90.71 |
| 24 | 4.040 | 97.65 |
| 26 | 4.076 | 103.90 |
| 28 | 4.113 | 111.56 |
| 30 | 4.144 | 118.89 |
| all | 4.194 | 142.94 |

A complete set of bands would give about the cell's 312 electrons, so 169 are missing, all in transitions above 21.47 eV. One electron's strength at the energy ΔE adds (4π e² ħ²/mV)/ΔE² = 3.55 eV²/ΔE² to the static permittivity. So the permittivity here is too low, by at most 169 × 3.55/21.47² = 1.30, and by less as far as those transitions lie higher.

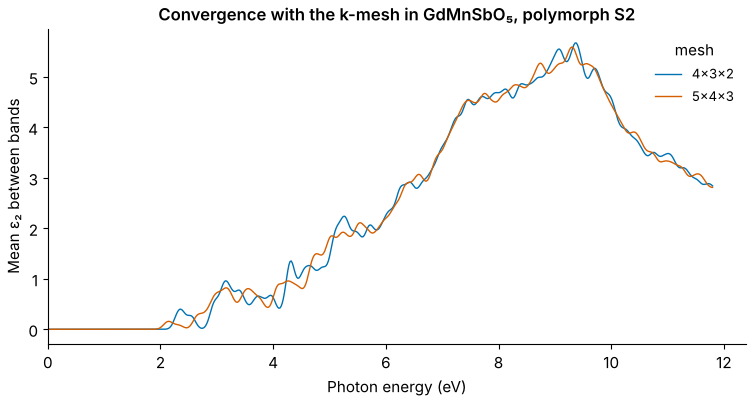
The mean ε₂ of transitions between bands on each k-mesh, as calculated, with no shift and no further smoothing.

#### The gap

The band edges were sought on the finer mesh and in a further run at the held density, at Γ and at the points where the band edges lay without a U. These are VASP's levels in eV round the gap, where the edges and the least direct gap lie.

```
 spin component 2
 k-point     4 :       0.1000    0.3750    0.1667
  band No.  band energies     occupation
    155       6.3356      1.00000
    156       6.4607      1.00000
    157       9.1013      0.00000
    158       9.4429      0.00000
 spin component 1
 k-point     3 :       0.0000    0.0000    0.0000
  band No.  band energies     occupation
    155       6.3393      1.00000
    156       6.4146      1.00000
    157       8.2210      0.00000
    158       9.3739      0.00000
```

So r²SCAN+rVV10+U has the valence top at (0.1, 0.375, 0.167), spin 2 and the conduction bottom at Γ, spin 1, and its gap is 8.2210 − 6.4607 = 1.760 eV. The least direct gap is 1.806 eV, at Γ, spin 1.

A semilocal functional tends to make gaps too narrow, so the levels were calculated again in the hybrid HSE06, with no U. A gap needs fewer k-points than a spectrum does. It was run at 500 eV on a 3×2×2 mesh, with the points where the band edges lay without a U added at no weight where the mesh lacks them. r²SCAN+U was run first with the same settings and no rVV10, to give the starting orbitals and a gap to compare with.

```
 spin component 1
 k-point     1 :       0.0000    0.0000    0.0000
  band No.  band energies     occupation
    155       6.3494      1.00000
    156       6.4246      1.00000
    157       8.2708      0.00000
    158       9.4016      0.00000
 k-point     2 :       0.3333    0.0000    0.0000
  band No.  band energies     occupation
    155       6.3427      1.00000
    156       6.4318      1.00000
    157       9.2541      0.00000
    158       9.5169      0.00000
 k-point     3 :       0.0000    0.5000    0.0000
  band No.  band energies     occupation
    155       6.3574      1.00000
    156       6.4726      1.00000
    157       9.3350      0.00000
    158       9.5181      0.00000
 k-point     4 :       0.3333    0.5000    0.0000
  band No.  band energies     occupation
    155       6.3559      1.00000
    156       6.4349      1.00000
    157       9.5581      0.00000
    158       9.7150      0.00000
 k-point     5 :       0.0000    0.0000    0.5000
  band No.  band energies     occupation
    155       6.3523      1.00000
    156       6.3523      1.00000
    157       8.9117      0.00000
    158       8.9117      0.00000
 k-point     6 :       0.3333    0.0000    0.5000
  band No.  band energies     occupation
    155       6.3195      1.00000
    156       6.4161      1.00000
    157       9.3803      0.00000
    158       9.5001      0.00000
 k-point     7 :       0.0000    0.5000    0.5000
  band No.  band energies     occupation
    155       6.4071      1.00000
    156       6.4071      1.00000
    157       9.5429      0.00000
    158       9.5429      0.00000
 k-point     8 :       0.3333    0.5000    0.5000
  band No.  band energies     occupation
    155       6.3103      1.00000
    156       6.4100      1.00000
    157       9.6385      0.00000
    158       9.7500      0.00000
 k-point     9 :      -0.5000    0.0000   -0.5000
  band No.  band energies     occupation
    155       6.3323      1.00000
    156       6.4243      1.00000
    157       9.5296      0.00000
    158       9.7224      0.00000
 spin component 2
 k-point     1 :       0.0000    0.0000    0.0000
  band No.  band energies     occupation
    155       6.3494      1.00000
    156       6.4246      1.00000
    157       8.2708      0.00000
    158       9.4016      0.00000
 k-point     2 :       0.3333    0.0000    0.0000
  band No.  band energies     occupation
    155       6.3427      1.00000
    156       6.4318      1.00000
    157       9.2541      0.00000
    158       9.5169      0.00000
 k-point     3 :       0.0000    0.5000    0.0000
  band No.  band energies     occupation
    155       6.3574      1.00000
    156       6.4726      1.00000
    157       9.3350      0.00000
    158       9.5181      0.00000
 k-point     4 :       0.3333    0.5000    0.0000
  band No.  band energies     occupation
    155       6.3559      1.00000
    156       6.4349      1.00000
    157       9.5581      0.00000
    158       9.7150      0.00000
 k-point     5 :       0.0000    0.0000    0.5000
  band No.  band energies     occupation
    155       6.3523      1.00000
    156       6.3523      1.00000
    157       8.9117      0.00000
    158       8.9117      0.00000
 k-point     6 :       0.3333    0.0000    0.5000
  band No.  band energies     occupation
    155       6.3195      1.00000
    156       6.4161      1.00000
    157       9.3803      0.00000
    158       9.5001      0.00000
 k-point     7 :       0.0000    0.5000    0.5000
  band No.  band energies     occupation
    155       6.4071      1.00000
    156       6.4071      1.00000
    157       9.5429      0.00000
    158       9.5429      0.00000
 k-point     8 :       0.3333    0.5000    0.5000
  band No.  band energies     occupation
    155       6.3103      1.00000
    156       6.4100      1.00000
    157       9.6385      0.00000
    158       9.7500      0.00000
 k-point     9 :      -0.5000    0.0000   -0.5000
  band No.  band energies     occupation
    155       6.3323      1.00000
    156       6.4243      1.00000
    157       9.5369      0.00000
    158       9.7148      0.00000
```

Its gap is 8.2708 − 6.4726 = 1.798 eV, and its least direct gap among these few points 1.846 eV. The hybrid then took these settings and cycles.

```
ENCUT = 500
NBANDS = 168
ISPIN = 2
GGA = PE
LHFCALC = True
HFSCREEN = 0.20787
PRECFOCK = Fast
```

```
       N       E                     dE             d eps       ncg     rms          rms(c)
DAV:   1    -0.383770798438E+03   -0.38377E+03   -0.62417E+00 10600   0.223E+01    0.730E+01
DAV:   2    -0.383936507423E+03   -0.16571E+00   -0.15613E+00 11880   0.119E+01    0.613E+01
DAV:   3    -0.383952073427E+03   -0.15566E-01   -0.27128E-01 11368   0.618E+00    0.461E+01
DAV:   4    -0.383963469767E+03   -0.11396E-01   -0.15179E-01 11472   0.321E+00    0.370E+01
DAV:   5    -0.383967640692E+03   -0.41709E-02   -0.52815E-02 10800   0.238E+00    0.280E+01
DAV:   6    -0.383968999079E+03   -0.13584E-02   -0.25102E-02  9264   0.145E+00    0.211E+01
DAV:   7    -0.383969612748E+03   -0.61367E-03   -0.15651E-02  8496   0.107E+00    0.159E+01
DAV:   8    -0.383969851682E+03   -0.23893E-03   -0.84960E-03  5568   0.797E-01    0.119E+01
DAV:   9    -0.383970135386E+03   -0.28370E-03   -0.68414E-03  5400   0.652E-01    0.896E+00
DAV:  10    -0.383970472776E+03   -0.33739E-03   -0.56800E-03  5376   0.637E-01    0.673E+00
DAV:  11    -0.383970833274E+03   -0.36050E-03   -0.49655E-03  5344   0.579E-01    0.510E+00
DAV:  12    -0.383971180577E+03   -0.34730E-03   -0.41526E-03  5264   0.586E-01    0.384E+00
DAV:  13    -0.383971499558E+03   -0.31898E-03   -0.35486E-03  5032   0.532E-01    0.290E+00
DAV:  14    -0.383971785931E+03   -0.28637E-03   -0.30158E-03  4968   0.540E-01
   1 F= -.38397179E+03 E0= -.38397179E+03  d E =-.372813E-43  mag=     0.0000
```

These are its levels at every point that was run.

```
 spin component 1
 k-point     1 :       0.0000    0.0000    0.0000
  band No.  band energies     occupation
    155       5.5663      1.00000
    156       5.6525      1.00000
    157       8.4863      0.00000
    158       9.6898      0.00000
 k-point     2 :       0.3333    0.0000    0.0000
  band No.  band energies     occupation
    155       5.5574      1.00000
    156       5.6605      1.00000
    157       9.5301      0.00000
    158       9.8171      0.00000
 k-point     3 :       0.0000    0.5000    0.0000
  band No.  band energies     occupation
    155       5.5773      1.00000
    156       5.7047      1.00000
    157       9.6063      0.00000
    158       9.7989      0.00000
 k-point     4 :       0.3333    0.5000    0.0000
  band No.  band energies     occupation
    155       5.5732      1.00000
    156       5.6639      1.00000
    157       9.8611      0.00000
    158      10.0271      0.00000
 k-point     5 :       0.0000    0.0000    0.5000
  band No.  band energies     occupation
    155       5.5676      1.00000
    156       5.5676      1.00000
    157       9.1584      0.00000
    158       9.1584      0.00000
 k-point     6 :       0.3333    0.0000    0.5000
  band No.  band energies     occupation
    155       5.5291      1.00000
    156       5.6376      1.00000
    157       9.6717      0.00000
    158       9.8032      0.00000
 k-point     7 :       0.0000    0.5000    0.5000
  band No.  band energies     occupation
    155       5.6286      1.00000
    156       5.6286      1.00000
    157       9.8360      0.00000
    158       9.8360      0.00000
 k-point     8 :       0.3333    0.5000    0.5000
  band No.  band energies     occupation
    155       5.5202      1.00000
    156       5.6299      1.00000
    157       9.9442      0.00000
    158      10.0692      0.00000
 k-point     9 :      -0.5000    0.0000   -0.5000
  band No.  band energies     occupation
    155       5.5416      1.00000
    156       5.6491      1.00000
    157       9.8227      0.00000
    158      10.0213      0.00000
 spin component 2
 k-point     1 :       0.0000    0.0000    0.0000
  band No.  band energies     occupation
    155       5.5663      1.00000
    156       5.6525      1.00000
    157       8.4863      0.00000
    158       9.6898      0.00000
 k-point     2 :       0.3333    0.0000    0.0000
  band No.  band energies     occupation
    155       5.5574      1.00000
    156       5.6605      1.00000
    157       9.5301      0.00000
    158       9.8171      0.00000
 k-point     3 :       0.0000    0.5000    0.0000
  band No.  band energies     occupation
    155       5.5773      1.00000
    156       5.7047      1.00000
    157       9.6063      0.00000
    158       9.7989      0.00000
 k-point     4 :       0.3333    0.5000    0.0000
  band No.  band energies     occupation
    155       5.5732      1.00000
    156       5.6639      1.00000
    157       9.8611      0.00000
    158      10.0271      0.00000
 k-point     5 :       0.0000    0.0000    0.5000
  band No.  band energies     occupation
    155       5.5676      1.00000
    156       5.5676      1.00000
    157       9.1584      0.00000
    158       9.1584      0.00000
 k-point     6 :       0.3333    0.0000    0.5000
  band No.  band energies     occupation
    155       5.5291      1.00000
    156       5.6376      1.00000
    157       9.6717      0.00000
    158       9.8032      0.00000
 k-point     7 :       0.0000    0.5000    0.5000
  band No.  band energies     occupation
    155       5.6286      1.00000
    156       5.6286      1.00000
    157       9.8360      0.00000
    158       9.8360      0.00000
 k-point     8 :       0.3333    0.5000    0.5000
  band No.  band energies     occupation
    155       5.5202      1.00000
    156       5.6299      1.00000
    157       9.9442      0.00000
    158      10.0692      0.00000
 k-point     9 :      -0.5000    0.0000   -0.5000
  band No.  band energies     occupation
    155       5.5416      1.00000
    156       5.6491      1.00000
    157       9.8228      0.00000
    158      10.0211      0.00000
```

The valence top lies at (0, 0.5, 0) in spin 1 and the conduction bottom at Γ in spin 1, so the gap is 8.4863 − 5.7047 = 2.782 eV. Among these points the least direct gap is 2.834 eV, at Γ. At the same settings the hybrid thus changes the gap by +0.983 eV. Those settings, with no rVV10, a lower cutoff and fewer points, take the gap from r²SCAN+rVV10+U's 1.760 to 1.798 eV, which no error bar here covers. Against the gap of the spectrum's own bands, HSE06's lies 2.7816 − 1.7603 = 1.0213 eV higher. Moving all their empty levels up by that puts their least direct gap at 1.806 + 1.021 = 2.83 eV.

These are the gaps within each spin, from the levels of those two runs.

| Spin | r²SCAN+U (eV) | HSE06 (eV) | Change |
| --- | --- | --- | --- |
| 1 | 1.798 | 2.782 | +0.984 |
| 2 | 1.798 | 2.782 | +0.984 |

For an error bar both were run again on a 2×2×1 mesh. First r²SCAN+U, then HSE06:

```
 spin component 1
 k-point     3 :       0.0000    0.5000    0.0000
  band No.  band energies     occupation
    155       6.3565      1.00000
    156       6.4734      1.00000
    157       9.3362      0.00000
    158       9.5206      0.00000
 spin component 1
 k-point     1 :       0.0000    0.0000    0.0000
  band No.  band energies     occupation
    155       6.3485      1.00000
    156       6.4259      1.00000
    157       8.2725      0.00000
    158       9.4031      0.00000
```

```
 spin component 1
 k-point     3 :       0.0000    0.5000    0.0000
  band No.  band energies     occupation
    155       5.5740      1.00000
    156       5.7042      1.00000
    157       9.6131      0.00000
    158       9.8074      0.00000
 spin component 1
 k-point     1 :       0.0000    0.0000    0.0000
  band No.  band energies     occupation
    155       5.5631      1.00000
    156       5.6529      1.00000
    157       8.4967      0.00000
    158       9.6935      0.00000
```

Here the gaps are 8.2725 − 6.4734 = 1.799 eV and 8.4967 − 5.7042 = 2.793 eV, so the hybrid's change is +0.993 eV. HSE06's gaps on the two meshes differ by |2.7816 − 2.7925| = 0.0109 eV.

Spin–orbit coupling was left out, since without a U no p, d or f shell of arsenic or a heavier element makes up 5% of either band edge.

#### Which transitions are allowed

A transition's oscillator strength along an axis is f = ΔE |r|² / (ħ²/2m), with r the dipole between its two states, read from VASP's file WAVEDER. It is added up over degenerate levels, for one spin. ħ²/2m is 3.810 eV Å². Here and below, physical constants are CODATA's. V1 is the highest filled band and C1 the lowest empty one. Here a transition counts as allowed if f reaches 0.05 along some axis, as forbidden if it stays under 0.001, and as weak in between. These are the lowest at the points of the further run, among those from at most the 11 highest filled bands to at most the 7 lowest empty ones, with r²SCAN+rVV10+U's own energies.

At (0.1, 0.125, 0.167):

| ΔE (eV) | Spin | From | To | r² along x, y, z (Å²) | f along x | f along y | f along z | Kind |
| --- | --- | --- | --- | --- | --- | --- | --- | --- |
| 2.099 | 2 | V1 (Mn d 63% and O p 32%) | C1 (O p 34%, Sb s 32% and O s 22%) | 0.0211, 0.0283, 0.1431 | 0.0116 | 0.0156 | 0.0788 | allowed |
| 2.131 | 1 | V1 (Mn d 62% and O p 33%) | C1 (O p 34%, Sb s 31% and O s 22%) | 0.0191, 0.0155, 0.1085 | 0.0107 | 0.0086 | 0.0607 | allowed |
| 2.199 | 1 | V2 (Mn d 62% and O p 32%) | C1 (O p 34%, Sb s 31% and O s 22%) | 0.0538, 0.0170, 0.0203 | 0.0311 | 0.0098 | 0.0117 | weak |
| 2.207 | 2 | V2 (Mn d 62% and O p 32%) | C1 (O p 34%, Sb s 32% and O s 22%) | 0.0602, 0.0116, 0.0011 | 0.0349 | 0.0067 | 0.0006 | weak |
| 2.324 | 2 | V3 (Mn d 61% and O p 35%) | C1 (O p 34%, Sb s 32% and O s 22%) | 0.0017, 0.0600, 0.0406 | 0.0010 | 0.0366 | 0.0248 | weak |
| 2.341 | 1 | V3 (Mn d 61% and O p 34%) | C1 (O p 34%, Sb s 31% and O s 22%) | 0.0033, 0.0051, 0.0717 | 0.0020 | 0.0031 | 0.0440 | weak |
| 2.384 | 2 | V4 (Mn d 61% and O p 35%) | C1 (O p 34%, Sb s 32% and O s 22%) | 0.0090, 0.0010, 0.0004 | 0.0056 | 0.0006 | 0.0003 | weak |
| 2.395 | 1 | V4 (Mn d 61% and O p 34%) | C1 (O p 34%, Sb s 31% and O s 22%) | 0.0099, 0.0006, 0.0022 | 0.0062 | 0.0004 | 0.0014 | weak |
| 2.923 | 2 | V1 (Mn d 63% and O p 32%) | C2 (O p 37%, Sb s 31% and Mn d 13%) | 0.0285, 0.0133, 0.0055 | 0.0218 | 0.0102 | 0.0042 | weak |
| 2.943 | 1 | V1 (Mn d 62% and O p 33%) | C2 (O p 37%, Sb s 31% and Mn d 13%) | 0.0394, 0.0097, 0.0018 | 0.0305 | 0.0075 | 0.0014 | weak |
| 3.011 | 1 | V2 (Mn d 62% and O p 32%) | C2 (O p 37%, Sb s 31% and Mn d 13%) | 0.0055, 0.0244, 0.0005 | 0.0043 | 0.0193 | 0.0004 | weak |
| 3.031 | 2 | V2 (Mn d 62% and O p 32%) | C2 (O p 37%, Sb s 31% and Mn d 13%) | 0.0112, 0.0328, 0.0099 | 0.0089 | 0.0261 | 0.0078 | weak |

At (-0.5, 0, -0.5):

| ΔE (eV) | Spin | From | To | r² along x, y, z (Å²) | f along x | f along y | f along z | Kind |
| --- | --- | --- | --- | --- | --- | --- | --- | --- |
| 3.075 | 1 | V1 (Mn d 64% and O p 31%) | C1 (O p 38% and Sb s 34%) | 0.0000, 0.0770, 0.1282 | 0.0000 | 0.0621 | 0.1035 | allowed |
| 3.075 | 2 | V1 (Mn d 64% and O p 31%) | C1 (O p 38% and Sb s 34%) | 0.0000, 0.0769, 0.1282 | 0.0000 | 0.0621 | 0.1035 | allowed |
| 3.167 | 1 | V2 (Mn d 63% and O p 31%) | C1 (O p 38% and Sb s 34%) | 0.1029, 0.0000, 0.0000 | 0.0855 | 0.0000 | 0.0000 | allowed |
| 3.167 | 2 | V2 (Mn d 63% and O p 31%) | C1 (O p 38% and Sb s 34%) | 0.1029, 0.0000, 0.0000 | 0.0856 | 0.0000 | 0.0000 | allowed |
| 3.256 | 1 | V1 (Mn d 64% and O p 31%) | C2 (O p 44% and Sb s 34%) | 0.1152, 0.0000, 0.0000 | 0.0984 | 0.0000 | 0.0000 | allowed |
| 3.256 | 2 | V1 (Mn d 64% and O p 31%) | C2 (O p 44% and Sb s 34%) | 0.1152, 0.0000, 0.0000 | 0.0985 | 0.0000 | 0.0000 | allowed |
| 3.260 | 1 | V3 (Mn d 60% and O p 36%) | C1 (O p 38% and Sb s 34%) | 0.0005, 0.0000, 0.0000 | 0.0004 | 0.0000 | 0.0000 | forbidden |
| 3.260 | 2 | V3 (Mn d 60% and O p 36%) | C1 (O p 38% and Sb s 34%) | 0.0005, 0.0000, 0.0000 | 0.0004 | 0.0000 | 0.0000 | forbidden |
| 3.348 | 1 | V2 (Mn d 63% and O p 31%) | C2 (O p 44% and Sb s 34%) | 0.0000, 0.0135, 0.0020 | 0.0000 | 0.0119 | 0.0017 | weak |
| 3.348 | 2 | V2 (Mn d 63% and O p 31%) | C2 (O p 44% and Sb s 34%) | 0.0000, 0.0135, 0.0020 | 0.0000 | 0.0119 | 0.0017 | weak |
| 3.427 | 1 | V4 (Mn d 64% and O p 30%) | C1 (O p 38% and Sb s 34%) | 0.0000, 0.0007, 0.1208 | 0.0000 | 0.0007 | 0.1086 | allowed |
| 3.427 | 2 | V4 (Mn d 64% and O p 30%) | C1 (O p 38% and Sb s 34%) | 0.0000, 0.0007, 0.1207 | 0.0000 | 0.0007 | 0.1086 | allowed |

At Γ:

| ΔE (eV) | Spin | From | To | r² along x, y, z (Å²) | f along x | f along y | f along z | Kind |
| --- | --- | --- | --- | --- | --- | --- | --- | --- |
| 1.806 | 1 | V1 (Mn d 63% and O p 32%) | C1 (Sb s 33%, O p 28% and O s 26%) | 0.0000, 0.0314, 0.1050 | 0.0000 | 0.0149 | 0.0498 | weak |
| 1.806 | 2 | V1 (Mn d 63% and O p 32%) | C1 (Sb s 33%, O p 28% and O s 26%) | 0.0000, 0.0313, 0.1050 | 0.0000 | 0.0149 | 0.0498 | weak |
| 1.882 | 1 | V2 (Mn d 62% and O p 33%) | C1 (Sb s 33%, O p 28% and O s 26%) | 0.0362, 0.0000, 0.0000 | 0.0179 | 0.0000 | 0.0000 | weak |
| 1.882 | 2 | V2 (Mn d 62% and O p 33%) | C1 (Sb s 33%, O p 28% and O s 26%) | 0.0362, 0.0000, 0.0000 | 0.0179 | 0.0000 | 0.0000 | weak |
| 2.017 | 1 | V3 (Mn d 61% and O p 35%) | C1 (Sb s 33%, O p 28% and O s 26%) | 0.0000, 0.0161, 0.0119 | 0.0000 | 0.0085 | 0.0063 | weak |
| 2.017 | 2 | V3 (Mn d 61% and O p 35%) | C1 (Sb s 33%, O p 28% and O s 26%) | 0.0000, 0.0161, 0.0119 | 0.0000 | 0.0085 | 0.0063 | weak |
| 2.090 | 1 | V4 (Mn d 61% and O p 34%) | C1 (Sb s 33%, O p 28% and O s 26%) | 0.0128, 0.0000, 0.0000 | 0.0070 | 0.0000 | 0.0000 | weak |
| 2.090 | 2 | V4 (Mn d 61% and O p 34%) | C1 (Sb s 33%, O p 28% and O s 26%) | 0.0128, 0.0000, 0.0000 | 0.0070 | 0.0000 | 0.0000 | weak |
| 2.959 | 1 | V1 (Mn d 63% and O p 32%) | C2 (O p 36%, Sb s 30% and Mn d 15%) | 0.0062, 0.0000, 0.0000 | 0.0048 | 0.0000 | 0.0000 | weak |
| 2.959 | 2 | V1 (Mn d 63% and O p 32%) | C2 (O p 37%, Sb s 30% and Mn d 15%) | 0.0062, 0.0000, 0.0000 | 0.0048 | 0.0000 | 0.0000 | weak |
| 3.035 | 1 | V2 (Mn d 62% and O p 33%) | C2 (O p 36%, Sb s 30% and Mn d 15%) | 0.0000, 0.0050, 0.0001 | 0.0000 | 0.0040 | 0.0001 | weak |
| 3.035 | 2 | V2 (Mn d 62% and O p 33%) | C2 (O p 37%, Sb s 30% and Mn d 15%) | 0.0000, 0.0050, 0.0001 | 0.0000 | 0.0040 | 0.0001 | weak |

The lowest transition, at Γ, goes from Mn d 63% and O p 32% to Sb s 33%, O p 28% and O s 26%. It is weak, with f = 0.050 along z. The lowest allowed one at the points listed lies 0.293 eV higher, at (0.1, 0.125, 0.167).

#### The spectrum

These are rows of VASP's imaginary part, every 0.1 eV and then every 0.5, on the 5×4×3 mesh, from just under the gap, before any shift.

```
  frequency dependent IMAGINARY DIELECTRIC FUNCTION (independent particle, no local field effects) density-density
     E(ev)      X         Y         Z
    1.600000    0.000000    0.000000    0.000000
    1.700000    0.000000    0.000000    0.000000
    1.800000    0.000003    0.000004    0.000023
    1.900000    0.000559    0.000681    0.003593
    2.000000    0.014535    0.015272    0.081012
    2.100000    0.085587    0.058121    0.275198
    2.200000    0.148098    0.068447    0.175596
    2.300000    0.065212    0.081716    0.128630
    2.400000    0.028013    0.044113    0.085849
    2.500000    0.040806    0.030767    0.062179
    2.600000    0.169404    0.164553    0.276865
    2.700000    0.192801    0.286551    0.443383
    2.800000    0.273549    0.304468    0.507456
    2.900000    0.542942    0.456259    0.664370
    3.000000    0.812061    0.636675    0.731862
    3.100000    0.883146    0.619058    0.845612
    3.200000    0.870078    0.507624    1.063252
    3.300000    0.588353    0.404155    0.824069
    3.400000    0.402260    0.436647    0.869703
    3.500000    0.668327    0.558033    1.034065
    3.600000    0.721388    0.736459    0.892963
    3.700000    0.477866    0.680671    0.940782
    3.800000    0.345941    0.485013    0.868532
    3.900000    0.344568    0.375325    0.539468
    4.000000    0.479247    0.388109    1.012316
    4.100000    0.864088    0.434740    1.403446
    4.200000    1.280097    0.706280    0.795481
    4.300000    1.244521    0.931032    0.642589
    4.400000    1.007716    0.932853    0.746198
    4.500000    0.790136    0.878103    0.784306
    4.600000    0.801856    1.091270    1.027744
    4.700000    1.063124    1.344122    1.767853
    4.800000    1.193553    1.341982    1.952015
    4.900000    1.494796    1.578089    1.410240
    5.000000    1.529884    2.394178    1.461028
    5.100000    1.593345    2.149733    1.785117
    5.200000    1.743172    1.905601    2.070730
    5.300000    1.709208    1.917869    2.044012
    5.400000    1.703846    2.014425    1.879616
    5.500000    1.888411    2.367834    1.955158
    5.600000    1.671290    2.347910    2.219502
    5.700000    1.536148    2.040827    2.281133
    5.800000    1.604877    2.019272    2.124933
    5.900000    1.845076    2.399655    1.931220
    6.000000    1.951035    2.678014    2.014028
    6.100000    2.035575    2.751844    2.210593
    6.200000    2.446968    2.775906    2.334448
    6.300000    2.808355    2.842166    2.649052
    6.400000    2.862071    3.078083    2.775812
    6.500000    2.821990    3.269826    2.819976
    6.600000    2.751968    3.369225    3.077199
    6.700000    2.550866    3.230082    3.030258
    6.800000    2.714736    3.407741    3.206587
    6.900000    3.136831    3.729094    3.396328
    7.000000    3.248953    3.922972    3.466153
    7.100000    3.532008    4.186249    3.676675
    7.200000    3.667302    4.609194    3.821780
    7.300000    3.817580    5.038799    3.998142
    7.400000    3.843015    5.293583    4.371000
    7.500000    4.041132    5.103780    4.441805
    7.600000    4.305384    4.791208    4.374943
    7.700000    4.570225    4.782858    4.468272
    7.800000    4.423360    4.982161    4.512489
    7.900000    4.245905    4.898770    4.427641
    8.000000    4.411169    4.593810    4.624902
    8.100000    4.496148    4.600689    4.926352
    8.200000    4.507772    4.958459    4.767255
    8.300000    4.632564    5.142322    4.788088
    8.400000    4.656355    5.052443    4.768018
    8.500000    4.703308    5.007323    4.703129
    8.600000    4.935164    5.181035    4.784898
    8.700000    5.052859    5.595095    5.052837
    8.800000    4.878807    5.440722    5.298960
    8.900000    4.830992    4.982270    5.357422
    9.000000    4.828762    5.138228    5.594662
    9.100000    4.892571    5.155699    5.766802
    9.200000    5.014819    5.286341    5.844951
    9.300000    5.158490    5.469313    6.121477
    9.400000    5.095058    5.099155    5.952297
    9.500000    5.212239    4.866288    5.610659
    9.600000    5.202002    4.710249    5.895923
    9.700000    5.173805    4.267548    6.089527
    9.800000    5.033254    4.062854    5.664135
    9.900000    4.805252    4.095062    5.113203
   10.000000    4.974764    3.980091    4.437052
   10.100000    4.859026    3.781561    4.121105
   10.200000    4.450634    3.720246    3.961985
   10.300000    4.163775    3.723908    3.779787
   10.400000    4.365064    3.666419    3.706284
   10.500000    4.415160    3.468204    3.493004
   10.600000    3.996259    3.519051    3.244042
   10.700000    3.774986    3.645312    3.136412
   10.800000    3.624976    3.616807    2.955651
   10.900000    3.461697    3.529523    3.008722
   11.000000    3.440961    3.596200    2.964033
   11.100000    3.400366    3.582982    2.882555
   11.200000    3.306748    3.531060    2.872499
   11.300000    3.126209    3.531729    2.788906
   11.400000    2.995854    3.344941    2.771861
   11.500000    2.986461    3.375996    2.834357
   11.600000    3.019585    3.198233    2.905429
   11.700000    2.948249    2.908524    2.814785
   11.800000    2.885939    2.705482    2.842021
   12.000000    2.663693    2.589095    2.724232
   12.500000    2.435588    2.338020    2.546411
   13.000000    2.192084    2.315295    2.115107
   13.500000    2.243147    2.024608    2.066691
   14.000000    2.035314    2.023961    2.068852
   14.500000    1.913897    1.771735    1.819422
   15.000000    1.816470    1.762904    1.891338
   15.500000    1.835614    1.990874    1.765017
   16.000000    1.759905    1.931616    1.715532
   16.500000    1.895891    2.030548    1.935305
   17.000000    1.956042    1.715463    1.719768
   17.500000    1.724843    1.568180    1.528486
   18.000000    1.659931    1.377264    1.537324
   18.500000    1.429424    1.429270    1.471195
   19.000000    1.508585    1.291010    1.378976
   19.500000    1.254648    1.263127    1.323728
   20.000000    1.185017    1.175415    1.287141
   20.500000    1.147109    1.057198    1.151521
   21.000000    1.124211    0.972005    1.153662
```

Every transition under 30 eV was moved up by the 1.021 eV that brings the gap to HSE06's, with its dipole kept, and ε₁ was found again. That takes the mean static permittivity from 4.19 to 3.85, with principal values from 3.77 to 3.90.

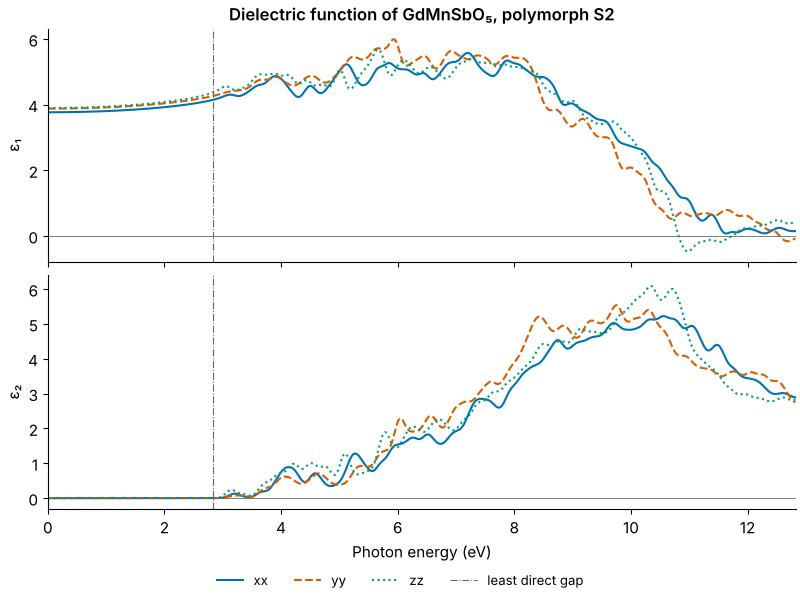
The real (top) and imaginary (bottom) diagonal parts of the dielectric tensor from independent transitions in r²SCAN+rVV10+U, moved up by 1.02 eV to HSE06's gap, smoothed by 0.05 eV.

The table gives the tensor that results, in the axes above, each value as a mean over 0.02 eV. The complex index is n + ik = √ε, the absorption coefficient is α = 4πk/λ, and the reflectance face on is |(√ε − 1)/(√ε + 1)|². In the table n, k and α are those of the mean of the tensor's diagonal, and R is the mean over its three principal polarisations.

| Energy (eV) | ε₁ xx | ε₁ yy | ε₁ zz | ε₂ xx | ε₂ yy | ε₂ zz | n | k | α (1/µm) | R (%) |
| --- | --- | --- | --- | --- | --- | --- | --- | --- | --- | --- |
| 0.0 | 3.77 | 3.88 | 3.90 | 0.00 | 0.00 | 0.00 | 1.962 | 0.000 | 0.00 | 10.5 |
| 0.5 | 3.78 | 3.89 | 3.91 | 0.00 | 0.00 | 0.00 | 1.964 | 0.000 | 0.00 | 10.6 |
| 1.0 | 3.80 | 3.92 | 3.94 | 0.00 | 0.00 | 0.00 | 1.972 | 0.000 | 0.00 | 10.7 |
| 1.5 | 3.85 | 3.97 | 4.00 | 0.00 | 0.00 | 0.00 | 1.984 | 0.000 | 0.00 | 10.9 |
| 1.9 | 3.91 | 4.02 | 4.06 | 0.00 | 0.00 | 0.00 | 1.999 | 0.000 | 0.00 | 11.1 |
| 2.0 | 3.92 | 4.04 | 4.08 | 0.00 | 0.00 | 0.00 | 2.004 | 0.000 | 0.00 | 11.2 |
| 2.1 | 3.94 | 4.06 | 4.10 | 0.00 | 0.00 | 0.00 | 2.009 | 0.000 | 0.00 | 11.2 |
| 2.2 | 3.96 | 4.08 | 4.13 | 0.00 | 0.00 | 0.00 | 2.014 | 0.000 | 0.00 | 11.3 |
| 2.3 | 3.98 | 4.10 | 4.15 | 0.00 | 0.00 | 0.00 | 2.020 | 0.000 | 0.00 | 11.4 |
| 2.4 | 4.01 | 4.13 | 4.18 | 0.00 | 0.00 | 0.00 | 2.026 | 0.000 | 0.00 | 11.5 |
| 2.5 | 4.03 | 4.15 | 4.22 | 0.00 | 0.00 | 0.00 | 2.033 | 0.000 | 0.00 | 11.6 |
| 2.6 | 4.06 | 4.18 | 4.25 | 0.00 | 0.00 | 0.00 | 2.041 | 0.000 | 0.00 | 11.7 |
| 2.7 | 4.09 | 4.21 | 4.29 | 0.00 | 0.00 | 0.00 | 2.050 | 0.000 | 0.00 | 11.8 |
| 2.8 | 4.13 | 4.25 | 4.35 | 0.00 | 0.00 | 0.00 | 2.060 | 0.000 | 0.00 | 12.0 |
| 2.9 | 4.18 | 4.29 | 4.42 | 0.00 | 0.00 | 0.00 | 2.073 | 0.000 | 0.00 | 12.2 |
| 3.0 | 4.24 | 4.35 | 4.54 | 0.01 | 0.01 | 0.05 | 2.092 | 0.005 | 0.15 | 12.5 |
| 3.1 | 4.31 | 4.40 | 4.57 | 0.07 | 0.05 | 0.24 | 2.104 | 0.028 | 0.88 | 12.7 |
| 3.2 | 4.29 | 4.41 | 4.41 | 0.15 | 0.07 | 0.22 | 2.091 | 0.035 | 1.15 | 12.5 |
| 3.3 | 4.25 | 4.45 | 4.49 | 0.08 | 0.08 | 0.13 | 2.096 | 0.023 | 0.78 | 12.5 |
| 3.4 | 4.35 | 4.47 | 4.54 | 0.03 | 0.05 | 0.10 | 2.110 | 0.015 | 0.52 | 12.7 |
| 3.5 | 4.47 | 4.60 | 4.72 | 0.03 | 0.02 | 0.05 | 2.144 | 0.007 | 0.27 | 13.2 |
| 3.6 | 4.61 | 4.75 | 4.93 | 0.13 | 0.12 | 0.22 | 2.183 | 0.036 | 1.33 | 13.8 |
| 3.7 | 4.61 | 4.77 | 4.92 | 0.20 | 0.28 | 0.43 | 2.184 | 0.069 | 2.59 | 13.9 |
| 3.8 | 4.78 | 4.76 | 4.92 | 0.22 | 0.31 | 0.49 | 2.196 | 0.078 | 2.99 | 14.1 |
| 3.9 | 4.89 | 4.88 | 4.96 | 0.49 | 0.40 | 0.63 | 2.219 | 0.115 | 4.54 | 14.5 |
| 4.0 | 4.82 | 4.78 | 4.87 | 0.76 | 0.61 | 0.74 | 2.202 | 0.160 | 6.48 | 14.3 |
| 4.1 | 4.58 | 4.65 | 4.92 | 0.90 | 0.62 | 0.78 | 2.179 | 0.176 | 7.33 | 14.0 |
| 4.2 | 4.35 | 4.56 | 4.81 | 0.88 | 0.54 | 1.04 | 2.147 | 0.191 | 8.12 | 13.6 |
| 4.3 | 4.19 | 4.63 | 4.57 | 0.65 | 0.41 | 0.89 | 2.118 | 0.154 | 6.70 | 13.1 |
| 4.4 | 4.39 | 4.80 | 4.77 | 0.40 | 0.41 | 0.82 | 2.161 | 0.126 | 5.61 | 13.6 |
| 4.5 | 4.63 | 4.89 | 4.70 | 0.61 | 0.55 | 1.04 | 2.183 | 0.168 | 7.66 | 14.1 |
| 4.6 | 4.42 | 4.85 | 4.54 | 0.76 | 0.71 | 0.93 | 2.154 | 0.186 | 8.66 | 13.7 |
| 4.7 | 4.32 | 4.68 | 4.65 | 0.52 | 0.69 | 0.89 | 2.139 | 0.164 | 7.82 | 13.4 |
| 4.8 | 4.52 | 4.66 | 4.52 | 0.34 | 0.53 | 0.93 | 2.142 | 0.140 | 6.80 | 13.4 |
| 4.9 | 4.76 | 4.82 | 4.64 | 0.35 | 0.39 | 0.59 | 2.180 | 0.102 | 5.06 | 13.9 |
| 5.0 | 5.03 | 5.01 | 5.19 | 0.44 | 0.38 | 0.85 | 2.256 | 0.123 | 6.25 | 15.0 |
| 5.1 | 5.27 | 5.24 | 4.72 | 0.75 | 0.41 | 1.45 | 2.261 | 0.192 | 9.94 | 15.4 |
| 5.2 | 5.15 | 5.48 | 4.39 | 1.23 | 0.63 | 0.88 | 2.247 | 0.204 | 10.74 | 15.1 |
| 5.3 | 4.73 | 5.43 | 4.74 | 1.31 | 0.91 | 0.65 | 2.239 | 0.214 | 11.47 | 15.0 |
| 5.4 | 4.56 | 5.35 | 5.02 | 1.05 | 0.94 | 0.72 | 2.240 | 0.201 | 11.02 | 15.0 |
| 5.5 | 4.65 | 5.45 | 5.20 | 0.83 | 0.87 | 0.77 | 2.266 | 0.182 | 10.13 | 15.3 |
| 5.6 | 5.00 | 5.70 | 5.60 | 0.74 | 1.02 | 0.93 | 2.339 | 0.192 | 10.90 | 16.3 |
| 5.7 | 5.16 | 5.72 | 5.75 | 1.04 | 1.31 | 1.64 | 2.371 | 0.280 | 16.18 | 17.1 |
| 5.8 | 5.25 | 5.68 | 5.08 | 1.12 | 1.36 | 2.00 | 2.332 | 0.321 | 18.87 | 16.8 |
| 5.9 | 5.26 | 6.01 | 4.82 | 1.47 | 1.49 | 1.49 | 2.337 | 0.317 | 18.98 | 16.8 |
| 6.0 | 5.08 | 5.91 | 5.23 | 1.54 | 2.32 | 1.41 | 2.355 | 0.372 | 22.65 | 17.3 |
| 6.1 | 5.08 | 5.13 | 5.39 | 1.57 | 2.21 | 1.72 | 2.314 | 0.397 | 24.52 | 16.9 |
| 6.2 | 5.06 | 5.24 | 5.26 | 1.71 | 1.89 | 2.03 | 2.313 | 0.405 | 25.48 | 16.9 |
| 6.3 | 4.89 | 5.32 | 4.98 | 1.74 | 1.91 | 2.06 | 2.289 | 0.416 | 26.56 | 16.7 |
| 6.4 | 4.97 | 5.46 | 4.95 | 1.66 | 1.98 | 1.89 | 2.300 | 0.401 | 26.01 | 16.7 |
| 6.5 | 4.92 | 5.51 | 5.13 | 1.88 | 2.30 | 1.92 | 2.319 | 0.438 | 28.86 | 17.2 |
| 6.6 | 4.73 | 5.13 | 5.16 | 1.72 | 2.39 | 2.16 | 2.284 | 0.458 | 30.65 | 16.9 |
| 6.7 | 4.89 | 5.08 | 4.95 | 1.55 | 2.09 | 2.30 | 2.272 | 0.436 | 29.60 | 16.6 |
| 6.8 | 5.16 | 5.42 | 4.78 | 1.57 | 1.98 | 2.18 | 2.301 | 0.415 | 28.62 | 16.9 |
| 6.9 | 5.30 | 5.68 | 4.85 | 1.81 | 2.33 | 1.95 | 2.338 | 0.434 | 30.34 | 17.4 |
| 7.0 | 5.29 | 5.55 | 5.16 | 1.93 | 2.64 | 1.96 | 2.355 | 0.462 | 32.80 | 17.9 |
| 7.1 | 5.45 | 5.45 | 5.30 | 1.99 | 2.73 | 2.19 | 2.374 | 0.485 | 34.90 | 18.3 |
| 7.2 | 5.62 | 5.35 | 5.32 | 2.35 | 2.78 | 2.32 | 2.388 | 0.520 | 37.95 | 18.7 |
| 7.3 | 5.45 | 5.47 | 5.45 | 2.75 | 2.78 | 2.56 | 2.403 | 0.561 | 41.54 | 19.2 |
| 7.4 | 5.14 | 5.50 | 5.26 | 2.87 | 3.04 | 2.79 | 2.382 | 0.608 | 45.62 | 19.3 |
| 7.5 | 4.99 | 5.45 | 5.28 | 2.84 | 3.22 | 2.78 | 2.372 | 0.621 | 47.21 | 19.3 |
| 7.6 | 4.86 | 5.26 | 5.28 | 2.79 | 3.38 | 3.03 | 2.357 | 0.651 | 50.14 | 19.4 |
| 7.7 | 4.91 | 5.21 | 5.12 | 2.58 | 3.25 | 3.05 | 2.341 | 0.632 | 49.33 | 19.0 |
| 7.8 | 5.27 | 5.44 | 5.26 | 2.63 | 3.34 | 3.14 | 2.393 | 0.635 | 50.18 | 19.7 |
| 7.9 | 5.38 | 5.50 | 5.18 | 3.06 | 3.67 | 3.37 | 2.416 | 0.697 | 55.79 | 20.5 |
| 8.0 | 5.24 | 5.42 | 5.15 | 3.23 | 3.89 | 3.44 | 2.409 | 0.731 | 59.24 | 20.7 |
| 8.1 | 5.23 | 5.44 | 5.14 | 3.49 | 4.12 | 3.64 | 2.422 | 0.774 | 63.51 | 21.3 |
| 8.2 | 5.05 | 5.38 | 5.06 | 3.65 | 4.53 | 3.80 | 2.418 | 0.825 | 68.57 | 21.7 |
| 8.3 | 4.94 | 5.12 | 5.04 | 3.78 | 4.95 | 3.95 | 2.408 | 0.877 | 73.80 | 22.2 |
| 8.4 | 4.83 | 4.59 | 4.96 | 3.83 | 5.24 | 4.29 | 2.381 | 0.935 | 79.62 | 22.6 |
| 8.5 | 4.86 | 4.04 | 4.56 | 3.99 | 5.16 | 4.46 | 2.331 | 0.973 | 83.83 | 22.7 |
| 8.6 | 4.74 | 3.80 | 4.40 | 4.25 | 4.86 | 4.36 | 2.295 | 0.978 | 85.25 | 22.4 |
| 8.7 | 4.51 | 3.88 | 4.33 | 4.52 | 4.76 | 4.46 | 2.289 | 1.000 | 88.21 | 22.6 |
| 8.8 | 4.01 | 3.75 | 4.14 | 4.51 | 4.96 | 4.52 | 2.246 | 1.039 | 92.63 | 22.7 |
| 8.9 | 4.00 | 3.42 | 4.03 | 4.24 | 4.93 | 4.45 | 2.208 | 1.028 | 92.76 | 22.2 |
| 9.0 | 4.06 | 3.29 | 4.16 | 4.37 | 4.65 | 4.53 | 2.210 | 1.022 | 93.25 | 22.2 |
| 9.1 | 3.90 | 3.51 | 3.93 | 4.49 | 4.57 | 4.89 | 2.211 | 1.052 | 97.01 | 22.5 |
| 9.2 | 3.80 | 3.60 | 3.63 | 4.50 | 4.88 | 4.81 | 2.199 | 1.076 | 100.29 | 22.8 |
| 9.3 | 3.71 | 3.30 | 3.54 | 4.61 | 5.13 | 4.78 | 2.179 | 1.110 | 104.64 | 23.2 |
| 9.4 | 3.57 | 3.04 | 3.43 | 4.64 | 5.06 | 4.77 | 2.146 | 1.124 | 107.08 | 23.1 |
| 9.5 | 3.54 | 3.00 | 3.40 | 4.67 | 4.99 | 4.72 | 2.137 | 1.121 | 107.94 | 23.0 |
| 9.6 | 3.48 | 3.02 | 3.45 | 4.89 | 5.14 | 4.77 | 2.152 | 1.146 | 111.52 | 23.5 |
| 9.7 | 3.14 | 2.83 | 3.52 | 5.07 | 5.51 | 4.96 | 2.148 | 1.206 | 118.54 | 24.4 |
| 9.8 | 2.84 | 2.16 | 3.32 | 4.92 | 5.53 | 5.28 | 2.086 | 1.257 | 124.83 | 25.0 |
| 9.9 | 2.80 | 1.99 | 3.15 | 4.83 | 5.05 | 5.34 | 2.046 | 1.240 | 124.44 | 24.4 |
| 10.0 | 2.73 | 2.14 | 3.00 | 4.82 | 5.09 | 5.54 | 2.050 | 1.257 | 127.36 | 24.7 |
| 10.1 | 2.68 | 1.94 | 2.74 | 4.88 | 5.17 | 5.74 | 2.032 | 1.295 | 132.56 | 25.3 |
| 10.2 | 2.64 | 1.87 | 2.48 | 4.96 | 5.22 | 5.81 | 2.018 | 1.320 | 136.48 | 25.6 |
| 10.3 | 2.42 | 1.49 | 2.19 | 5.16 | 5.48 | 6.09 | 1.996 | 1.397 | 145.81 | 27.0 |
| 10.4 | 2.19 | 0.96 | 1.48 | 5.10 | 5.19 | 6.05 | 1.898 | 1.435 | 151.29 | 27.5 |
| 10.5 | 2.08 | 0.87 | 1.35 | 5.20 | 4.89 | 5.62 | 1.852 | 1.414 | 150.46 | 27.0 |
| 10.6 | 1.72 | 0.65 | 1.35 | 5.22 | 4.77 | 5.79 | 1.823 | 1.443 | 155.02 | 27.6 |
| 10.7 | 1.57 | 0.47 | 0.82 | 5.14 | 4.36 | 6.09 | 1.766 | 1.472 | 159.59 | 28.1 |
| 10.8 | 1.23 | 0.66 | 0.06 | 5.10 | 4.07 | 5.80 | 1.686 | 1.479 | 161.94 | 28.2 |
| 10.9 | 1.15 | 0.74 | -0.40 | 4.83 | 4.10 | 5.26 | 1.621 | 1.459 | 161.16 | 28.0 |
| 11.0 | 1.12 | 0.60 | -0.51 | 4.94 | 4.03 | 4.53 | 1.569 | 1.434 | 159.90 | 27.9 |
| 11.1 | 0.69 | 0.61 | -0.27 | 4.92 | 3.81 | 4.16 | 1.525 | 1.408 | 158.43 | 27.2 |
| 11.2 | 0.43 | 0.69 | -0.17 | 4.54 | 3.74 | 4.00 | 1.487 | 1.377 | 156.30 | 26.5 |
| 11.3 | 0.54 | 0.70 | -0.15 | 4.19 | 3.72 | 3.82 | 1.465 | 1.335 | 152.84 | 25.6 |
| 11.4 | 0.71 | 0.63 | -0.10 | 4.31 | 3.68 | 3.72 | 1.473 | 1.326 | 153.20 | 25.4 |
| 11.5 | 0.37 | 0.64 | -0.20 | 4.45 | 3.50 | 3.56 | 1.435 | 1.337 | 155.88 | 25.8 |
| 11.6 | 0.03 | 0.80 | -0.14 | 4.09 | 3.50 | 3.28 | 1.389 | 1.304 | 153.36 | 25.2 |
| 11.7 | 0.14 | 0.79 | -0.02 | 3.78 | 3.62 | 3.16 | 1.384 | 1.272 | 150.81 | 24.4 |
| 11.8 | 0.09 | 0.63 | 0.06 | 3.69 | 3.64 | 2.99 | 1.362 | 1.263 | 151.04 | 24.2 |
| 11.9 | 0.17 | 0.60 | 0.25 | 3.46 | 3.51 | 2.98 | 1.356 | 1.224 | 147.65 | 23.1 |
| 12.0 | 0.23 | 0.64 | 0.21 | 3.45 | 3.58 | 2.98 | 1.363 | 1.224 | 148.85 | 23.1 |
| 12.1 | 0.20 | 0.46 | 0.28 | 3.41 | 3.63 | 2.89 | 1.348 | 1.227 | 150.45 | 23.2 |
| 12.2 | 0.12 | 0.41 | 0.31 | 3.34 | 3.53 | 2.89 | 1.331 | 1.222 | 151.08 | 23.1 |
| 12.3 | 0.06 | 0.23 | 0.33 | 3.17 | 3.56 | 2.81 | 1.302 | 1.220 | 152.11 | 23.2 |
| 12.4 | 0.14 | 0.17 | 0.41 | 3.00 | 3.34 | 2.77 | 1.282 | 1.184 | 148.79 | 22.4 |
| 12.5 | 0.25 | 0.13 | 0.50 | 2.98 | 3.39 | 2.81 | 1.298 | 1.180 | 149.47 | 22.1 |
| 12.6 | 0.24 | -0.12 | 0.44 | 3.03 | 3.25 | 2.91 | 1.276 | 1.200 | 153.28 | 22.9 |
| 12.7 | 0.15 | -0.18 | 0.36 | 2.97 | 2.96 | 2.83 | 1.231 | 1.186 | 152.62 | 22.9 |
| 12.8 | 0.15 | -0.08 | 0.42 | 2.89 | 2.74 | 2.82 | 1.221 | 1.152 | 149.50 | 22.1 |
| 13.0 | 0.05 | 0.06 | 0.19 | 2.70 | 2.61 | 2.76 | 1.182 | 1.138 | 149.94 | 22.0 |
| 13.5 | 0.27 | 0.22 | 0.15 | 2.44 | 2.36 | 2.56 | 1.156 | 1.060 | 145.05 | 19.9 |
| 14.0 | 0.36 | 0.10 | 0.10 | 2.21 | 2.36 | 2.16 | 1.103 | 1.015 | 144.09 | 19.1 |
| 14.5 | 0.38 | 0.33 | 0.30 | 2.24 | 2.02 | 2.09 | 1.114 | 0.951 | 139.74 | 17.1 |
| 15.0 | 0.35 | 0.34 | 0.43 | 2.03 | 2.02 | 2.05 | 1.106 | 0.921 | 139.95 | 16.3 |
| 15.5 | 0.42 | 0.31 | 0.37 | 1.92 | 1.79 | 1.83 | 1.061 | 0.870 | 136.70 | 15.2 |
| 16.0 | 0.43 | 0.51 | 0.42 | 1.82 | 1.76 | 1.90 | 1.081 | 0.845 | 137.09 | 14.3 |
| 16.5 | 0.47 | 0.51 | 0.34 | 1.83 | 1.98 | 1.78 | 1.085 | 0.859 | 143.58 | 14.7 |
| 17.0 | 0.59 | 0.46 | 0.53 | 1.75 | 1.94 | 1.70 | 1.095 | 0.820 | 141.30 | 13.5 |
| 17.5 | 0.53 | 0.23 | 0.32 | 1.89 | 2.04 | 1.94 | 1.084 | 0.902 | 160.02 | 16.0 |
| 18.0 | 0.26 | 0.00 | 0.11 | 1.96 | 1.72 | 1.75 | 0.984 | 0.920 | 167.88 | 17.8 |
| 18.5 | 0.15 | 0.09 | 0.28 | 1.73 | 1.57 | 1.53 | 0.947 | 0.850 | 159.41 | 16.1 |
| 19.0 | 0.12 | 0.16 | 0.26 | 1.66 | 1.38 | 1.54 | 0.926 | 0.824 | 158.65 | 15.6 |
| 19.5 | -0.06 | 0.09 | 0.28 | 1.47 | 1.45 | 1.48 | 0.886 | 0.826 | 163.23 | 16.5 |
| 20.0 | 0.15 | 0.12 | 0.20 | 1.50 | 1.28 | 1.38 | 0.881 | 0.787 | 159.49 | 15.3 |
| 20.5 | 0.02 | 0.12 | 0.16 | 1.26 | 1.26 | 1.33 | 0.833 | 0.771 | 160.10 | 15.8 |
| 21.0 | 0.02 | 0.11 | 0.19 | 1.19 | 1.18 | 1.28 | 0.815 | 0.745 | 158.60 | 15.4 |
| 21.5 | 0.11 | 0.06 | 0.14 | 1.14 | 1.07 | 1.15 | 0.784 | 0.715 | 155.70 | 15.1 |
| 22.0 | 0.04 | 0.13 | 0.16 | 1.13 | 0.98 | 1.16 | 0.775 | 0.701 | 156.26 | 14.9 |

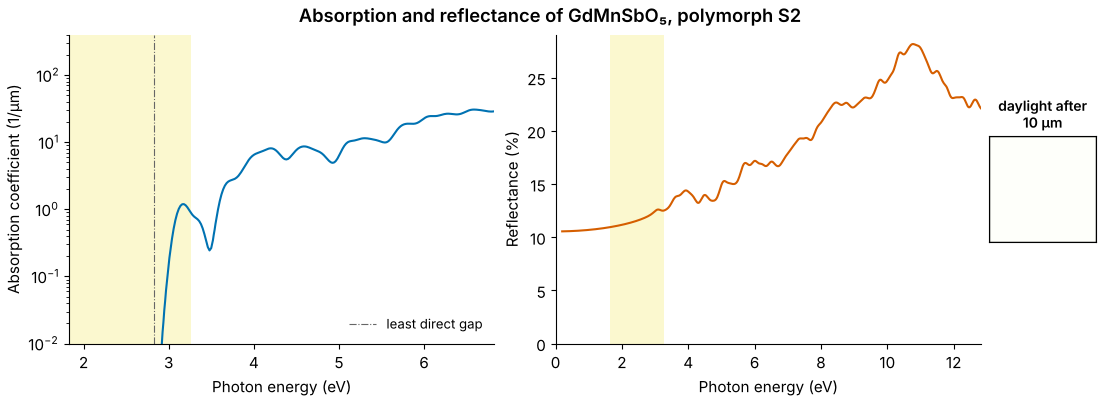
The absorption coefficient of the mean permittivity (left), and the reflectance face on as a mean over polarisations, smoothed by 0.05 eV (middle), moved up by 1.02 eV to HSE06's gap. Yellow marks the visible range. The square is the colour of daylight after 10 µm of the crystal, with no loss to reflection.

Daylight that has passed 10 µm of the crystal has the CIELAB coordinates L* 100, a* -2, b* 3, which is colourless. With no shift it has L* 30, a* 49, b* 41, which is dark red. Daylight and the eye are the CIE's standards, D65 and the observer of 1931. Excitons, which are left out, absorb below the gap, and so could colour it.

These are the most prominent peaks of the mean ε₂ between bands below 13 eV, after smoothing by 0.1 eV. The shares are those of the transitions within 0.25 eV of each, by the shells on which they start and end.

| Energy (eV) | ε₂ | Largest shares |
| --- | --- | --- |
| 4.16 | 0.75 | Mn d → O p 24%, Mn d → Sb s 20% and O p → O p 13% |
| 10.32 | 5.45 | O p → Gd d 18%, O p → Mn d 18% and O p → O p 13% |

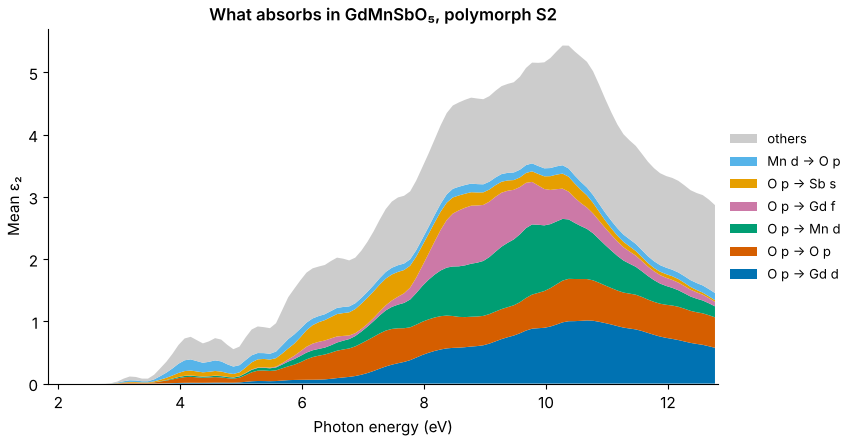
The mean ε₂, moved up by 1.02 eV to HSE06's gap, smoothed by 0.1 eV and split by the shells on which its transitions start and end. The shares are those at the coarser mesh's points, by the states' weights in the atoms' spheres.

#### Energy loss and films

A fast electron loses energy in proportion to −Im(1/ε), which peaks at a plasmon, where ε₁ passes through zero. A peak at which ε₁ stays far from zero comes from transitions between bands, and the main plasmon can lie above the range shown. Local fields, which are left out, move such peaks, and transitions above 30 eV count here only by their static part. The curve is highest near the end of its range, and isn't reliable there, since local fields can damp such a rise strongly and the calculated bands are running out.

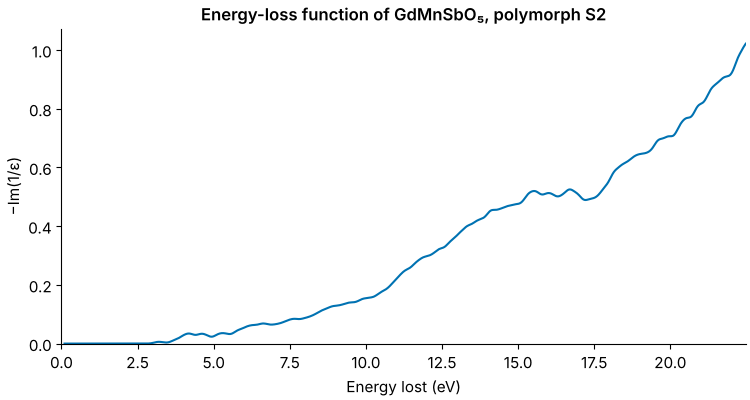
The loss function of the mean permittivity, as fast electrons would see it at small angles, moved up by 1.02 eV to HSE06's gap, smoothed by 0.1 eV.

A free-standing film of thickness d passes the share |(1 − r²) e^(iδ) / (1 − r² e^(2iδ))|² of the light, with r = (√ε − 1)/(√ε + 1) and δ = 2π √ε d/λ. The table gives it in %, for the mean permittivity.

| Wavelength (nm) | 50 nm | 200 nm | 1000 nm |
| --- | --- | --- | --- |
| 193 | 19.0 | 0.4 | 0.0 |
| 248 | 65.2 | 19.9 | 0.1 |
| 355 | 60.8 | 58.2 | 71.0 |
| 405 | 59.0 | 84.1 | 39.7 |
| 486 | 64.1 | 69.8 | 65.8 |
| 589 | 69.4 | 67.9 | 86.1 |
| 656 | 72.7 | 81.6 | 95.5 |
| 1064 | 85.9 | 78.0 | 75.1 |
| 1550 | 92.6 | 65.3 | 65.6 |
| 2500 | 96.9 | 73.1 | 66.5 |

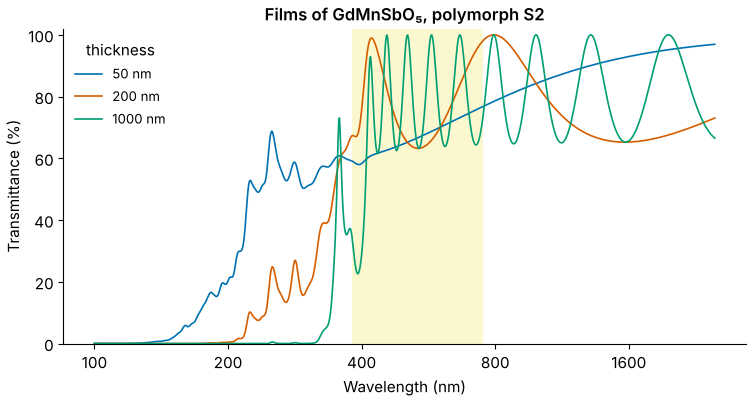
The transmittance of free-standing films of fine grains, with their interference fringes, moved up by 1.02 eV to HSE06's gap. Yellow marks the visible range.

#### Refractive index

Under the gap the principal indices are the roots of the tensor's eigenvalues, and the birefringence is the greatest less the least. The lattice's part, which lowers the index in the infrared, is left out.

| Wavelength (nm) | Least | Middle | Greatest | Mean | Birefringence |
| --- | --- | --- | --- | --- | --- |
| 486 | 2.012 | 2.041 | 2.058 | 2.037 | 0.046 |
| 589 | 1.986 | 2.015 | 2.026 | 2.009 | 0.040 |
| 656 | 1.976 | 2.005 | 2.015 | 1.999 | 0.038 |
| 1064 | 1.954 | 1.983 | 1.989 | 1.975 | 0.035 |
| 1550 | 1.947 | 1.976 | 1.981 | 1.968 | 0.034 |
| 2500 | 1.943 | 1.972 | 1.977 | 1.964 | 0.034 |
| 5000 | 1.942 | 1.970 | 1.975 | 1.963 | 0.034 |

The Abbe number is (n₅₈₉ − 1)/(n₄₈₆ − n₆₅₆) = 1.0089/0.03814 = 26. Infrared phonons and excitons, which are missing, would both lower it.

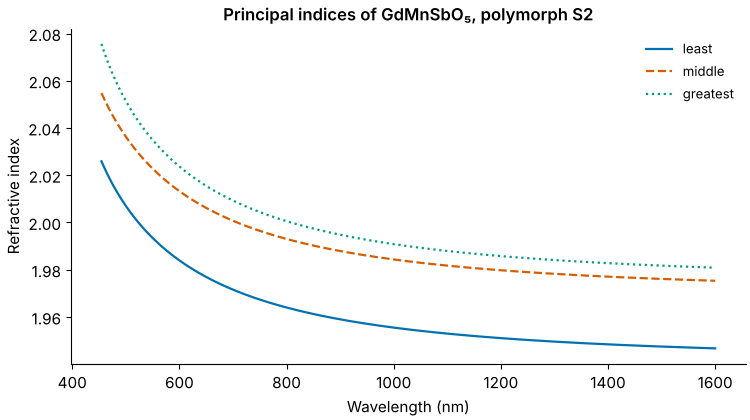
The three principal refractive indices where the crystal doesn't absorb by direct transitions, moved up by 1.02 eV to HSE06's gap. The lattice's part is left out.

Up to 2.12 eV the mean permittivity fits Sellmeier's form n² = 2.6230 + 1.2265 λ²/(λ² − 0.04578), with λ in µm, and misses by 6.5e-05 as a root mean square. From it come the group index, n − λ dn/dλ, and the dispersion of the group velocity, λ³/(2πc²) d²n/dλ². The lattice's part, which turns the dispersion negative in the infrared, is left out.

| Wavelength (nm) | Index | Group index | Dispersion (fs²/mm) |
| --- | --- | --- | --- |
| 589 | 2.009 | 2.116 | 396 |
| 656 | 1.999 | 2.081 | 326 |
| 1064 | 1.975 | 2.002 | 162 |
| 1550 | 1.968 | 1.980 | 104 |
| 2500 | 1.964 | 1.969 | 62 |

#### As a solar absorber

A film of thickness d with a mirror behind it absorbs the share 1 − exp(−2αd) of each energy in the standard spectrum AM1.5G (ASTM G173, 1000 W/m²), which gives its short-circuit current J. Its dark current is taken as the emission of a perfect absorber with its gap of 2.7816 eV, without spin–orbit coupling, at 300 K: J₀ = 2πq (kT)³ (x² + 2x + 2) exp(−x)/(h³c²) = 6.02e-41 mA/cm², with q the electron's charge and x the gap over kT. So a weak edge lowers the current, and isn't allowed to raise the open-circuit voltage, V = kT ln(J/J₀ + 1)/q. The efficiency is the greatest power on the diode's curve, J × V × the fill factor, over the sunlight's. All the sunlight above the gap would give 3.2 mA/cm² and 7.4%, which is Shockley and Queisser's limit. Defects, reflection and transport are left out.

| Thickness (nm) | J (mA/cm²) | Share of the light above the gap (%) | V (V) | Fill factor | Efficiency (%) |
| --- | --- | --- | --- | --- | --- |
| 50 | 0.18 | 6 | 2.350 | 0.940 | 0.4 |
| 100 | 0.33 | 10 | 2.366 | 0.940 | 0.7 |
| 200 | 0.57 | 18 | 2.380 | 0.941 | 1.3 |
| 500 | 1.04 | 32 | 2.395 | 0.941 | 2.3 |
| 1000 | 1.43 | 44 | 2.403 | 0.941 | 3.2 |
| 2000 | 1.76 | 54 | 2.409 | 0.941 | 4.0 |
| 5000 | 2.02 | 62 | 2.412 | 0.941 | 4.6 |

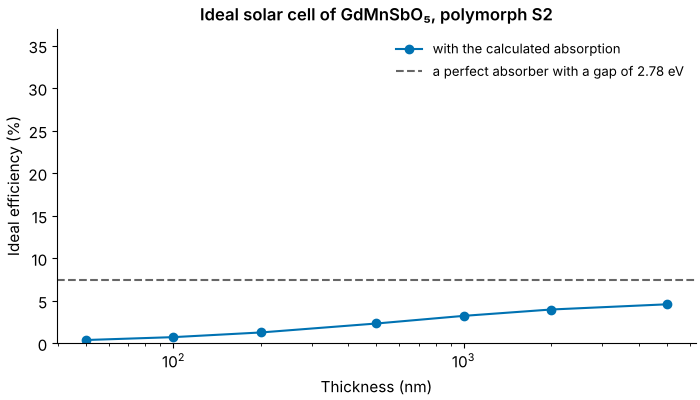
An ideal solar cell's efficiency against the film's thickness, with two passes of the light and a perfect absorber's dark current.

#### Error bars

Each value was found again from the coarser mesh's spectrum, and with the gap raised by its own error bar. Its error bar is the root of the sum of the two changes' squares. That covers the sampling of the Brillouin zone alone. The last column has each value with r²SCAN+rVV10+U's own gap, and so shows how much it hangs on the functional. Neither covers excitons, local fields or the lattice's motion.

|  | Finer mesh | Coarser mesh | Gap raised by its error bar | ± | With no shift |
| --- | --- | --- | --- | --- | --- |
| Mean electronic permittivity after the shift | 3.849 | 3.849 | 3.846 | 0.003 | 4.194 |
| Least principal permittivity | 3.769 | 3.768 | 3.765 | 0.003 | 4.100 |
| Greatest principal permittivity | 3.900 | 3.902 | 3.896 | 0.004 | 4.259 |
| Mean index at 589 nm | 2.0089 | 2.0090 | 2.0078 | 0.0011 | – |
| Birefringence at 589 nm without local fields | 0.0401 | 0.0413 | 0.0400 | 0.0012 | – |
| Abbe number | 26.5 | 26.4 | 26.6 | 0.2 | – |
| Energy at which absorption first reaches 1 per µm (eV) | 3.116 | 3.242 | 3.127 | 0.126 | 2.584 |
| Absorption 0.5 eV above the least direct gap (1/µm) | 0.73 | 2.76 | 0.73 | 2.03 | 0.50 |
| Absorption 1 eV above the least direct gap (1/µm) | 3.26 | 0.71 | 3.27 | 2.55 | 2.35 |
| Ideal solar efficiency of a 500 nm film (%) | 2.34 | 1.89 | 2.27 | 0.45 | 11.21 |
| Ideal solar efficiency of a 2 µm film (%) | 3.98 | 2.50 | 3.88 | 1.49 | 17.75 |
| Solar limit of a perfect absorber with the same gap (%) | 7.41 | 7.41 | 7.24 | 0.17 | 27.92 |
| Reflectance at 589 nm (%) | 11.24 | 11.24 | 11.23 | 0.02 | 13.30 |

The error bar of HSE06's gaps is the 0.0109 eV between its two meshes, and covers the mesh alone.

#### Limits

The filling of the f shell comes from one start, and other fillings weren't searched here.

The shift rests on HSE06. Another hybrid can give another gap, which the error bars don't cover.

Local fields differ between the axes, so they can change the birefringence by far more than its error bar here. A self-consistent response to a field includes them, and this spectrum doesn't.

Gaussians at a few k-points give the absorption just above the edge as separate bumps, and what they spill under the least direct gap is cut from ε₂ but kept in ε₁. So the onset and any thin film's efficiency are rough.

Transitions within an open shell (d–d or f–f), which are weak but can set a crystal's colour, aren't described by independent electrons. Nor are the multiplets and the pull of a hole left in such a shell, so an edge that starts on one is rough.



Further known sources of error: the limited number of empty bands.

## The gap against temperature of GdMnSbO5 in polymorph S2

Structure: S2 (Pna21), 32 atoms; these results are for that ordering alone
Spins: collinear, with opposed sublattices (Mn↑, Mn↓, Mn↓, Mn↑, Gd↓, Gd↑, Gd↑, Gd↓), held fully ordered at every temperature; U − J: Mn 1.8 eV, Gd 4.7 eV, from the calculation of the Hubbard U

Atoms move even at 0 K, and that moves the band edges. The shift is found here by freezing the motion. In a supercell every phonon is given its root mean square amplitude at a temperature, with a random sign, and DFT gives the levels of that one arrangement. Each pattern of signs is calculated forward and reversed, which cancels every term that is odd in the displacements, and several patterns show how much is left of the cross terms between modes. The same signs serve at every temperature. Freezing the atoms is sound between levels that lie far more than a phonon's energy apart, and is rough for closer ones.

The levels are from VASP with r²SCAN+rVV10+U at a cutoff of 500 eV. The density is summed at the one wave vector (¼, ¼, ¼) of the supercell, which can split degenerate levels a little, and the wave vectors of the band edges are added with no weight. The weighted point alone sets the Fermi level, so the occupations that VASP prints at the others mean nothing, and the edges are found by counting bands. Only differences from the same supercell at rest are used. A single edge's shift is measured from the cell's mean electrostatic potential, and only the gap's is free of that reference.

### The magnetic state

The crystal's own cell was first run in r²SCAN+rVV10+U with its moment free, at 600 eV and on a 5×3×3 mesh. VASP's last line, and its levels at the edges, were:

```
   1 F= -.51713853E+03 E0= -.51713853E+03  d E =-.164833E-48  mag=     0.0000
 spin component 1
 k-point     4 :       0.0000    0.3333    0.0000
  band No.  band energies     occupation
    155       6.3413      1.00000
    156       6.4565      1.00000
    157       8.8610      0.00000
    158       9.4223      0.00000
 spin component 1
 k-point     1 :       0.0000    0.0000    0.0000
  band No.  band energies     occupation
    155       6.3393      1.00000
    156       6.4146      1.00000
    157       8.2209      0.00000
    158       9.3737      0.00000
```

The moments within the atoms' spheres, in μB, are +4.15 on Mn, −4.15 on Mn, −4.15 on Mn, +4.15 on Mn, −6.91 on Gd, +6.91 on Gd, +6.91 on Gd and −6.91 on Gd, and the gap is 1.764 eV. Every supercell is held at this cell's net moment, 0 μB for each cell in it, and takes these edges' wave vectors. The supercells' energies can't be compared with this one, as their cutoff and wave vectors differ.

### The supercells and their phonons

A displaced supercell samples only the phonons whose waves fit it, so it should be wide in every direction. Among the multiples of the cell of its size, the roundest was taken, and a smaller one to show how much the size matters.

| Supercell | Atoms | Rows, in the cell's vectors | Lengths (Å) | Volume (Å³) |
| --- | --- | --- | --- | --- |
| Main | 64 | −1 −1 0; −1 1 0; 0 0 −1 | 8.96, 8.96, 10.16 | 776 |
| Small | 32 | 1 0 0; 0 1 0; 0 0 1 | 5.27, 7.25, 10.16 | 388 |

The phonons come from PET-MAD, a potential learned from r²SCAN, which is the one meant here unless another is named, by displacements of 0.02 Å at DFT's lattice. Relaxed in it, the atoms moved by up to 0.67 Å, to another structure, so its curvatures were taken at DFT's own positions, where its forces reach 1.55 eV/Å. The main supercell has 189 modes besides the translations, all real. Their frequencies in THz are:

```
1.52 1.70 1.71 1.76 1.82 1.82 1.93 2.01 2.41 2.42 2.46 2.46 2.47 2.51 2.53 2.75
2.78 2.82 2.99 3.00 3.02 3.04 3.21 3.23 3.40 3.42 3.43 3.44 3.53 3.59 3.60 3.67
3.68 3.73 3.85 3.87 3.94 4.05 4.08 4.27 4.28 4.32 4.46 4.48 4.49 4.51 4.64 4.66
4.67 4.73 4.86 4.89 4.90 4.92 5.21 5.22 5.27 5.47 5.56 5.57 5.67 5.69 5.70 5.89
5.90 6.09 6.17 6.32 6.33 6.35 6.38 6.39 6.48 6.82 6.97 7.10 7.29 7.35 7.36 7.37
7.40 7.45 7.48 7.59 7.67 7.69 7.74 7.78 8.01 8.01 8.09 8.10 8.13 8.38 8.38 8.45
8.46 8.74 8.80 8.80 8.88 8.96 9.01 9.13 9.17 9.22 9.22 9.22 9.29 9.30 9.31 9.81
10.08 10.14 10.24 10.24 10.25 10.34 10.34 10.52 10.53 10.72 10.73 10.75 10.81 10.92 10.93 11.01
11.11 11.28 11.29 11.67 12.07 12.09 12.12 12.51 12.58 12.80 12.83 12.87 13.05 13.32 13.33 13.34
13.43 13.47 13.62 13.62 13.64 15.22 15.35 15.36 15.44 15.48 15.66 15.76 15.78 15.88 15.95 16.03
16.19 16.21 16.31 16.36 16.37 17.33 17.38 17.39 17.56 17.61 17.65 17.65 17.76 17.94 18.01 18.07
18.08 18.22 18.23 18.36 18.41 19.49 19.53 19.60 19.61 19.64 19.80 19.81 19.84
```

A mode of angular frequency ω has the mean square amplitude σ² = (ħ/2ω) coth(ħω/2kT), in coordinates weighted by the square root of the mass. Summed over the modes, that gives each element's root mean square displacement along one axis, in pm:

| T (K) | O | Mn | Sb | Gd |
| --- | --- | --- | --- | --- |
| 0 | 5.8 | 4.7 | 2.8 | 3.3 |
| 75 | 6.1 | 5.2 | 3.0 | 4.2 |
| 150 | 6.8 | 6.5 | 3.7 | 5.6 |
| 300 | 8.5 | 8.8 | 5.0 | 7.7 |
| 600 | 11.6 | 12.3 | 6.9 | 10.8 |

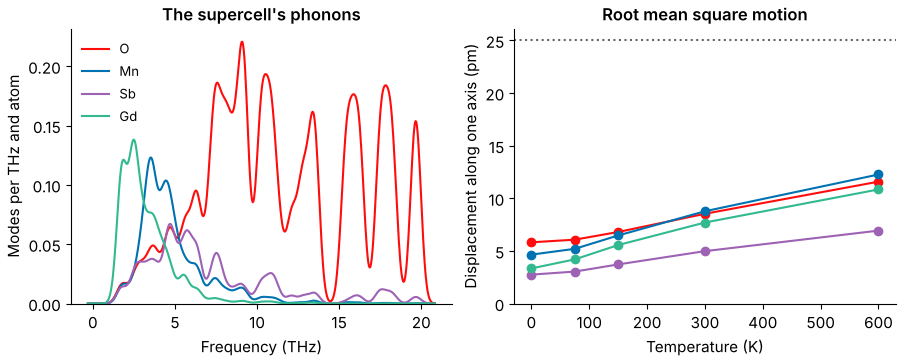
The phonons from which the supercell of 64 atoms is displaced, divided among the elements by their shares of each mode's kinetic energy (left), and each element's harmonic motion (right). Temperatures at which any element passes the dotted line aren't used.

Harmonic motion is taken as a guide only up to 25 pm, and the supercells are displaced as at 0, 300 and 600 K.

### The main supercell, of 64 atoms

At rest its 624 electrons fill 312 and 312 bands in the two spins. VASP's settings, its cycles and its levels round the gap were:

```
ENCUT = 500
EDIFF = 1.92e-05
NBANDS = 394
ISMEAR = 0
SIGMA = 0.02
ISPIN = 2
NUPDOWN = 0
LDAU = True
LDAUL = -1 2 -1 3
LDAUU = 0.0 1.8 0.0 4.7
METAGGA = R2SCAN
LUSE_VDW = True
BPARAM = 11.95
CPARAM = 0.0093
ISYM = -1
```

```
       N       E                     dE             d eps       ncg     rms          rms(c)
DAV:   1     0.199948703980E+05    0.19995E+05   -0.13381E+05  8480   0.115E+04
DAV:   2     0.807838184931E+04   -0.11916E+05   -0.98010E+04  5780   0.214E+03
DAV:   3     0.194355175126E+04   -0.61348E+04   -0.57367E+04  6650   0.808E+02
DAV:   4    -0.124460361636E+03   -0.20680E+04   -0.18916E+04  9250   0.620E+02
DAV:   5    -0.796619301703E+03   -0.67216E+03   -0.57157E+03  9350   0.479E+02
DAV:   6    -0.106419826501E+04   -0.26758E+03   -0.24538E+03  9400   0.323E+02    0.151E+03
DAV:   7    -0.969532962627E+03    0.94665E+02   -0.11443E+03  9350   0.228E+02    0.286E+02
DAV:   8    -0.101027937280E+04   -0.40746E+02   -0.42475E+02  9480   0.152E+02    0.259E+02
DAV:   9    -0.101759413094E+04   -0.73148E+01   -0.20822E+02  9480   0.109E+02    0.120E+02
DAV:  10    -0.102683035625E+04   -0.92362E+01   -0.11434E+02  9460   0.688E+01    0.106E+02
DAV:  11    -0.103032854311E+04   -0.34982E+01   -0.37624E+01  9480   0.485E+01    0.943E+01
DAV:  12    -0.103207820600E+04   -0.17497E+01   -0.17760E+01  9460   0.272E+01    0.733E+01
DAV:  13    -0.103283079582E+04   -0.75259E+00   -0.71784E+00  9290   0.220E+01    0.417E+01
DAV:  14    -0.103477269042E+04   -0.19419E+01   -0.76283E+00  8960   0.260E+01    0.132E+02
DAV:  15    -0.103502804919E+04   -0.25536E+00   -0.42980E+00  9290   0.192E+01    0.130E+02
DAV:  16    -0.103381502694E+04    0.12130E+01   -0.23464E+00  9110   0.146E+01    0.568E+01
DAV:  17    -0.103391099429E+04   -0.95967E-01   -0.50218E+00  9010   0.160E+01    0.300E+01
DAV:  18    -0.103402813607E+04   -0.11714E+00   -0.23553E+00  9480   0.129E+01    0.285E+01
DAV:  19    -0.103407858389E+04   -0.50448E-01   -0.73067E-01  9420   0.485E+00    0.314E+01
DAV:  20    -0.103410876134E+04   -0.30177E-01   -0.32410E-01  9480   0.379E+00    0.297E+01
DAV:  21    -0.103410548347E+04    0.32779E-02   -0.24005E-01  9330   0.295E+00    0.200E+01
DAV:  22    -0.103410882471E+04   -0.33412E-02   -0.21387E-01  9430   0.307E+00    0.713E+00
DAV:  23    -0.103412770414E+04   -0.18879E-01   -0.19551E-01  9480   0.255E+00    0.584E+00
DAV:  24    -0.103413773379E+04   -0.10030E-01   -0.12580E-01  9440   0.250E+00    0.517E+00
DAV:  25    -0.103414657706E+04   -0.88433E-02   -0.97824E-02  9480   0.160E+00    0.293E+00
DAV:  26    -0.103415412945E+04   -0.75524E-02   -0.76080E-02  9480   0.167E+00    0.208E+00
DAV:  27    -0.103416017509E+04   -0.60456E-02   -0.59971E-02  9480   0.123E+00    0.139E+00
DAV:  28    -0.103416491708E+04   -0.47420E-02   -0.48183E-02  9480   0.127E+00    0.135E+00
DAV:  29    -0.103416890849E+04   -0.39914E-02   -0.38698E-02  9480   0.964E-01    0.109E+00
DAV:  30    -0.103417169137E+04   -0.27829E-02   -0.30266E-02  9350   0.102E+00    0.117E+00
DAV:  31    -0.103417423410E+04   -0.25427E-02   -0.25275E-02  9470   0.773E-01    0.145E+00
DAV:  32    -0.103417611815E+04   -0.18841E-02   -0.19519E-02  9200   0.921E-01    0.794E-01
DAV:  33    -0.103417788072E+04   -0.17626E-02   -0.17511E-02  9450   0.611E-01    0.546E-01
DAV:  34    -0.103417925679E+04   -0.13761E-02   -0.14064E-02  9240   0.689E-01    0.514E-01
DAV:  35    -0.103418032425E+04   -0.10675E-02   -0.11069E-02  9480   0.520E-01    0.404E-01
DAV:  36    -0.103418119589E+04   -0.87164E-03   -0.91687E-03  9480   0.522E-01    0.237E-01
DAV:  37    -0.103418193597E+04   -0.74008E-03   -0.74720E-03  9480   0.430E-01    0.456E-01
DAV:  38    -0.103418252080E+04   -0.58483E-03   -0.59953E-03  9390   0.414E-01    0.450E-01
DAV:  39    -0.103418301635E+04   -0.49554E-03   -0.50487E-03  9360   0.338E-01    0.374E-01
DAV:  40    -0.103418341616E+04   -0.39982E-03   -0.40710E-03  9220   0.333E-01    0.307E-01
DAV:  41    -0.103418374228E+04   -0.32612E-03   -0.32411E-03  8940   0.268E-01    0.293E-01
DAV:  42    -0.103418400604E+04   -0.26376E-03   -0.27151E-03  8400   0.267E-01    0.339E-01
DAV:  43    -0.103418421800E+04   -0.21196E-03   -0.22333E-03  7910   0.223E-01    0.276E-01
DAV:  44    -0.103418439410E+04   -0.17610E-03   -0.18454E-03  7580   0.211E-01    0.196E-01
DAV:  45    -0.103418455012E+04   -0.15601E-03   -0.15220E-03  7280   0.181E-01    0.164E-01
DAV:  46    -0.103418467544E+04   -0.12532E-03   -0.12662E-03  6630   0.170E-01    0.150E-01
DAV:  47    -0.103418478377E+04   -0.10833E-03   -0.10359E-03  6290   0.147E-01    0.160E-01
DAV:  48    -0.103418487345E+04   -0.89686E-04   -0.87856E-04  6000   0.141E-01    0.170E-01
DAV:  49    -0.103418494784E+04   -0.74389E-04   -0.73125E-04  5850   0.129E-01    0.154E-01
DAV:  50    -0.103418501135E+04   -0.63509E-04   -0.62834E-04  5980   0.121E-01    0.104E-01
DAV:  51    -0.103418506514E+04   -0.53794E-04   -0.50375E-04  5470   0.110E-01    0.952E-02
DAV:  52    -0.103418510833E+04   -0.43187E-04   -0.41255E-04  5160   0.987E-02    0.790E-02
DAV:  53    -0.103418514440E+04   -0.36065E-04   -0.34117E-04  5040   0.877E-02    0.748E-02
DAV:  54    -0.103418517486E+04   -0.30464E-04   -0.28859E-04  4890   0.826E-02    0.748E-02
DAV:  55    -0.103418520024E+04   -0.25376E-04   -0.24018E-04  4770   0.753E-02    0.752E-02
DAV:  56    -0.103418522205E+04   -0.21816E-04   -0.20119E-04  4670   0.701E-02    0.761E-02
DAV:  57    -0.103418524009E+04   -0.18041E-04   -0.16683E-04  4530   0.655E-02
   1 F= -.10341852E+04 E0= -.10341852E+04  d E =-.882115E-83  mag=    -0.0000
```

```
 spin component 2
 k-point     2 :      -0.3333    0.3333    0.0000
  band No.  band energies     occupation
    307       6.1495      1.00000
    308       6.1873      1.00000
    309       6.3420      1.00000
    310       6.3847      1.00000
    311       6.3847      1.00000
    312       6.4568      1.00000
    313       8.8607      0.00000
    314       9.4229      0.00000
    315       9.5544      0.00000
    316       9.5544      0.00000
    317       9.8041      0.00000
    318      10.0599      0.00000
 spin component 1
 k-point     3 :       0.0000    0.0000    0.0000
  band No.  band energies     occupation
    307       6.1371      1.00000
    308       6.2039      1.00000
    309       6.3396      1.00000
    310       6.3827      1.00000
    311       6.3827      1.00000
    312       6.4146      1.00000
    313       8.2205      0.00000
    314       9.3745      0.00000
    315       9.6640      0.00000
    316       9.6640      0.00000
    317       9.8400      0.00000
    318       9.8400      0.00000
```
The first 8 valence levels, from the gap outwards: 6.4568 6.3847 6.3847 6.3420 6.1873 6.1495 6.1432 6.1432

In the supercell's zone the valence edge lies at (−0.333, 0.333, 0) in spin 2 (the other spin's is within 10 meV), and the conduction edge at Γ in spin 1 (the other spin's is within 10 meV). The gap at rest is 8.2205 − 6.4568 = 1.7637 eV, the energy is −1034.1852 eV, and the root mean square force 0.033 eV/Å.

Vibrations mix levels that are closer than a phonon's energy, which here reaches 82 meV. So each edge is followed as the mean of a group of levels, cut off at the widest spacing that starts within 82 meV of the edge and ends beyond 35 meV. That is one level for the valence edge, at 6.4568 eV, and one level for the conduction edge, at 8.2205 eV. Their separation at rest is 1.7637 eV, and its change is taken as the gap's shift.

#### Main supercell at 0 K

Pattern 1, forward: 61 cycles, energy −1031.8309 eV, root mean square force 0.717 eV/Å.

```
 spin component 2
 k-point     2 :      -0.3333    0.3333    0.0000
  band No.  band energies     occupation
    307       6.2470      1.00000
    308       6.3859      1.00000
    309       6.5081      1.00000
    310       6.6966      1.00000
    311       6.7547      1.00000
    312       6.7984      1.00000
    313       8.6725      0.00000
    314       9.1559      0.00000
    315       9.2595      0.00000
    316       9.3994      0.00000
    317       9.6805      0.00000
    318       9.8492      0.00000
 spin component 1
 k-point     3 :       0.0000    0.0000    0.0000
  band No.  band energies     occupation
    307       6.1385      1.00000
    308       6.2395      1.00000
    309       6.3684      1.00000
    310       6.4542      1.00000
    311       6.4841      1.00000
    312       6.5792      1.00000
    313       8.0482      0.00000
    314       9.1303      0.00000
    315       9.2850      0.00000
    316       9.5167      0.00000
    317       9.6562      0.00000
    318       9.7658      0.00000
```
The first 8 valence levels, from the gap outwards: 6.7984 6.7547 6.6966 6.5081 6.3859 6.2470 6.1028 5.9713

Pattern 1, reversed: 64 cycles, energy −1031.8978 eV, root mean square force 0.721 eV/Å.

```
 spin component 2
 k-point     2 :      -0.3333    0.3333    0.0000
  band No.  band energies     occupation
    307       5.9011      1.00000
    308       5.9971      1.00000
    309       6.1422      1.00000
    310       6.1897      1.00000
    311       6.4042      1.00000
    312       6.6296      1.00000
    313       8.8858      0.00000
    314       9.4495      0.00000
    315       9.5618      0.00000
    316       9.6889      0.00000
    317       9.8769      0.00000
    318      10.1074      0.00000
 spin component 1
 k-point     3 :       0.0000    0.0000    0.0000
  band No.  band energies     occupation
    307       6.0160      1.00000
    308       6.1780      1.00000
    309       6.3449      1.00000
    310       6.4768      1.00000
    311       6.6351      1.00000
    312       6.7955      1.00000
    313       8.2703      0.00000
    314       9.4219      0.00000
    315       9.5767      0.00000
    316       9.8279      0.00000
    317       9.9078      0.00000
    318      10.0671      0.00000
```
The first 8 valence levels, from the gap outwards: 6.6296 6.4042 6.1897 6.1422 5.9971 5.9011 5.8059 5.6574

Pattern 2, forward: 62 cycles, energy −1031.6393 eV, root mean square force 0.754 eV/Å.

```
 spin component 2
 k-point     2 :      -0.3333    0.3333    0.0000
  band No.  band energies     occupation
    307       6.0896      1.00000
    308       6.3104      1.00000
    309       6.3601      1.00000
    310       6.3823      1.00000
    311       6.5175      1.00000
    312       6.6053      1.00000
    313       8.8122      0.00000
    314       9.3710      0.00000
    315       9.4846      0.00000
    316       9.6771      0.00000
    317       9.7430      0.00000
    318      10.0398      0.00000
 spin component 1
 k-point     3 :       0.0000    0.0000    0.0000
  band No.  band energies     occupation
    307       6.0622      1.00000
    308       6.4003      1.00000
    309       6.4528      1.00000
    310       6.5227      1.00000
    311       6.5612      1.00000
    312       6.8510      1.00000
    313       8.2395      0.00000
    314       9.3810      0.00000
    315       9.5563      0.00000
    316       9.7086      0.00000
    317       9.8388      0.00000
    318       9.9867      0.00000
```
The first 8 valence levels, from the gap outwards: 6.6053 6.5175 6.3823 6.3601 6.3104 6.0896 5.9039 5.8044

Pattern 2, reversed: 62 cycles, energy −1031.6295 eV, root mean square force 0.755 eV/Å.

```
 spin component 2
 k-point     2 :      -0.3333    0.3333    0.0000
  band No.  band energies     occupation
    307       6.1306      1.00000
    308       6.2760      1.00000
    309       6.3976      1.00000
    310       6.4934      1.00000
    311       6.6308      1.00000
    312       6.7244      1.00000
    313       8.6984      0.00000
    314       9.2597      0.00000
    315       9.2910      0.00000
    316       9.5385      0.00000
    317       9.6345      0.00000
    318       9.8348      0.00000
 spin component 1
 k-point     3 :       0.0000    0.0000    0.0000
  band No.  band energies     occupation
    307       6.1223      1.00000
    308       6.1898      1.00000
    309       6.2369      1.00000
    310       6.3834      1.00000
    311       6.5898      1.00000
    312       6.7441      1.00000
    313       8.0845      0.00000
    314       9.2742      0.00000
    315       9.3915      0.00000
    316       9.5538      0.00000
    317       9.6699      0.00000
    318       9.7829      0.00000
```
The first 8 valence levels, from the gap outwards: 6.7244 6.6308 6.4934 6.3976 6.2760 6.1306 6.0663 5.9554

Pattern 3, forward: 61 cycles, energy −1031.6104 eV, root mean square force 0.751 eV/Å.

```
 spin component 2
 k-point     2 :      -0.3333    0.3333    0.0000
  band No.  band energies     occupation
    307       5.9953      1.00000
    308       6.0918      1.00000
    309       6.1258      1.00000
    310       6.1577      1.00000
    311       6.3724      1.00000
    312       6.5327      1.00000
    313       8.8124      0.00000
    314       9.3115      0.00000
    315       9.4486      0.00000
    316       9.5976      0.00000
    317       9.7802      0.00000
    318       9.9567      0.00000
 spin component 1
 k-point     3 :       0.0000    0.0000    0.0000
  band No.  band energies     occupation
    307       6.3148      1.00000
    308       6.4393      1.00000
    309       6.5861      1.00000
    310       6.7970      1.00000
    311       6.9259      1.00000
    312       6.9830      1.00000
    313       8.1915      0.00000
    314       9.3306      0.00000
    315       9.6538      0.00000
    316       9.6836      0.00000
    317       9.7354      0.00000
    318       9.8805      0.00000
```
The first 8 valence levels, from the gap outwards: 6.5327 6.3724 6.1577 6.1258 6.0918 5.9953 5.7076 5.6066

Pattern 3, reversed: 62 cycles, energy −1031.5988 eV, root mean square force 0.737 eV/Å.

```
 spin component 2
 k-point     2 :      -0.3333    0.3333    0.0000
  band No.  band energies     occupation
    307       6.2915      1.00000
    308       6.4381      1.00000
    309       6.5187      1.00000
    310       6.5542      1.00000
    311       6.8254      1.00000
    312       7.0523      1.00000
    313       8.6990      0.00000
    314       9.2506      0.00000
    315       9.3714      0.00000
    316       9.5344      0.00000
    317       9.6987      0.00000
    318       9.8732      0.00000
 spin component 1
 k-point     3 :       0.0000    0.0000    0.0000
  band No.  band energies     occupation
    307       5.8566      1.00000
    308       5.9078      1.00000
    309       6.0254      1.00000
    310       6.2048      1.00000
    311       6.4529      1.00000
    312       6.8876      1.00000
    313       8.1060      0.00000
    314       9.0882      0.00000
    315       9.4353      0.00000
    316       9.5431      0.00000
    317       9.7180      0.00000
    318       9.8764      0.00000
```
The first 8 valence levels, from the gap outwards: 7.0523 6.8254 6.5542 6.5187 6.4381 6.2915 6.1617 6.1076

| Pattern | Separation, forward (eV) | Reversed (eV) | Their mean (eV) | Less that at rest (meV) | Valence edge's shift (meV) | Conduction edge's shift (meV) |
| --- | --- | --- | --- | --- | --- | --- |
| 1 | 1.2498 | 1.6407 | 1.4453 | −318.4 | +257.2 | −61.2 |
| 2 | 1.6342 | 1.3601 | 1.4971 | −266.5 | +208.0 | −58.5 |
| 3 | 1.6588 | 1.0537 | 1.3562 | −407.4 | +335.7 | −71.7 |

The mean shift of the gap is −330.8 meV, with a standard error of 41.1 meV over the 3 patterns.

#### Main supercell at 300 K

Pattern 1, forward: 61 cycles, energy −1029.7409 eV, root mean square force 0.920 eV/Å.

```
 spin component 2
 k-point     2 :      -0.3333    0.3333    0.0000
  band No.  band energies     occupation
    307       6.3396      1.00000
    308       6.4967      1.00000
    309       6.6171      1.00000
    310       6.8299      1.00000
    311       7.0266      1.00000
    312       7.0751      1.00000
    313       8.6094      0.00000
    314       9.0221      0.00000
    315       9.2067      0.00000
    316       9.3285      0.00000
    317       9.6567      0.00000
    318       9.7672      0.00000
 spin component 1
 k-point     3 :       0.0000    0.0000    0.0000
  band No.  band energies     occupation
    307       6.0049      1.00000
    308       6.2695      1.00000
    309       6.2964      1.00000
    310       6.4242      1.00000
    311       6.5341      1.00000
    312       6.7222      1.00000
    313       7.9834      0.00000
    314       9.0028      0.00000
    315       9.2477      0.00000
    316       9.4011      0.00000
    317       9.6297      0.00000
    318       9.7307      0.00000
```
The first 8 valence levels, from the gap outwards: 7.0751 7.0266 6.8299 6.6171 6.4967 6.3396 5.9724 5.8564

Pattern 1, reversed: 84 cycles, energy −1030.0551 eV, root mean square force 0.890 eV/Å.

```
 spin component 2
 k-point     2 :      -0.3333    0.3333    0.0000
  band No.  band energies     occupation
    307       5.7068      1.00000
    308       5.8759      1.00000
    309       6.0494      1.00000
    310       6.0590      1.00000
    311       6.5640      1.00000
    312       6.8174      1.00000
    313       8.8195      0.00000
    314       9.3976      0.00000
    315       9.5104      0.00000
    316       9.6670      0.00000
    317       9.8290      0.00000
    318      10.0329      0.00000
 spin component 1
 k-point     3 :       0.0000    0.0000    0.0000
  band No.  band energies     occupation
    307       6.0123      1.00000
    308       6.2751      1.00000
    309       6.4827      1.00000
    310       6.6149      1.00000
    311       6.7133      1.00000
    312       7.0253      1.00000
    313       8.2281      0.00000
    314       9.3600      0.00000
    315       9.5102      0.00000
    316       9.7919      0.00000
    317       9.8714      0.00000
    318      10.0315      0.00000
```
The first 8 valence levels, from the gap outwards: 6.8174 6.5640 6.0590 6.0494 5.8759 5.7068 5.6165 5.3936

Pattern 2, forward: 62 cycles, energy −1027.8711 eV, root mean square force 1.460 eV/Å.

```
 spin component 2
 k-point     2 :      -0.3333    0.3333    0.0000
  band No.  band energies     occupation
    307       6.1427      1.00000
    308       6.3635      1.00000
    309       6.3773      1.00000
    310       6.5057      1.00000
    311       6.6327      1.00000
    312       6.7210      1.00000
    313       8.6824      0.00000
    314       9.2711      0.00000
    315       9.3761      0.00000
    316       9.5805      0.00000
    317       9.6635      0.00000
    318       9.9304      0.00000
 spin component 1
 k-point     3 :       0.0000    0.0000    0.0000
  band No.  band energies     occupation
    307       5.9536      1.00000
    308       6.4256      1.00000
    309       6.6294      1.00000
    310       6.7088      1.00000
    311       6.7518      1.00000
    312       7.8314      1.00000
    313       8.2286      0.00000
    314       9.2985      0.00000
    315       9.4905      0.00000
    316       9.6243      0.00000
    317       9.7928      0.00000
    318       9.9802      0.00000
```
The first 8 valence levels, from the gap outwards: 6.7210 6.6327 6.5057 6.3773 6.3635 6.1427 5.8318 5.7378

Pattern 2, reversed: 62 cycles, energy −1028.8830 eV, root mean square force 1.094 eV/Å.

```
 spin component 2
 k-point     2 :      -0.3333    0.3333    0.0000
  band No.  band energies     occupation
    307       6.2053      1.00000
    308       6.3206      1.00000
    309       6.4310      1.00000
    310       6.4871      1.00000
    311       6.6586      1.00000
    312       6.8795      1.00000
    313       8.6171      0.00000
    314       9.1647      0.00000
    315       9.2220      0.00000
    316       9.4632      0.00000
    317       9.5825      0.00000
    318       9.6803      0.00000
 spin component 1
 k-point     3 :       0.0000    0.0000    0.0000
  band No.  band energies     occupation
    307       6.0899      1.00000
    308       6.1569      1.00000
    309       6.2329      1.00000
    310       6.4040      1.00000
    311       6.7529      1.00000
    312       7.0084      1.00000
    313       8.0252      0.00000
    314       9.2163      0.00000
    315       9.3333      0.00000
    316       9.4589      0.00000
    317       9.6781      0.00000
    318       9.7673      0.00000
```
The first 8 valence levels, from the gap outwards: 6.8795 6.6586 6.4871 6.4310 6.3206 6.2053 6.1192 5.9077

Pattern 3, forward: 61 cycles, energy −1029.1725 eV, root mean square force 0.966 eV/Å.

```
 spin component 2
 k-point     2 :      -0.3333    0.3333    0.0000
  band No.  band energies     occupation
    307       5.9364      1.00000
    308       6.0932      1.00000
    309       6.1705      1.00000
    310       6.2235      1.00000
    311       6.3504      1.00000
    312       6.6514      1.00000
    313       8.7381      0.00000
    314       9.2207      0.00000
    315       9.3679      0.00000
    316       9.5529      0.00000
    317       9.7055      0.00000
    318       9.8415      0.00000
 spin component 1
 k-point     3 :       0.0000    0.0000    0.0000
  band No.  band energies     occupation
    307       6.3092      1.00000
    308       6.6420      1.00000
    309       6.7226      1.00000
    310       6.8863      1.00000
    311       7.0075      1.00000
    312       7.4350      1.00000
    313       8.1509      0.00000
    314       9.2426      0.00000
    315       9.5433      0.00000
    316       9.6245      0.00000
    317       9.7054      0.00000
    318       9.8487      0.00000
```
The first 8 valence levels, from the gap outwards: 6.6514 6.3504 6.2235 6.1705 6.0932 5.9364 5.5686 5.4044

Pattern 3, reversed: 63 cycles, energy −1029.0451 eV, root mean square force 0.990 eV/Å.

```
 spin component 2
 k-point     2 :      -0.3333    0.3333    0.0000
  band No.  band energies     occupation
    307       6.3972      1.00000
    308       6.4962      1.00000
    309       6.6018      1.00000
    310       6.6214      1.00000
    311       6.9959      1.00000
    312       7.3249      1.00000
    313       8.6128      0.00000
    314       9.1033      0.00000
    315       9.3040      0.00000
    316       9.4242      0.00000
    317       9.6337      0.00000
    318       9.7630      0.00000
 spin component 1
 k-point     3 :       0.0000    0.0000    0.0000
  band No.  band energies     occupation
    307       5.7849      1.00000
    308       5.8521      1.00000
    309       5.9375      1.00000
    310       6.1984      1.00000
    311       6.5448      1.00000
    312       7.1461      1.00000
    313       8.0221      0.00000
    314       8.9491      0.00000
    315       9.3723      0.00000
    316       9.4511      0.00000
    317       9.5900      0.00000
    318       9.8318      0.00000
```
The first 8 valence levels, from the gap outwards: 7.3249 6.9959 6.6214 6.6018 6.4962 6.3972 6.1860 6.0179

| Pattern | Separation, forward (eV) | Reversed (eV) | Their mean (eV) | Less that at rest (meV) | Valence edge's shift (meV) | Conduction edge's shift (meV) |
| --- | --- | --- | --- | --- | --- | --- |
| 1 | 0.9083 | 1.4107 | 1.1595 | −604.2 | +489.4 | −114.7 |
| 2 | 1.5076 | 1.1457 | 1.3266 | −437.0 | +343.4 | −93.6 |
| 3 | 1.4995 | 0.6972 | 1.0983 | −665.3 | +531.3 | −134.0 |

The mean shift of the gap is −568.9 meV, with a standard error of 68.2 meV over the 3 patterns.

#### Main supercell at 600 K

Pattern 1, forward: 60 cycles, energy −1025.9938 eV, root mean square force 1.284 eV/Å.

```
 spin component 2
 k-point     2 :      -0.3333    0.3333    0.0000
  band No.  band energies     occupation
    307       6.3881      1.00000
    308       6.5744      1.00000
    309       6.6959      1.00000
    310       6.9635      1.00000
    311       7.2324      1.00000
    312       7.4098      1.00000
    313       8.4581      0.00000
    314       8.7732      0.00000
    315       9.0856      0.00000
    316       9.2249      0.00000
    317       9.5552      0.00000
    318       9.6322      0.00000
 spin component 1
 k-point     3 :       0.0000    0.0000    0.0000
  band No.  band energies     occupation
    307       5.8646      1.00000
    308       6.2748      1.00000
    309       6.3507      1.00000
    310       6.4416      1.00000
    311       6.5768      1.00000
    312       6.9767      1.00000
    313       7.8595      0.00000
    314       8.7802      0.00000
    315       9.0810      0.00000
    316       9.2516      0.00000
    317       9.5573      0.00000
    318       9.6553      0.00000
```
The first 8 valence levels, from the gap outwards: 7.4098 7.2324 6.9635 6.6959 6.5744 6.3881 5.8774 5.7809

Pattern 1, reversed: 62 cycles, energy −1026.7553 eV, root mean square force 1.214 eV/Å.

```
 spin component 2
 k-point     2 :      -0.3333    0.3333    0.0000
  band No.  band energies     occupation
    307       5.5069      1.00000
    308       5.7833      1.00000
    309       5.9383      1.00000
    310       6.0009      1.00000
    311       6.6751      1.00000
    312       6.9951      1.00000
    313       8.7342      0.00000
    314       9.3215      0.00000
    315       9.4159      0.00000
    316       9.6283      0.00000
    317       9.7869      0.00000
    318       9.9412      0.00000
 spin component 1
 k-point     3 :       0.0000    0.0000    0.0000
  band No.  band energies     occupation
    307       5.9792      1.00000
    308       6.3040      1.00000
    309       6.5520      1.00000
    310       6.7230      1.00000
    311       6.9064      1.00000
    312       7.2362      1.00000
    313       8.1696      0.00000
    314       9.2889      0.00000
    315       9.4138      0.00000
    316       9.7243      0.00000
    317       9.7873      0.00000
    318       9.9814      0.00000
```
The first 8 valence levels, from the gap outwards: 6.9951 6.6751 6.0009 5.9383 5.7833 5.5069 5.4498 5.3000

Pattern 3, forward: 63 cycles, energy −1024.6505 eV, root mean square force 1.445 eV/Å.

```
 spin component 2
 k-point     2 :      -0.3333    0.3333    0.0000
  band No.  band energies     occupation
    307       5.8575      1.00000
    308       6.0896      1.00000
    309       6.1729      1.00000
    310       6.2476      1.00000
    311       6.4053      1.00000
    312       6.7588      1.00000
    313       8.6234      0.00000
    314       9.0866      0.00000
    315       9.2353      0.00000
    316       9.4494      0.00000
    317       9.5800      0.00000
    318       9.6987      0.00000
 spin component 1
 k-point     3 :       0.0000    0.0000    0.0000
  band No.  band energies     occupation
    307       6.2597      1.00000
    308       6.7152      1.00000
    309       6.8236      1.00000
    310       7.0385      1.00000
    311       7.1551      1.00000
    312       7.8787      1.00000
    313       8.1885      0.05465
    314       9.1138      0.00000
    315       9.3626      0.00000
    316       9.5138      0.00000
    317       9.6105      0.00000
    318       9.7305      0.00000
```
The first 8 valence levels, from the gap outwards: 6.7588 6.4053 6.2476 6.1729 6.0896 5.8575 5.4095 5.2220

Pattern 3, reversed: 61 cycles, energy −1024.5134 eV, root mean square force 1.446 eV/Å.

```
 spin component 2
 k-point     2 :      -0.3333    0.3333    0.0000
  band No.  band energies     occupation
    307       6.5115      1.00000
    308       6.6111      1.00000
    309       6.6847      1.00000
    310       6.7185      1.00000
    311       7.1846      1.00000
    312       7.6108      1.00000
    313       8.4912      0.00000
    314       8.9151      0.00000
    315       9.1819      0.00000
    316       9.2893      0.00000
    317       9.5104      0.00000
    318       9.5883      0.00000
 spin component 1
 k-point     3 :       0.0000    0.0000    0.0000
  band No.  band energies     occupation
    307       5.7676      1.00000
    308       5.8273      1.00000
    309       5.8744      1.00000
    310       6.3656      1.00000
    311       6.6535      1.00000
    312       7.4867      1.00000
    313       7.9022      0.00000
    314       8.7459      0.00000
    315       9.2177      0.00000
    316       9.3156      0.00000
    317       9.4623      0.00000
    318       9.7459      0.00000
```
The first 8 valence levels, from the gap outwards: 7.6108 7.1846 6.7185 6.6847 6.6111 6.5115 6.1999 5.9452

| Pattern | Separation, forward (eV) | Reversed (eV) | Their mean (eV) | Less that at rest (meV) | Valence edge's shift (meV) | Conduction edge's shift (meV) |
| --- | --- | --- | --- | --- | --- | --- |
| 1 | 0.4497 | 1.1745 | 0.8121 | −951.6 | +745.6 | −205.9 |
| 3 | 1.4297 | 0.2914 | 0.8605 | −903.1 | +728.0 | −175.2 |

The mean shift of the gap is −927.4 meV, with a standard error of 24.2 meV over the 2 patterns.

Pattern 2 at 600 K isn't used, since a moment turned over or changed by more than 1 μB.

### The small supercell, of 32 atoms

At rest its 312 electrons fill 156 and 156 bands in the two spins. VASP's settings, its cycles and its levels round the gap were:

```
ENCUT = 500
EDIFF = 9.6e-06
NBANDS = 197
ISMEAR = 0
SIGMA = 0.02
ISPIN = 2
NUPDOWN = 0
LDAU = True
LDAUL = -1 2 -1 3
LDAUU = 0.0 1.8 0.0 4.7
METAGGA = R2SCAN
LUSE_VDW = True
BPARAM = 11.95
CPARAM = 0.0093
ISYM = -1
```

```
       N       E                     dE             d eps       ncg     rms          rms(c)
DAV:   1     0.832073167474E+04    0.83207E+04   -0.87396E+04  4472   0.113E+04
DAV:   2     0.302634844627E+04   -0.52944E+04   -0.46245E+04  3960   0.243E+03
DAV:   3     0.527306210043E+03   -0.24990E+04   -0.23299E+04  4112   0.858E+02
DAV:   4    -0.280773828091E+03   -0.80808E+03   -0.73781E+03  4728   0.558E+02
DAV:   5    -0.510409660035E+03   -0.22964E+03   -0.21470E+03  4744   0.453E+02
DAV:   6    -0.582668420843E+03   -0.72259E+02   -0.69512E+02  4800   0.256E+02    0.707E+02
DAV:   7    -0.500026382501E+03    0.82642E+02   -0.39183E+02  4512   0.212E+02    0.161E+02
DAV:   8    -0.509315821274E+03   -0.92894E+01   -0.10134E+02  4800   0.127E+02    0.137E+02
DAV:   9    -0.511141791133E+03   -0.18260E+01   -0.69068E+01  4800   0.937E+01    0.396E+01
DAV:  10    -0.514876295233E+03   -0.37345E+01   -0.43626E+01  4776   0.604E+01    0.376E+01
DAV:  11    -0.516145975367E+03   -0.12697E+01   -0.12072E+01  4800   0.390E+01    0.580E+01
DAV:  12    -0.516474219409E+03   -0.32824E+00   -0.41195E+00  4800   0.218E+01    0.102E+02
DAV:  13    -0.516600447439E+03   -0.12623E+00   -0.18752E+00  4744   0.139E+01    0.842E+01
DAV:  14    -0.516838959785E+03   -0.23851E+00   -0.21034E+00  4664   0.197E+01    0.241E+01
DAV:  15    -0.517881657640E+03   -0.10427E+01   -0.37862E+00  4704   0.189E+01    0.108E+02
DAV:  16    -0.517520400321E+03    0.36126E+00   -0.17953E+00  4328   0.198E+01    0.112E+02
DAV:  17    -0.516914957352E+03    0.60544E+00   -0.13879E+00  4656   0.160E+01    0.536E+01
DAV:  18    -0.517044731978E+03   -0.12977E+00   -0.26451E+00  4680   0.152E+01    0.282E+01
DAV:  19    -0.517104961709E+03   -0.60230E-01   -0.11294E+00  4704   0.121E+01    0.312E+01
DAV:  20    -0.517083847063E+03    0.21115E-01   -0.21349E-01  4624   0.416E+00    0.263E+01
DAV:  21    -0.517090612909E+03   -0.67658E-02   -0.12606E-01  4800   0.329E+00    0.242E+01
DAV:  22    -0.517073943517E+03    0.16669E-01   -0.80782E-02  4720   0.303E+00    0.156E+01
DAV:  23    -0.517069278696E+03    0.46648E-02   -0.10605E-01  4752   0.323E+00    0.311E+00
DAV:  24    -0.517076484917E+03   -0.72062E-02   -0.76249E-02  4800   0.265E+00    0.219E+00
DAV:  25    -0.517080278714E+03   -0.37938E-02   -0.39719E-02  4800   0.193E+00    0.230E+00
DAV:  26    -0.517083089961E+03   -0.28112E-02   -0.29195E-02  4800   0.153E+00    0.257E+00
DAV:  27    -0.517085204807E+03   -0.21148E-02   -0.23178E-02  4800   0.136E+00    0.156E+00
DAV:  28    -0.517086972374E+03   -0.17676E-02   -0.18302E-02  4800   0.116E+00    0.821E-01
DAV:  29    -0.517088337403E+03   -0.13650E-02   -0.13826E-02  4800   0.101E+00    0.608E-01
DAV:  30    -0.517089389559E+03   -0.10522E-02   -0.10642E-02  4800   0.858E-01    0.514E-01
DAV:  31    -0.517090200934E+03   -0.81137E-03   -0.84918E-03  4800   0.779E-01    0.320E-01
DAV:  32    -0.517090836725E+03   -0.63579E-03   -0.67273E-03  4800   0.691E-01    0.163E-01
DAV:  33    -0.517091378293E+03   -0.54157E-03   -0.53895E-03  4792   0.601E-01    0.875E-02
DAV:  34    -0.517091798202E+03   -0.41991E-03   -0.42641E-03  4800   0.528E-01    0.646E-02
DAV:  35    -0.517092121079E+03   -0.32288E-03   -0.33662E-03  4800   0.463E-01    0.845E-02
DAV:  36    -0.517092394464E+03   -0.27339E-03   -0.27076E-03  4800   0.412E-01    0.840E-02
DAV:  37    -0.517092607131E+03   -0.21267E-03   -0.21653E-03  4800   0.364E-01    0.947E-02
DAV:  38    -0.517092784075E+03   -0.17694E-03   -0.17417E-03  4768   0.320E-01    0.118E-01
DAV:  39    -0.517092920536E+03   -0.13646E-03   -0.13996E-03  4752   0.288E-01    0.117E-01
DAV:  40    -0.517093035950E+03   -0.11541E-03   -0.11108E-03  4624   0.254E-01    0.128E-01
DAV:  41    -0.517093121471E+03   -0.85521E-04   -0.88241E-04  4520   0.224E-01    0.130E-01
DAV:  42    -0.517093191471E+03   -0.70000E-04   -0.69585E-04  4368   0.197E-01    0.131E-01
DAV:  43    -0.517093245497E+03   -0.54026E-04   -0.54592E-04  4256   0.173E-01    0.133E-01
DAV:  44    -0.517093289026E+03   -0.43529E-04   -0.43835E-04  4200   0.156E-01    0.143E-01
DAV:  45    -0.517093321765E+03   -0.32740E-04   -0.34203E-04  3792   0.133E-01    0.153E-01
DAV:  46    -0.517093348203E+03   -0.26438E-04   -0.27026E-04  3544   0.120E-01    0.154E-01
DAV:  47    -0.517093368182E+03   -0.19979E-04   -0.21025E-04  3272   0.989E-02    0.155E-01
DAV:  48    -0.517093383970E+03   -0.15788E-04   -0.16291E-04  3160   0.890E-02    0.154E-01
DAV:  49    -0.517093395889E+03   -0.11919E-04   -0.12360E-04  2864   0.761E-02    0.155E-01
DAV:  50    -0.517093404992E+03   -0.91030E-05   -0.96747E-05  2744   0.655E-02    0.161E-01
DAV:  51    -0.517093411590E+03   -0.65979E-05   -0.72823E-05  2520   0.596E-02
   1 F= -.51709341E+03 E0= -.51709341E+03  d E =-.100347E-20  mag=    -0.0000
```

```
 spin component 1
 k-point     2 :       0.0000    0.3333    0.0000
  band No.  band energies     occupation
    151       4.9379      1.00000
    152       5.0711      1.00000
    153       6.1485      1.00000
    154       6.1880      1.00000
    155       6.3422      1.00000
    156       6.4575      0.99999
    157       8.8605      0.00000
    158       9.4233      0.00000
    159       9.8044      0.00000
    160      10.0594      0.00000
    161      10.6667      0.00000
    162      10.7095      0.00000
 spin component 1
 k-point     3 :       0.0000    0.0000    0.0000
  band No.  band energies     occupation
    151       4.9828      1.00000
    152       5.0996      1.00000
    153       6.1296      1.00000
    154       6.2045      1.00000
    155       6.3403      1.00000
    156       6.4154      1.00000
    157       8.2204      0.00000
    158       9.3746      0.00000
    159      10.2444      0.00000
    160      10.5639      0.00000
    161      10.6333      0.00000
    162      10.7259      0.00000
```

In the supercell's zone the valence edge lies at (0, 0.333, 0) in spin 1 (the other spin's is within 10 meV), and the conduction edge at Γ in spin 1 (the other spin's is within 10 meV). The gap at rest is 8.2204 − 6.4575 = 1.7629 eV, the energy is −517.0934 eV, and the root mean square force 0.036 eV/Å.

Vibrations mix levels that are closer than a phonon's energy, which here reaches 82 meV. So each edge is followed as the mean of a group of levels, cut off at the widest spacing that starts within 82 meV of the edge and ends beyond 35 meV. That is one level for the valence edge, at 6.4575 eV, and one level for the conduction edge, at 8.2204 eV. Their separation at rest is 1.7629 eV, and its change is taken as the gap's shift.

#### Small supercell at 300 K

Pattern 1, forward: 57 cycles, energy −515.2001 eV, root mean square force 0.825 eV/Å.

```
 spin component 1
 k-point     2 :       0.0000    0.3333    0.0000
  band No.  band energies     occupation
    151       5.0126      1.00000
    152       5.1487      1.00000
    153       6.1258      1.00000
    154       6.1440      1.00000
    155       6.3079      1.00000
    156       6.4064      1.00000
    157       8.7901      0.00000
    158       9.3563      0.00000
    159       9.7866      0.00000
    160      10.0153      0.00000
    161      10.4102      0.00000
    162      10.6153      0.00000
 spin component 1
 k-point     3 :       0.0000    0.0000    0.0000
  band No.  band energies     occupation
    151       5.0197      1.00000
    152       5.1843      1.00000
    153       6.1121      1.00000
    154       6.1392      1.00000
    155       6.2778      1.00000
    156       6.4051      1.00000
    157       8.1871      0.00000
    158       9.3589      0.00000
    159      10.0515      0.00000
    160      10.3994      0.00000
    161      10.4917      0.00000
    162      10.6924      0.00000
```

Pattern 1, reversed: 57 cycles, energy −515.1951 eV, root mean square force 0.813 eV/Å.

```
 spin component 1
 k-point     2 :       0.0000    0.3333    0.0000
  band No.  band energies     occupation
    151       5.0539      1.00000
    152       5.2300      1.00000
    153       6.0541      1.00000
    154       6.2770      1.00000
    155       6.3874      1.00000
    156       6.6006      1.00000
    157       8.6652      0.00000
    158       9.2518      0.00000
    159       9.7374      0.00000
    160      10.0106      0.00000
    161      10.5630      0.00000
    162      10.6977      0.00000
 spin component 1
 k-point     3 :       0.0000    0.0000    0.0000
  band No.  band energies     occupation
    151       5.0496      1.00000
    152       5.2527      1.00000
    153       6.0488      1.00000
    154       6.2746      1.00000
    155       6.3702      1.00000
    156       6.5714      1.00000
    157       8.0537      0.00000
    158       9.2288      0.00000
    159      10.1617      0.00000
    160      10.3643      0.00000
    161      10.5459      0.00000
    162      10.7054      0.00000
```

Pattern 2, forward: 54 cycles, energy −514.8552 eV, root mean square force 0.971 eV/Å.

```
 spin component 1
 k-point     2 :       0.0000    0.3333    0.0000
  band No.  band energies     occupation
    151       5.2947      1.00000
    152       5.3144      1.00000
    153       5.9036      1.00000
    154       6.4367      1.00000
    155       6.7128      1.00000
    156       7.0029      1.00000
    157       8.7594      0.00000
    158       9.3263      0.00000
    159       9.7725      0.00000
    160      10.0122      0.00000
    161      10.4002      0.00000
    162      10.5884      0.00000
 spin component 1
 k-point     3 :       0.0000    0.0000    0.0000
  band No.  band energies     occupation
    151       5.3233      1.00000
    152       5.3490      1.00000
    153       5.9017      1.00000
    154       6.3996      1.00000
    155       6.7135      1.00000
    156       6.9958      1.00000
    157       8.1482      0.00000
    158       9.3004      0.00000
    159      10.1640      0.00000
    160      10.3730      0.00000
    161      10.4905      0.00000
    162      10.6338      0.00000
```

Pattern 2, reversed: 51 cycles, energy −514.6149 eV, root mean square force 1.078 eV/Å.

```
 spin component 1
 k-point     2 :       0.0000    0.3333    0.0000
  band No.  band energies     occupation
    151       5.0289      1.00000
    152       5.1835      1.00000
    153       5.6748      1.00000
    154       5.8890      1.00000
    155       6.1724      1.00000
    156       6.7170      1.00000
    157       8.7295      0.00000
    158       9.2647      0.00000
    159       9.7837      0.00000
    160      10.0041      0.00000
    161      10.6386      0.00000
    162      10.7627      0.00000
 spin component 1
 k-point     3 :       0.0000    0.0000    0.0000
  band No.  band energies     occupation
    151       5.0343      1.00000
    152       5.2013      1.00000
    153       5.6732      1.00000
    154       5.8432      1.00000
    155       6.1672      1.00000
    156       6.7114      1.00000
    157       8.1439      0.00000
    158       9.2438      0.00000
    159      10.1523      0.00000
    160      10.4762      0.00000
    161      10.6091      0.00000
    162      10.7153      0.00000
```

| Pattern | Separation, forward (eV) | Reversed (eV) | Their mean (eV) | Less that at rest (meV) | Valence edge's shift (meV) | Conduction edge's shift (meV) |
| --- | --- | --- | --- | --- | --- | --- |
| 1 | 1.7807 | 1.4531 | 1.6169 | −146.0 | +46.0 | −100.0 |
| 2 | 1.1453 | 1.4269 | 1.2861 | −476.8 | +402.4 | −74.4 |

The mean shift of the gap is −311.4 meV, with a standard error of 165.4 meV over the 2 patterns.

### Wider groups of levels

Displacements also make the edge's levels repel those a little further out. That narrows the gap in the real crystal too, but a supercell holds only a few of those levels, and one that happens to lie close can push far too hard. In a flat band the outermost level is also just that of the site which the displacements favour most. The mean of a wider group, cut off at the widest spacing between 0.15 and 0.35 eV from the edge, has none of these effects among its own levels, real or not, though it keeps those with deeper ones, and may take in other bands that move differently. Its difference from the edge's own shift is counted as an error. In the main supercell the wide groups have 8 and 1 of the valence and conduction levels, whose means lie 1.9466 eV apart at rest. In the small supercell the wide groups have 4 and 1 of the valence and conduction levels, whose means lie 1.9363 eV apart at rest.

| Supercell | T (K) | Pattern | Separation, forward (eV) | Reversed (eV) | Their mean less that at rest (meV) |
| --- | --- | --- | --- | --- | --- |
| Main | 0 | 1 | 1.6151 | 2.1794 | −49.3 |
| Main | 0 | 2 | 1.9928 | 1.7502 | −75.1 |
| Main | 0 | 3 | 2.1178 | 1.6123 | −81.5 |
| Main | 300 | 1 | 1.4567 | 2.2178 | −109.4 |
| Main | 300 | 2 | 1.9395 | 1.6491 | −152.3 |
| Main | 300 | 3 | 2.1011 | 1.4419 | −175.1 |
| Main | 600 | 1 | 1.2442 | 2.2134 | −217.8 |
| Main | 600 | 3 | 2.1681 | 1.2189 | −253.1 |
| Small | 300 | 1 | 1.9411 | 1.7239 | −103.8 |
| Small | 300 | 2 | 1.6342 | 2.0306 | −103.9 |

### The amplitudes against DFT's forces

The displaced supercells also test the amplitudes. DFT's forces F do the work W = −F·u against the displacements u, which for harmonic motion is twice the energy E above rest. So 2E − W/2 is the quadratic part of DFT's energy, which should equal the potential's harmonic energy, and W/2 − E is the quartic part.

| T (K) | Pattern | Potential's harmonic energy (eV) | E, mean of the pair (eV) | W, mean of the pair (eV) | Quadratic part (eV) | Quartic part (eV) |
| --- | --- | --- | --- | --- | --- | --- |
| 0 | 1 | 1.807 | 2.321 | 4.703 | 2.290 | 0.030 |
| 0 | 2 | 1.807 | 2.551 | 5.230 | 2.487 | 0.064 |
| 0 | 3 | 1.807 | 2.581 | 5.207 | 2.558 | 0.023 |
| 300 | 1 | 2.984 | 4.287 | 8.806 | 4.172 | 0.116 |
| 300 | 2 | 2.984 | 5.808 | 13.547 | 4.843 | 0.965 |
| 300 | 3 | 2.984 | 5.076 | 10.659 | 4.824 | 0.253 |
| 600 | 1 | 5.174 | 7.811 | 16.444 | 7.399 | 0.411 |
| 600 | 3 | 5.174 | 9.603 | 21.183 | 8.615 | 0.988 |

The mean work over twice the potential's mean harmonic energy is r = 1.397 at 0 K, r = 1.844 at 300 K and r = 1.818 at 600 K. A ratio above 1, from either part, means that DFT's own amplitudes would be smaller. Their squares, and with them the shift, go as 1/√r at 0 K and nearer to 1/r when warm.

### Polar waves longer than the supercell

A periodic supercell holds no wave longer than itself, and so misses the long-range field of those longitudinal optical phonons, which binds a free electron and a free hole. That part is added by Fröhlich's model, to lowest order, over a sphere of wave vectors with the volume of the supercell's zone. Its radius is q = (6π²/776)^(1/3) = 0.4241 Å⁻¹. A phonon of energy ħω and strength s moves an edge of mass m into the gap by s (e²k/π) [(n + 1) arctan(q/k) + (n/2) ln|(q − k)/(q + k)|], where k = √(2mω/ħ), n is its Bose occupation and e² = 14.400 eV Å. The second term, for absorption, works against the first, so this part need not grow on warming. Its singularity at q = k is rounded off over a tenth of k.

The phonons and strengths are the poles of the inverse of the direction-averaged permittivity, from this structure's Born charges, modes at Γ and electronic permittivity, ε∞ = 4.084. Those three are taken from the calculation of the permittivity and Born charges, by perturbation theory and finite displacements. The strengths add up to 0.1828, which is 1/ε∞ less the inverse of the static permittivity. The bands' curvatures are second differences of VASP's r²SCAN levels in the relaxed structure, at each edge and 0.05 Å⁻¹ to either side of it:

| Inverse mass (1/mₑ) | Along x | Along y | Along z |
| --- | --- | --- | --- |
| Holes | 0.766 | 0.325 | 0.010 |
| Electrons | 2.677 | 2.751 | 2.887 |

The masses are the inverses of these, and are capped at 50 electron masses. An inverse mass under 0.1 means that the level moves by under 1 meV over that step, or the wrong way, so it shows little more than that the band is flat there. The formula is averaged over 400 directions d, along each of which the inverse mass is the sum of d²/m over x, y and z. Those masses are from a run without a U that started from parallel spins, and the permittivity has its own calculation's spin order and U, so they need not be of the supercell's electronic state.

| Phonon (meV) | Strength s | Hole at 0 K (meV) | Electron at 0 K (meV) | Hole at 300 K (meV) | Electron at 300 K (meV) | Hole at 600 K (meV) | Electron at 600 K (meV) |
| --- | --- | --- | --- | --- | --- | --- | --- |
| 11.50 | 0.0003 | 0.2 | 0.1 | 0.4 | 0.2 | 0.7 | 0.3 |
| 11.82 | 0.0031 | 2.0 | 0.7 | 4.5 | 1.9 | 7.6 | 3.3 |
| 13.01 | 0.0008 | 0.5 | 0.2 | 1.1 | 0.5 | 1.8 | 0.8 |
| 13.97 | 0.0008 | 0.5 | 0.2 | 1.1 | 0.5 | 1.8 | 0.8 |
| 14.31 | 0.0006 | 0.4 | 0.1 | 0.8 | 0.3 | 1.3 | 0.6 |
| 14.93 | 0.0012 | 0.8 | 0.3 | 1.6 | 0.7 | 2.6 | 1.2 |
| 15.85 | 0.0020 | 1.4 | 0.5 | 2.6 | 1.1 | 4.1 | 1.9 |
| 18.20 | 0.0005 | 0.4 | 0.1 | 0.6 | 0.3 | 1.0 | 0.5 |
| 19.15 | 0.0001 | 0.1 | 0.0 | 0.1 | 0.1 | 0.2 | 0.1 |
| 20.48 | 0.0023 | 1.8 | 0.7 | 2.7 | 1.2 | 4.0 | 1.9 |
| 20.71 | 0.0001 | 0.1 | 0.0 | 0.1 | 0.1 | 0.2 | 0.1 |
| 23.80 | 0.0012 | 1.0 | 0.4 | 1.4 | 0.6 | 2.0 | 1.0 |
| 25.24 | 0.0006 | 0.5 | 0.2 | 0.6 | 0.3 | 0.9 | 0.5 |
| 25.80 | 0.0053 | 4.5 | 1.8 | 6.0 | 2.7 | 8.4 | 4.2 |
| 26.87 | 0.0001 | 0.1 | 0.0 | 0.1 | 0.1 | 0.2 | 0.1 |
| 29.61 | 0.0002 | 0.2 | 0.1 | 0.2 | 0.1 | 0.3 | 0.2 |
| 31.64 | 0.0002 | 0.1 | 0.1 | 0.2 | 0.1 | 0.2 | 0.1 |
| 32.18 | 0.0052 | 4.8 | 1.9 | 5.8 | 2.6 | 7.6 | 3.9 |
| 32.60 | 0.0003 | 0.3 | 0.1 | 0.4 | 0.2 | 0.5 | 0.3 |
| 35.42 | 0.0014 | 1.3 | 0.5 | 1.6 | 0.7 | 2.0 | 1.0 |
| 36.42 | 0.0020 | 1.9 | 0.8 | 2.2 | 1.0 | 2.8 | 1.5 |
| 37.84 | 0.0009 | 0.8 | 0.3 | 1.0 | 0.4 | 1.2 | 0.6 |
| 38.76 | 0.0001 | 0.1 | 0.1 | 0.2 | 0.1 | 0.2 | 0.1 |
| 41.07 | 0.0007 | 0.7 | 0.3 | 0.8 | 0.4 | 1.0 | 0.5 |
| 41.29 | 0.0006 | 0.6 | 0.3 | 0.7 | 0.3 | 0.8 | 0.4 |
| 42.67 | 0.0004 | 0.4 | 0.1 | 0.4 | 0.2 | 0.5 | 0.2 |
| 43.18 | 0.0007 | 0.8 | 0.3 | 0.8 | 0.4 | 1.0 | 0.5 |
| 43.88 | 0.0014 | 1.5 | 0.6 | 1.6 | 0.7 | 1.9 | 1.0 |
| 46.52 | 0.0058 | 6.0 | 2.5 | 6.5 | 2.9 | 7.6 | 4.0 |
| 47.77 | 0.0001 | 0.2 | 0.1 | 0.2 | 0.1 | 0.2 | 0.1 |
| 51.29 | 0.0022 | 2.3 | 1.0 | 2.4 | 1.1 | 2.8 | 1.5 |
| 52.26 | 0.0040 | 4.3 | 1.8 | 4.5 | 2.1 | 5.1 | 2.7 |
| 54.94 | 0.0014 | 1.6 | 0.7 | 1.6 | 0.7 | 1.8 | 1.0 |
| 57.76 | 0.0003 | 0.3 | 0.1 | 0.3 | 0.2 | 0.4 | 0.2 |
| 58.41 | 0.0017 | 1.9 | 0.8 | 1.9 | 0.9 | 2.1 | 1.1 |
| 61.16 | 0.0051 | 5.8 | 2.5 | 5.9 | 2.7 | 6.5 | 3.5 |
| 61.64 | 0.0045 | 5.1 | 2.2 | 5.2 | 2.4 | 5.7 | 3.0 |
| 64.79 | 0.0152 | 17.4 | 7.6 | 17.8 | 8.2 | 19.2 | 10.2 |
| 67.78 | 0.0041 | 4.8 | 2.1 | 4.9 | 2.3 | 5.2 | 2.8 |
| 68.20 | 0.0064 | 7.4 | 3.3 | 7.5 | 3.5 | 8.0 | 4.3 |
| 69.91 | 0.0008 | 0.9 | 0.4 | 1.0 | 0.4 | 1.0 | 0.5 |
| 73.50 | 0.0040 | 4.7 | 2.1 | 4.7 | 2.2 | 5.0 | 2.6 |
| 76.09 | 0.0027 | 3.2 | 1.4 | 3.2 | 1.5 | 3.4 | 1.8 |
| 77.42 | 0.0004 | 0.5 | 0.2 | 0.5 | 0.2 | 0.5 | 0.3 |
| 78.41 | 0.0058 | 6.9 | 3.1 | 7.0 | 3.3 | 7.3 | 3.9 |
| 80.63 | 0.0003 | 0.3 | 0.1 | 0.3 | 0.2 | 0.3 | 0.2 |
| 86.34 | 0.0143 | 17.7 | 8.1 | 17.8 | 8.3 | 18.2 | 9.7 |
| 86.96 | 0.0286 | 35.4 | 16.2 | 35.5 | 16.6 | 36.3 | 19.3 |
| 87.55 | 0.0034 | 4.3 | 2.0 | 4.3 | 2.0 | 4.4 | 2.3 |
| 89.22 | 0.0384 | 47.9 | 22.0 | 48.1 | 22.6 | 49.0 | 26.0 |
| Sum | 0.1828 | 206.8 | 91.1 | 220.7 | 101.8 | 246.7 | 128.6 |

Both edges move into the gap, so its shift is minus their sum. A band isn't parabolic over the whole sphere, so the sum is repeated with every mass halved and doubled, and the larger change is its error bar.

| T (K) | Shift of the gap (meV) | With the masses halved | Doubled | Error bar |
| --- | --- | --- | --- | --- |
| 0 | −297.9 | −234.2 | −367.7 | 69.8 |
| 300 | −322.5 | −257.2 | −389.8 | 67.3 |
| 600 | −375.3 | −310.3 | −429.6 | 65.0 |

Fröhlich's coupling constant, the sum of s e²k/2ħω averaged over directions, is 5.49 for holes and 1.69 for electrons with these masses. The carriers' calculation uses its own bands' thermally averaged masses and one effective phonon, so its constants differ.

### Thermal expansion

The supercells keep the static lattice. In the calculation of compression and biaxial strain, VASP's relaxations under pressure changed this polymorph's gap by dE/d ln V = −0.54 eV. The calculation of thermal expansion and heat capacity works to first order in the phonons' Grüneisen tensors, in the structure search's learned potential, which isn't PET-MAD. It gave the volume's expansion coefficient, in 10⁻⁶/K, as 8.9 at 100 K, 16.8 at 200 K, 20.9 at 300 K, 23.0 at 400 K and 24.9 at 600 K. That is joined by straight lines from zero at 0 K and integrated. This leaves out the expansion by zero-point motion, and takes the cell to swell in the shape in which it shrinks under pressure.

| T (K) | ΔV/V | Shift of the gap (meV) |
| --- | --- | --- |
| 300 | 0.00361 | −0.54 eV × 0.00361 = −2.0 |
| 600 | 0.01060 | −0.54 eV × 0.01060 = −5.7 |

### Error bars and the sum

The sampling error is the standard error over the patterns. The error from the choice of levels is the difference from the wide groups' mean shifts, of −68.6 meV at 0 K, −145.6 meV at 300 K and −235.4 meV at 600 K. The error from the size is the difference between the two supercells' wide groups at 300 K, |−145.6 − (−103.9)| = 41.7 meV, or that difference's standard error of 19.3 meV if it is more. It includes the smaller supercell's sampling noise and its coarser sum over the electrons' wave vectors, and tests no direction in which the two are equally long. At another temperature it is multiplied by the ratio of the wide groups' shifts, capped at 2. The error from the amplitudes is the shift times |1/√r − 1| at 0 K, and times |1/r − 1| above.

| T (K) | Sampling (meV) | Choice of levels (meV) | Supercell's size, by the wider groups (meV) | Amplitudes (meV) | In quadrature (meV) | DFT's restoring work over the harmonic one |
| --- | --- | --- | --- | --- | --- | --- |
| 0 | 41.1 | 262.2 | 19.6 | 50.9 | 270.9 | 1.40 |
| 300 | 68.2 | 423.3 | 41.7 | 260.3 | 503.3 | 1.84 |
| 600 | 24.2 | 692.0 | 67.4 | 417.3 | 811.2 | 1.82 |

The parts add up as follows, and their bars in quadrature.

| T (K) | In the supercell (meV) | By longer polar waves (meV) | By expansion (meV) | In all (meV) |
| --- | --- | --- | --- | --- |
| 0 | −331 ± 271 | −298 ± 70 | 0 | −629 ± 280 |
| 300, with strained bonds | −569 ± 503 | −322 ± 67 | −2 | −893 ± 508 |
| 600, with strained bonds | −927 ± 811 | −375 ± 65 | −6 | −1308 ± 814 |

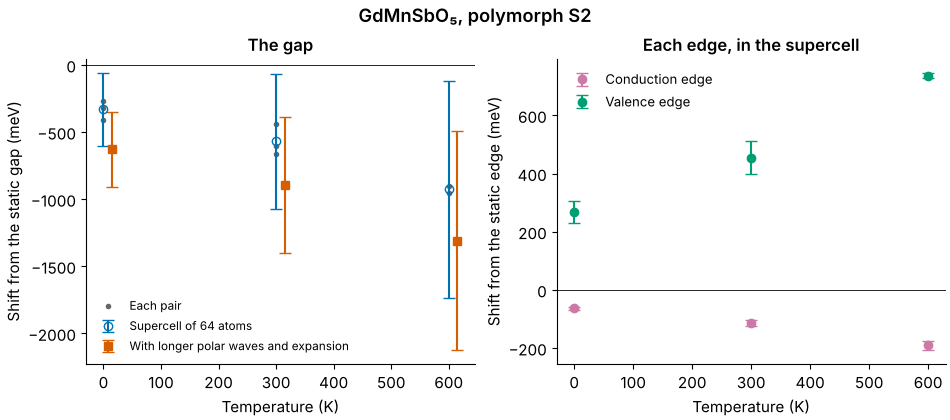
The gap's shift from its value with the atoms at rest, with its error bars (left), and each edge's shift in the main supercell, with its standard error (right). Points of one temperature are set a little apart. The harmonic points at 300 and 600 K have strained bonds.

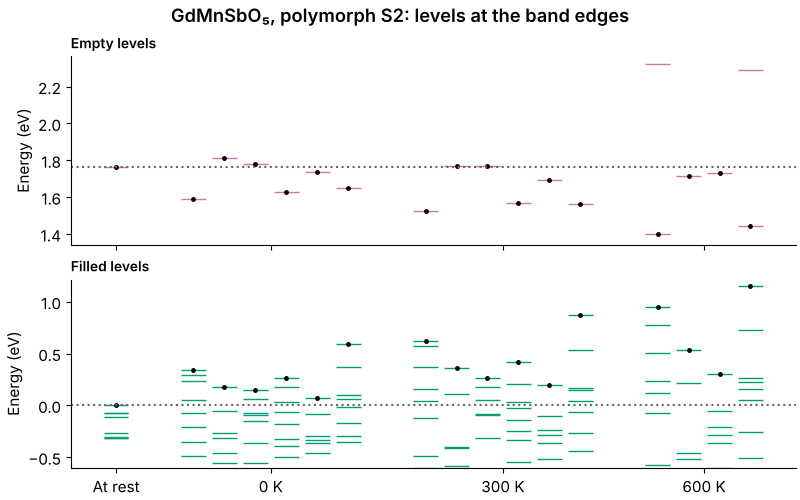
The levels at each band edge's wave vector in the main supercell, at rest and in each displaced arrangement that is used, measured from the highest filled level at rest. Black dots are the means that stand for the edges, and the dotted lines are those at rest.

### Limits

No bar covers the functional's error in the coupling, or the error of the expansion's part. Self-trapping, spin disorder and spin–orbit coupling are left out. Each edge is followed at one wave vector and in one spin, and another may pass it.

The valence edge lies among many close levels, so its outermost ones pick out whichever sites the displacements favour. Reversal doesn't cancel that, and it grows with the supercell. Its wider group moves by +5, +31 and +45 meV, which that edge's standard errors don't cover, and the error from the choice of levels is one-sided, towards a smaller shift.

The highest filled and the lowest empty level come within 0.15 eV of each other in 1 of 4 arrangements at 600 K. The least gap among them is 0.03 eV. So that row is beyond what frozen displacements can describe well.

The potential has no minimum at this structure, as relaxing moved its atoms by up to 0.67 Å. Its curvatures were taken at DFT's positions, where its forces reach 1.55 eV/Å, and no dynamics was run in it. It has no spins.

At 0, 300 and 600 K DFT's restoring work is over 1.25 times the harmonic one. The amplitudes' error is then one-sided, towards a smaller shift. Rows where it is over 1.5 times are marked as strained. At 600 K the most shortened contact, O–Mn, closes from 2.29 to 1.69 Å.

Fröhlich's coupling constant is 5.5 for holes, from the masses at the very edges and summed over all polar phonons (thermally averaged masses and one effective phonon, as used for mobility, give other values). The longer polar waves are taken only to lowest order, which no bar covers.

The longer polar waves' part is for a free electron and a free hole, and would be smaller for a bound pair. Its bar is from halving and doubling the masses. They come from a run without a U that started from parallel spins, so this state's own may lie outside that range.

The expansion by zero-point motion is left out.

### Wall time and hardware

Phonons by finite displacements in PET-MAD, supercells of 64 and 32 atoms: 63 s of wall time on 16 virtual x86-64 CPUs (AMD EPYC), loading included

## Molecular dynamics of GdMnSbO5, polymorph S2

Classical molecular dynamics in a learned interatomic potential, by velocity Verlet with stochastic rescaling of the velocities and of the cell, which sample the constant-temperature, constant-pressure ensemble. It asks whether the structure survives heat, where it melts, and how its atoms move. The nuclei are classical, which overstates the heat capacity and the expansion of light or stiffly bound atoms near room temperature, and understates their motion. The potential has no explicit electrons or spins. The runs last tens of picoseconds in small boxes, so surviving them shows that nothing happens quickly, and says nothing of slow decomposition.

Polymorph S2 has several orderings. Only S2 was run, and it stands for orderings that have 100% of the weight at 300 K. No run is long enough for the orderings to come to equilibrium, so each keeps the one that it began with unless atoms are seen to move.

### The box

Relaxed again in the learned potential, the cell has 32 atoms, with a = 5.265, b = 7.234 and c = 10.118 Å, α = 90.0°, β = 90.0° and γ = 90.0°. Its volume is 12.043 Å³ per atom, 0.7% less than in r²SCAN+rVV10. This is the smallest cell with its shortest edges, and all directions below refer to it.

| Atom | Element | x | y | z |
| --- | --- | --- | --- | --- |
| 1 | O | 0.4228 | 0.4907 | 0.4333 |
| 2 | O | 0.9228 | 0.0093 | 0.9333 |
| 3 | O | 0.0772 | 0.9907 | 0.4333 |
| 4 | O | 0.5772 | 0.5093 | 0.9333 |
| 5 | O | 0.9241 | 0.3198 | 0.4986 |
| 6 | O | 0.4241 | 0.1802 | 0.9986 |
| 7 | O | 0.5759 | 0.8198 | 0.4986 |
| 8 | O | 0.0759 | 0.6802 | 0.9986 |
| 9 | O | 0.0883 | 0.3901 | 0.8283 |
| 10 | O | 0.9117 | 0.6099 | 0.3283 |
| 11 | O | 0.4117 | 0.8901 | 0.8283 |
| 12 | O | 0.5883 | 0.1099 | 0.3283 |
| 13 | O | 0.1162 | 0.9877 | 0.1777 |
| 14 | O | 0.6162 | 0.5123 | 0.6777 |
| 15 | O | 0.3838 | 0.4877 | 0.1777 |
| 16 | O | 0.8838 | 0.0123 | 0.6777 |
| 17 | O | 0.0383 | 0.6639 | 0.6081 |
| 18 | O | 0.5383 | 0.8361 | 0.1081 |
| 19 | O | 0.4617 | 0.1639 | 0.6081 |
| 20 | O | 0.9617 | 0.3361 | 0.1081 |
| 21 | Mn | 0.2477 | 0.9175 | 0.6328 |
| 22 | Mn | 0.7523 | 0.0825 | 0.1328 |
| 23 | Mn | 0.2523 | 0.4175 | 0.6328 |
| 24 | Mn | 0.7477 | 0.5825 | 0.1328 |
| 25 | Sb | 0.7473 | 0.0683 | 0.5010 |
| 26 | Sb | 0.2527 | 0.9317 | 0.0010 |
| 27 | Sb | 0.7527 | 0.5683 | 0.5010 |
| 28 | Sb | 0.2473 | 0.4317 | 0.0010 |
| 29 | Gd | 0.2927 | 0.7690 | 0.3135 |
| 30 | Gd | 0.7073 | 0.2310 | 0.8135 |
| 31 | Gd | 0.2073 | 0.2690 | 0.3135 |
| 32 | Gd | 0.7927 | 0.7310 | 0.8135 |

It was repeated 3×2×2 times, which gives 384 atoms and a box 14.5 Å wide at its narrowest. The time step was 2 fs, set by the lightest atom.

### Heating until it flows

Three independent runs began at 100 K and were heated at 20 K/ps at zero pressure, with the cell free to change size and shape. The first run's table has every element. Each row is a mean over 2 ps. An element's order is the projection of its 20 strongest Bragg amplitudes on those of the crystal at rest, Re Σ F(hkl) F₀(hkl)* / Σ |F₀(hkl)|². Vibration lowers it gently, and melting takes it to 0. Its move is the mean squared shift, in Å², of its atoms' mean positions since two rows before. The order counts as lost from where its mean over the atoms stays under 0.25, which sliding layers or turning groups can bring about too. The box flows from where every element's move stays over 1.5 Å².

| T (K) | Enthalpy (meV/atom) | V (Å³/atom) | O order | Mn order | Sb order | Gd order | Mean order | O move | Mn move | Sb move | Gd move |
| --- | --- | --- | --- | --- | --- | --- | --- | --- | --- | --- | --- |
| 120 | 0.0 | 12.076 | 0.99 | 0.99 | 1.00 | 1.00 | 0.99 | 0.00 | 0.00 | 0.00 | 0.00 |
| 160 | 10.3 | 12.097 | 0.99 | 0.99 | 1.00 | 0.99 | 0.99 | 0.00 | 0.00 | 0.00 | 0.00 |
| 200 | 19.7 | 12.097 | 0.99 | 0.99 | 1.00 | 0.99 | 0.99 | 0.00 | 0.00 | 0.00 | 0.00 |
| 240 | 31.7 | 12.112 | 0.98 | 0.99 | 1.00 | 0.99 | 0.99 | 0.00 | 0.00 | 0.00 | 0.00 |
| 280 | 41.7 | 12.124 | 0.98 | 0.99 | 0.99 | 0.99 | 0.98 | 0.00 | 0.00 | 0.00 | 0.00 |
| 320 | 51.4 | 12.168 | 0.98 | 0.98 | 0.99 | 0.99 | 0.98 | 0.00 | 0.00 | 0.00 | 0.00 |
| 360 | 61.4 | 12.142 | 0.97 | 0.98 | 0.99 | 0.99 | 0.98 | 0.00 | 0.00 | 0.00 | 0.00 |
| 400 | 74.0 | 12.170 | 0.97 | 0.98 | 0.99 | 0.99 | 0.98 | 0.00 | 0.00 | 0.00 | 0.00 |
| 440 | 81.9 | 12.196 | 0.97 | 0.97 | 0.99 | 0.99 | 0.97 | 0.00 | 0.00 | 0.00 | 0.00 |
| 480 | 89.8 | 12.190 | 0.97 | 0.98 | 0.99 | 0.99 | 0.98 | 0.00 | 0.00 | 0.00 | 0.00 |
| 520 | 102.1 | 12.235 | 0.96 | 0.97 | 0.99 | 0.98 | 0.97 | 0.00 | 0.00 | 0.00 | 0.00 |
| 560 | 119.4 | 12.238 | 0.96 | 0.97 | 0.99 | 0.98 | 0.97 | 0.00 | 0.00 | 0.00 | 0.00 |
| 600 | 122.3 | 12.244 | 0.95 | 0.97 | 0.99 | 0.98 | 0.96 | 0.00 | 0.00 | 0.00 | 0.00 |
| 640 | 135.0 | 12.239 | 0.95 | 0.97 | 0.99 | 0.98 | 0.96 | 0.00 | 0.00 | 0.00 | 0.00 |
| 680 | 151.8 | 12.273 | 0.95 | 0.97 | 0.99 | 0.97 | 0.96 | 0.00 | 0.00 | 0.00 | 0.00 |
| 720 | 157.6 | 12.312 | 0.94 | 0.96 | 0.98 | 0.97 | 0.95 | 0.00 | 0.00 | 0.00 | 0.00 |
| 760 | 167.7 | 12.280 | 0.94 | 0.96 | 0.98 | 0.97 | 0.95 | 0.00 | 0.00 | 0.00 | 0.00 |
| 800 | 187.4 | 12.316 | 0.93 | 0.95 | 0.98 | 0.97 | 0.95 | 0.00 | 0.00 | 0.00 | 0.00 |
| 840 | 189.5 | 12.335 | 0.93 | 0.95 | 0.98 | 0.97 | 0.95 | 0.00 | 0.00 | 0.00 | 0.00 |
| 880 | 205.0 | 12.343 | 0.93 | 0.95 | 0.98 | 0.97 | 0.94 | 0.00 | 0.00 | 0.00 | 0.00 |
| 920 | 215.5 | 12.383 | 0.92 | 0.94 | 0.98 | 0.96 | 0.94 | 0.00 | 0.00 | 0.00 | 0.00 |
| 960 | 222.1 | 12.417 | 0.92 | 0.94 | 0.98 | 0.96 | 0.94 | 0.00 | 0.00 | 0.00 | 0.00 |
| 1000 | 240.6 | 12.405 | 0.91 | 0.94 | 0.98 | 0.97 | 0.93 | 0.00 | 0.00 | 0.00 | 0.00 |
| 1040 | 239.3 | 12.362 | 0.92 | 0.95 | 0.98 | 0.97 | 0.94 | 0.00 | 0.00 | 0.00 | 0.00 |
| 1080 | 257.0 | 12.437 | 0.91 | 0.94 | 0.98 | 0.96 | 0.93 | 0.00 | 0.00 | 0.00 | 0.00 |
| 1120 | 270.9 | 12.460 | 0.91 | 0.93 | 0.98 | 0.96 | 0.92 | 0.00 | 0.00 | 0.00 | 0.00 |
| 1160 | 271.1 | 12.448 | 0.91 | 0.94 | 0.98 | 0.96 | 0.93 | 0.00 | 0.00 | 0.00 | 0.00 |
| 1200 | 294.0 | 12.492 | 0.90 | 0.92 | 0.97 | 0.96 | 0.92 | 0.00 | 0.00 | 0.00 | 0.00 |
| 1240 | 312.7 | 12.522 | 0.89 | 0.92 | 0.97 | 0.95 | 0.91 | 0.00 | 0.00 | 0.00 | 0.00 |
| 1280 | 309.8 | 12.533 | 0.89 | 0.92 | 0.97 | 0.95 | 0.91 | 0.00 | 0.00 | 0.00 | 0.00 |
| 1320 | 322.8 | 12.554 | 0.88 | 0.91 | 0.97 | 0.95 | 0.91 | 0.00 | 0.00 | 0.00 | 0.00 |
| 1360 | 332.6 | 12.559 | 0.88 | 0.91 | 0.97 | 0.94 | 0.90 | 0.00 | 0.00 | 0.00 | 0.00 |
| 1400 | 353.5 | 12.561 | 0.87 | 0.91 | 0.97 | 0.93 | 0.90 | 0.00 | 0.00 | 0.00 | 0.00 |
| 1440 | 369.3 | 12.588 | 0.86 | 0.91 | 0.97 | 0.94 | 0.89 | 0.00 | 0.00 | 0.00 | 0.00 |
| 1480 | 375.9 | 12.569 | 0.86 | 0.90 | 0.97 | 0.94 | 0.89 | 0.00 | 0.00 | 0.00 | 0.00 |
| 1520 | 381.9 | 12.630 | 0.86 | 0.91 | 0.97 | 0.94 | 0.89 | 0.00 | 0.00 | 0.00 | 0.00 |
| 1560 | 393.9 | 12.639 | 0.86 | 0.90 | 0.97 | 0.94 | 0.89 | 0.00 | 0.00 | 0.00 | 0.00 |
| 1600 | 403.6 | 12.702 | 0.85 | 0.89 | 0.97 | 0.93 | 0.88 | 0.00 | 0.00 | 0.00 | 0.00 |
| 1640 | 418.0 | 12.690 | 0.85 | 0.88 | 0.96 | 0.94 | 0.88 | 0.00 | 0.00 | 0.00 | 0.00 |
| 1680 | 438.9 | 12.691 | 0.83 | 0.88 | 0.96 | 0.93 | 0.87 | 0.00 | 0.00 | 0.00 | 0.00 |
| 1720 | 455.1 | 12.753 | 0.83 | 0.87 | 0.96 | 0.93 | 0.86 | 0.01 | 0.01 | 0.00 | 0.01 |
| 1760 | 471.9 | 12.836 | 0.82 | 0.86 | 0.96 | 0.92 | 0.86 | 0.01 | 0.01 | 0.00 | 0.01 |
| 1800 | 458.9 | 12.731 | 0.84 | 0.89 | 0.96 | 0.92 | 0.88 | 0.01 | 0.01 | 0.00 | 0.01 |
| 1840 | 477.6 | 12.730 | 0.81 | 0.87 | 0.95 | 0.92 | 0.85 | 0.01 | 0.00 | 0.00 | 0.01 |
| 1880 | 477.7 | 12.766 | 0.81 | 0.86 | 0.95 | 0.91 | 0.85 | 0.01 | 0.01 | 0.00 | 0.01 |
| 1920 | 496.9 | 12.838 | 0.80 | 0.85 | 0.95 | 0.90 | 0.84 | 0.01 | 0.01 | 0.00 | 0.01 |
| 1960 | 525.6 | 12.832 | 0.80 | 0.86 | 0.94 | 0.91 | 0.84 | 0.01 | 0.01 | 0.00 | 0.01 |
| 2000 | 523.7 | 12.846 | 0.81 | 0.85 | 0.94 | 0.90 | 0.84 | 0.01 | 0.01 | 0.00 | 0.01 |
| 2040 | 525.3 | 12.855 | 0.80 | 0.85 | 0.95 | 0.90 | 0.84 | 0.01 | 0.01 | 0.00 | 0.01 |
| 2080 | 535.4 | 12.871 | 0.79 | 0.83 | 0.94 | 0.91 | 0.83 | 0.01 | 0.01 | 0.00 | 0.01 |
| 2120 | 561.7 | 12.986 | 0.78 | 0.82 | 0.95 | 0.90 | 0.82 | 0.01 | 0.01 | 0.00 | 0.01 |
| 2160 | 576.7 | 12.966 | 0.77 | 0.83 | 0.94 | 0.89 | 0.81 | 0.01 | 0.01 | 0.00 | 0.01 |
| 2200 | 603.6 | 13.042 | 0.76 | 0.81 | 0.94 | 0.88 | 0.80 | 0.01 | 0.01 | 0.00 | 0.01 |
| 2240 | 626.4 | 12.979 | 0.76 | 0.81 | 0.94 | 0.88 | 0.80 | 0.02 | 0.01 | 0.00 | 0.01 |
| 2280 | 625.6 | 13.044 | 0.74 | 0.78 | 0.94 | 0.87 | 0.79 | 0.01 | 0.02 | 0.00 | 0.01 |
| 2320 | 644.0 | 13.180 | 0.70 | 0.74 | 0.92 | 0.87 | 0.75 | 0.03 | 0.03 | 0.01 | 0.02 |
| 2360 | 596.7 | 12.953 | 0.77 | 0.84 | 0.94 | 0.89 | 0.82 | 0.01 | 0.02 | 0.00 | 0.01 |
| 2400 | 653.7 | 13.173 | 0.73 | 0.78 | 0.94 | 0.87 | 0.78 | 0.04 | 0.03 | 0.01 | 0.01 |
| 2440 | 668.1 | 13.145 | 0.72 | 0.77 | 0.93 | 0.87 | 0.77 | 0.03 | 0.02 | 0.01 | 0.01 |
| 2480 | 684.2 | 13.196 | 0.71 | 0.78 | 0.93 | 0.86 | 0.76 | 0.03 | 0.02 | 0.01 | 0.02 |
| 2520 | 747.4 | 13.384 | 0.61 | 0.65 | 0.87 | 0.80 | 0.67 | 0.15 | 0.08 | 0.03 | 0.04 |
| 2560 | 774.9 | 13.585 | 0.51 | 0.62 | 0.82 | 0.77 | 0.59 | 0.88 | 0.14 | 0.09 | 0.10 |
| 2600 | 849.4 | 13.870 | 0.34 | 0.52 | 0.71 | 0.72 | 0.45 | 2.66 | 0.23 | 0.26 | 0.16 |
| 2640 | 885.7 | 14.333 | 0.14 | 0.37 | 0.53 | 0.58 | 0.27 | 5.71 | 0.81 | 0.74 | 0.51 |
| 2680 | 952.5 | 15.100 | 0.01 | 0.14 | 0.22 | 0.30 | 0.09 | 8.01 | 3.11 | 2.14 | 1.40 |
| 2720 | 1006.1 | 15.418 | -0.01 | 0.04 | 0.07 | 0.08 | 0.02 | 10.94 | 8.18 | 4.21 | 4.43 |
| 2760 | 1047.1 | 15.739 | 0.02 | 0.00 | 0.00 | -0.01 | 0.01 | 13.49 | 11.85 | 6.84 | 7.41 |
| 2800 | 1074.4 | 15.896 | 0.00 | -0.02 | -0.01 | -0.01 | -0.01 | 16.13 | 13.69 | 10.01 | 8.55 |
| 2840 | 1130.6 | 16.326 | -0.01 | -0.01 | 0.01 | -0.02 | -0.01 | 19.44 | 15.13 | 12.99 | 9.37 |
| 2880 | 1123.5 | 16.223 | -0.01 | -0.01 | -0.01 | -0.01 | -0.01 | 21.53 | 15.23 | 9.38 | 10.88 |

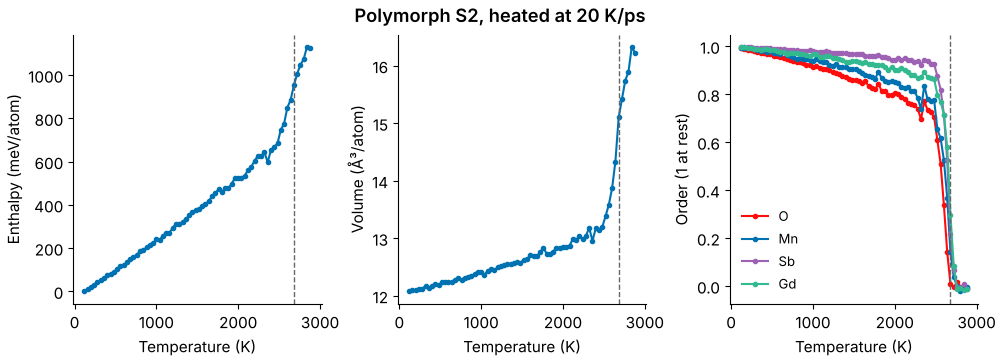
The enthalpy (from the first point), volume and each element's order as polymorph S2 is heated at 20 K/ps in the learned potential. The dashed line, at 2680 K, is where the order's mean over the atoms falls under 0.25 for good.

Heated at 20 K/ps, the crystal lost its order at about 2680 K, and all its atoms flowed from about 2720 K. A perfect crystal with no surface superheats at this rate, so it would melt below where it flowed.

Another run, with the order's mean over the atoms, and the least move among the elements:

| T (K) | Enthalpy (meV/atom) | V (Å³/atom) | Mean order | Move |
| --- | --- | --- | --- | --- |
| 120 | 0.0 | 12.081 | 0.99 | 0.00 |
| 160 | 9.7 | 12.096 | 0.99 | 0.00 |
| 200 | 19.9 | 12.102 | 0.99 | 0.00 |
| 240 | 30.9 | 12.128 | 0.99 | 0.00 |
| 280 | 42.7 | 12.128 | 0.98 | 0.00 |
| 320 | 50.1 | 12.143 | 0.98 | 0.00 |
| 360 | 58.8 | 12.158 | 0.98 | 0.00 |
| 400 | 74.2 | 12.158 | 0.98 | 0.00 |
| 440 | 83.2 | 12.182 | 0.97 | 0.00 |
| 480 | 95.7 | 12.204 | 0.97 | 0.00 |
| 520 | 103.6 | 12.227 | 0.97 | 0.00 |
| 560 | 119.7 | 12.255 | 0.96 | 0.00 |
| 600 | 129.0 | 12.254 | 0.96 | 0.00 |
| 640 | 132.3 | 12.257 | 0.96 | 0.00 |
| 680 | 148.5 | 12.274 | 0.96 | 0.00 |
| 720 | 157.7 | 12.306 | 0.96 | 0.00 |
| 760 | 174.5 | 12.290 | 0.95 | 0.00 |
| 800 | 179.6 | 12.308 | 0.95 | 0.00 |
| 840 | 183.9 | 12.329 | 0.95 | 0.00 |
| 880 | 204.0 | 12.378 | 0.94 | 0.00 |
| 920 | 210.6 | 12.367 | 0.94 | 0.00 |
| 960 | 220.5 | 12.398 | 0.93 | 0.00 |
| 1000 | 232.8 | 12.421 | 0.94 | 0.00 |
| 1040 | 247.4 | 12.423 | 0.93 | 0.00 |
| 1080 | 255.9 | 12.434 | 0.93 | 0.00 |
| 1120 | 275.8 | 12.476 | 0.92 | 0.00 |
| 1160 | 284.4 | 12.480 | 0.92 | 0.00 |
| 1200 | 291.6 | 12.467 | 0.92 | 0.00 |
| 1240 | 298.0 | 12.478 | 0.92 | 0.00 |
| 1280 | 310.8 | 12.513 | 0.91 | 0.00 |
| 1320 | 324.6 | 12.533 | 0.90 | 0.00 |
| 1360 | 333.0 | 12.538 | 0.90 | 0.00 |
| 1400 | 337.9 | 12.558 | 0.90 | 0.00 |
| 1440 | 349.4 | 12.585 | 0.90 | 0.00 |
| 1480 | 368.5 | 12.560 | 0.89 | 0.00 |
| 1520 | 383.0 | 12.634 | 0.89 | 0.00 |
| 1560 | 402.6 | 12.667 | 0.88 | 0.00 |
| 1600 | 417.4 | 12.693 | 0.88 | 0.00 |
| 1640 | 420.1 | 12.716 | 0.88 | 0.00 |
| 1680 | 423.2 | 12.725 | 0.87 | 0.00 |
| 1720 | 432.0 | 12.729 | 0.88 | 0.00 |
| 1760 | 466.4 | 12.796 | 0.85 | 0.00 |
| 1800 | 461.9 | 12.742 | 0.86 | 0.00 |
| 1840 | 474.5 | 12.783 | 0.86 | 0.00 |
| 1880 | 483.3 | 12.781 | 0.85 | 0.00 |
| 1920 | 504.2 | 12.819 | 0.85 | 0.00 |
| 1960 | 525.6 | 12.880 | 0.84 | 0.00 |
| 2000 | 536.7 | 12.868 | 0.84 | 0.00 |
| 2040 | 544.5 | 12.909 | 0.83 | 0.00 |
| 2080 | 542.9 | 12.879 | 0.83 | 0.00 |
| 2120 | 563.6 | 12.852 | 0.82 | 0.00 |
| 2160 | 602.0 | 13.014 | 0.80 | 0.00 |
| 2200 | 602.4 | 13.002 | 0.79 | 0.00 |
| 2240 | 598.9 | 13.050 | 0.80 | 0.00 |
| 2280 | 611.0 | 13.053 | 0.79 | 0.00 |
| 2320 | 635.3 | 13.098 | 0.80 | 0.00 |
| 2360 | 628.7 | 13.019 | 0.79 | 0.00 |
| 2400 | 685.8 | 13.164 | 0.76 | 0.01 |
| 2440 | 698.9 | 13.241 | 0.76 | 0.01 |
| 2480 | 711.7 | 13.313 | 0.70 | 0.01 |
| 2520 | 725.0 | 13.324 | 0.67 | 0.04 |
| 2560 | 756.3 | 13.505 | 0.61 | 0.04 |
| 2600 | 841.1 | 13.864 | 0.45 | 0.16 |
| 2640 | 917.2 | 14.502 | 0.21 | 0.98 |
| 2680 | 979.6 | 15.025 | 0.09 | 2.83 |
| 2720 | 1013.4 | 15.396 | 0.03 | 4.50 |
| 2760 | 1036.2 | 15.618 | 0.01 | 5.48 |
| 2800 | 1068.6 | 15.608 | 0.00 | 7.74 |
| 2840 | 1094.1 | 15.816 | 0.00 | 8.99 |

Another run, with the order's mean over the atoms, and the least move among the elements:

| T (K) | Enthalpy (meV/atom) | V (Å³/atom) | Mean order | Move |
| --- | --- | --- | --- | --- |
| 120 | 0.0 | 12.082 | 0.99 | 0.00 |
| 160 | 10.4 | 12.084 | 0.99 | 0.00 |
| 200 | 18.4 | 12.104 | 0.99 | 0.00 |
| 240 | 29.9 | 12.111 | 0.99 | 0.00 |
| 280 | 40.1 | 12.128 | 0.98 | 0.00 |
| 320 | 52.4 | 12.135 | 0.98 | 0.00 |
| 360 | 61.3 | 12.138 | 0.98 | 0.00 |
| 400 | 75.0 | 12.176 | 0.98 | 0.00 |
| 440 | 83.2 | 12.162 | 0.97 | 0.00 |
| 480 | 93.3 | 12.196 | 0.97 | 0.00 |
| 520 | 105.5 | 12.213 | 0.97 | 0.00 |
| 560 | 117.6 | 12.235 | 0.96 | 0.00 |
| 600 | 127.7 | 12.251 | 0.96 | 0.00 |
| 640 | 140.8 | 12.269 | 0.96 | 0.00 |
| 680 | 147.2 | 12.272 | 0.96 | 0.00 |
| 720 | 157.6 | 12.289 | 0.95 | 0.00 |
| 760 | 167.7 | 12.288 | 0.95 | 0.00 |
| 800 | 180.1 | 12.313 | 0.95 | 0.00 |
| 840 | 186.6 | 12.319 | 0.95 | 0.00 |
| 880 | 204.2 | 12.352 | 0.94 | 0.00 |
| 920 | 205.8 | 12.328 | 0.94 | 0.00 |
| 960 | 213.0 | 12.371 | 0.94 | 0.00 |
| 1000 | 240.0 | 12.421 | 0.93 | 0.00 |
| 1040 | 240.5 | 12.409 | 0.93 | 0.00 |
| 1080 | 256.6 | 12.466 | 0.93 | 0.00 |
| 1120 | 267.4 | 12.459 | 0.93 | 0.00 |
| 1160 | 277.6 | 12.440 | 0.92 | 0.00 |
| 1200 | 286.4 | 12.452 | 0.92 | 0.00 |
| 1240 | 294.7 | 12.458 | 0.92 | 0.00 |
| 1280 | 317.9 | 12.511 | 0.91 | 0.00 |
| 1320 | 325.2 | 12.547 | 0.90 | 0.00 |
| 1360 | 336.7 | 12.519 | 0.89 | 0.00 |
| 1400 | 344.3 | 12.562 | 0.90 | 0.00 |
| 1440 | 364.5 | 12.587 | 0.89 | 0.00 |
| 1480 | 370.0 | 12.605 | 0.89 | 0.00 |
| 1520 | 383.0 | 12.627 | 0.89 | 0.00 |
| 1560 | 401.8 | 12.623 | 0.89 | 0.00 |
| 1600 | 399.5 | 12.656 | 0.88 | 0.00 |
| 1640 | 426.5 | 12.704 | 0.87 | 0.00 |
| 1680 | 434.4 | 12.686 | 0.87 | 0.00 |
| 1720 | 435.3 | 12.702 | 0.88 | 0.00 |
| 1760 | 444.8 | 12.738 | 0.86 | 0.00 |
| 1800 | 468.5 | 12.734 | 0.86 | 0.00 |
| 1840 | 481.6 | 12.802 | 0.85 | 0.00 |
| 1880 | 489.3 | 12.852 | 0.85 | 0.00 |
| 1920 | 509.7 | 12.784 | 0.85 | 0.00 |
| 1960 | 512.9 | 12.839 | 0.84 | 0.00 |
| 2000 | 534.6 | 12.897 | 0.83 | 0.00 |
| 2040 | 537.9 | 12.865 | 0.83 | 0.00 |
| 2080 | 559.2 | 12.936 | 0.83 | 0.00 |
| 2120 | 550.5 | 12.919 | 0.83 | 0.00 |
| 2160 | 585.7 | 13.031 | 0.81 | 0.00 |
| 2200 | 599.4 | 12.966 | 0.82 | 0.00 |
| 2240 | 623.4 | 13.159 | 0.78 | 0.01 |
| 2280 | 615.3 | 13.061 | 0.79 | 0.00 |
| 2320 | 641.7 | 13.103 | 0.77 | 0.00 |
| 2360 | 654.9 | 13.167 | 0.78 | 0.01 |
| 2400 | 651.5 | 13.095 | 0.77 | 0.01 |
| 2440 | 676.9 | 13.172 | 0.77 | 0.01 |
| 2480 | 719.0 | 13.267 | 0.76 | 0.01 |
| 2520 | 698.8 | 13.228 | 0.76 | 0.01 |
| 2560 | 746.1 | 13.401 | 0.72 | 0.01 |
| 2600 | 762.2 | 13.398 | 0.62 | 0.05 |
| 2640 | 815.4 | 13.638 | 0.47 | 0.08 |
| 2680 | 899.2 | 13.972 | 0.33 | 0.42 |
| 2720 | 987.0 | 14.704 | 0.16 | 0.95 |
| 2760 | 1051.4 | 15.675 | 0.04 | 4.31 |
| 2800 | 1096.3 | 16.013 | 0.00 | 6.61 |
| 2840 | 1126.6 | 16.135 | 0.00 | 7.02 |
| 2880 | 1178.7 | 16.594 | -0.01 | 8.08 |
| 2920 | 1190.9 | 16.853 | 0.01 | 12.61 |

Read in the same way, the runs give:

| Run | Order lost (K) | Flows (K) |
| --- | --- | --- |
| 1 | 2680 | 2720 |
| 2 | 2640 | 2680 |
| 3 | 2720 | 2760 |

Over 3 independent heating runs the order was lost at 2680 ± 23 K. That error is the runs' scatter, and leaves out the potential's own. It is the standard error of the mean, or half the step between rows if that is larger.

### The crystal beside its own melt

A second copy of the box was melted, and cooled to 1920 K. That melt and the crystal were each followed there for 8 ps at zero pressure. The enthalpy is from the crystal at rest. Errors are from five blocks, and are doubled, since blocks so short are correlated.

|  | Enthalpy (meV/atom) | V (Å³/atom) |
| --- | --- | --- |
| Crystal | 534.6 ± 9.9 | 12.868 ± 0.033 |
| Melt | 745.6 ± 4.9 | 14.251 ± 0.231 |

So the heat of melting at that temperature is 745.6 − 534.6 = 211 ± 11 meV per atom, and the volume changes by 14.251/12.868 − 1 = 11%. A melt that is thick at that temperature may not have had time to settle, which those errors leave out.

A surface takes away the barrier to melting, so such a melt was stacked on a slab of the crystal 32.2 Å thick, cut across the a axis where that leaves the least dipole. That gave 1152 atoms, 50.9 Å long, with two interfaces of 306 Å². Copies settled for 4 ps at each temperature and then ran for 40 ps at zero pressure. Melting takes up heat and freezing gives it out, so the enthalpy shows which side grows. The table has it in meV per atom, from the mean of each run's first three values.

| Time (ps) | 1520 K | 1710 K | 1900 K | 2090 K | 2280 K | 2480 K |
| --- | --- | --- | --- | --- | --- | --- |
| 1 | 0.7 | 4.4 | 9.0 | -2.0 | -2.1 | -19.3 |
| 3 | 1.6 | 0.1 | 1.0 | 9.5 | 0.4 | -1.1 |
| 5 | -2.3 | -4.5 | -9.9 | -7.4 | 1.8 | 20.4 |
| 7 | 5.0 | -3.1 | -2.2 | 9.8 | 15.0 | 45.9 |
| 9 | -1.9 | -13.1 | 4.1 | 5.5 | 32.4 | 52.5 |
| 11 | 3.0 | -8.6 | 2.0 | -4.8 | 20.2 | 61.9 |
| 13 | -2.1 | -14.8 | 4.7 | 13.7 | 15.4 | 59.7 |
| 15 | -4.3 | -19.1 | 2.9 | 13.2 | 9.4 | 63.5 |
| 17 | 3.6 | -21.0 | 2.6 | -2.3 | 13.4 | 89.6 |
| 19 | -12.0 | -18.5 | 6.8 | 12.4 | 20.6 | 84.0 |
| 21 | -16.2 | -12.6 | 3.2 | 22.1 | 29.1 | 77.0 |
| 23 | -6.5 | -15.2 | 1.6 | 27.8 | 29.0 | 84.0 |
| 25 | -17.6 | -22.0 | -0.1 | 11.5 | 32.3 | 78.1 |
| 27 | -19.5 | -19.6 | -13.7 | 11.6 | 15.2 | 85.2 |
| 29 | -11.8 | -21.1 | -7.9 | 25.8 | 18.8 | 75.9 |
| 31 | -17.3 | -21.1 | -9.1 | 17.7 | 14.7 | 75.2 |
| 33 | -14.6 | -8.5 | 0.0 | 12.0 | 36.7 | 69.9 |
| 35 | -9.9 | -16.5 | -7.8 | 20.6 | 26.9 | 64.8 |
| 37 | -7.4 | -28.8 | -14.9 | 32.0 | 38.0 | 75.1 |
| 39 | -10.4 | -21.4 | -5.2 | 33.9 | 33.1 | 71.6 |

The mean of the last three values, over the heat of melting of 211 meV per atom, is the run's rise, which is about the share of the box that melted between those times. It misses what melted sooner, so it can be small in a hot run whose slab has gone. Its error is from the scatter between successive values, taken 1.6 times since they are correlated. The table also gives the share of each element's atoms in the slab that ended within 1.5 Å of where they began, and the share of the melt's atoms within 0.7 Å of the crystal's lattice, carried on beyond its faces, at the start and at the end. A run melts if its rise is over 6% and over twice its error. If instead no element kept 30% of its places, its slab counts as gone, by melting while it settled, provided that a colder run melted. Otherwise it has only left its places, as sliding would do too. It grows if half the melt ends on the lattice, or if the enthalpy fell by 6% and the share on the lattice rose by 10 points, since a cold melt also gives out heat by relaxing.

| T (K) | Rise (%) | O kept (%) | Mn kept (%) | Sb kept (%) | Gd kept (%) | Melt on the lattice (%) | Verdict |
| --- | --- | --- | --- | --- | --- | --- | --- |
| 1520 | -4 ± 3 | 94 | 97 | 96 | 100 | 7 to 11 | steady |
| 1710 | -11 ± 3 | 96 | 98 | 99 | 99 | 12 to 10 | steady |
| 1900 | -4 ± 3 | 84 | 91 | 90 | 93 | 10 to 14 | steady |
| 2090 | 14 ± 5 | 75 | 77 | 85 | 88 | 8 to 9 | melts |
| 2280 | 15 ± 4 | 42 | 52 | 68 | 66 | 7 to 7 | melts |
| 2480 | 33 ± 5 | 0 | 1 | 0 | 0 | 5 to 5 | melts |

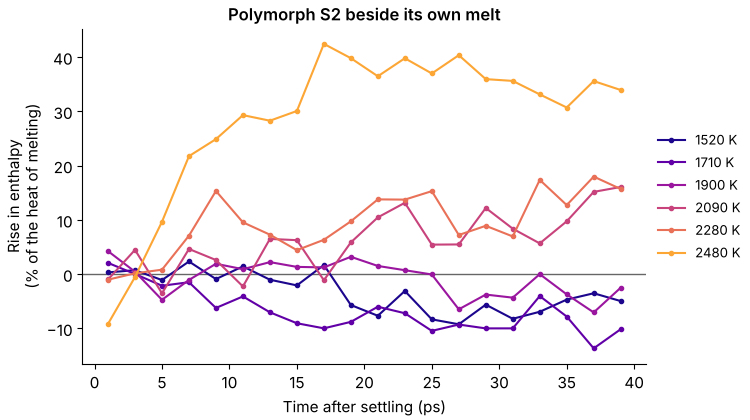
The enthalpy of a box of polymorph S2 and its melt against time, at 6 temperatures, from each run's start and as a share of the heat of melting. A rising line is melting, and a falling one is growth or a relaxing melt. A level line is a slab that neither melts nor grows, or one that has already gone.

Beside its own melt it melted from 2090 K, and at 1900 K did not clearly melt in 40 ps. It was never seen to grow, so the melting point may be well below 2090 K, and below runs in which the slab stood. A complex crystal grows far more slowly than it melts, and a slab this thin can melt a little below the bulk. This is melting to a liquid of the same composition, and a real sample may first split into other compounds, which takes longer than any of these runs.

### Runs at fixed temperatures

Independent runs began from the crystal at rest. Each settled for 10 ps and was measured for 20 ps at zero pressure, and then ran for 20 ps in its mean cell with a weak thermostat, so that the vibrations are undisturbed. The temperatures were chosen from the runs above. The enthalpy is measured from the crystal at rest, and errors are from five blocks.

| T set (K) | T found (K) | Enthalpy (meV/atom) | V (Å³/atom) | a (Å) | b (Å) | c (Å) | α (°) | β (°) | γ (°) |
| --- | --- | --- | --- | --- | --- | --- | --- | --- | --- |
| 300 | 295 | 77.2 ± 0.6 | 12.140 ± 0.004 | 5.282 ± 0.002 | 7.252 ± 0.002 | 10.142 ± 0.002 | 89.99 ± 0.01 | 90.03 ± 0.02 | 89.99 ± 0.03 |
| 700 | 688 | 182.3 ± 1.7 | 12.280 ± 0.007 | 5.301 ± 0.004 | 7.290 ± 0.003 | 10.170 ± 0.004 | 89.96 ± 0.07 | 90.02 ± 0.04 | 90.01 ± 0.05 |
| 1100 | 1085 | 291.5 ± 1.4 | 12.446 ± 0.003 | 5.324 ± 0.004 | 7.323 ± 0.007 | 10.217 ± 0.007 | 89.88 ± 0.11 | 89.94 ± 0.08 | 89.91 ± 0.11 |
| 1525 | 1515 | 413.8 ± 6.1 | 12.623 ± 0.012 | 5.363 ± 0.010 | 7.360 ± 0.002 | 10.234 ± 0.014 | 89.89 ± 0.08 | 90.08 ± 0.09 | 90.04 ± 0.15 |
| 1925 | 1952 | 546.7 ± 5.2 | 12.862 ± 0.016 | 5.400 ± 0.010 | 7.402 ± 0.007 | 10.300 ± 0.013 | 89.73 ± 0.07 | 90.11 ± 0.17 | 89.97 ± 0.16 |

A run that is still changing shows a drift. These are successive tenths of each measured stretch, as the enthalpy in meV per atom and V in Å³ per atom.

| Tenth | 300 K | 700 K | 1100 K | 1525 K | 1925 K |
| --- | --- | --- | --- | --- | --- |
| 1 | 77.3, 12.129 | 176.7, 12.273 | 293.4, 12.445 | 430.0, 12.657 | 541.6, 12.828 |
| 2 | 78.2, 12.131 | 177.4, 12.269 | 300.7, 12.457 | 437.4, 12.642 | 544.5, 12.864 |
| 3 | 76.7, 12.137 | 174.6, 12.252 | 297.8, 12.449 | 421.3, 12.675 | 556.8, 12.861 |
| 4 | 79.6, 12.144 | 187.2, 12.266 | 280.8, 12.427 | 411.1, 12.619 | 537.6, 12.858 |
| 5 | 79.1, 12.146 | 180.1, 12.290 | 281.0, 12.428 | 414.2, 12.625 | 538.4, 12.832 |
| 6 | 77.8, 12.150 | 182.8, 12.278 | 297.4, 12.485 | 417.6, 12.629 | 536.7, 12.806 |
| 7 | 76.5, 12.134 | 185.4, 12.301 | 292.8, 12.446 | 410.0, 12.581 | 531.5, 12.892 |
| 8 | 74.1, 12.135 | 186.4, 12.290 | 290.0, 12.441 | 401.8, 12.620 | 546.8, 12.851 |
| 9 | 76.4, 12.153 | 184.4, 12.293 | 294.8, 12.464 | 394.5, 12.581 | 583.2, 12.907 |
| 10 | 76.2, 12.145 | 187.9, 12.289 | 286.1, 12.420 | 400.4, 12.602 | 549.8, 12.919 |

Straight lines were put through the runs at 300, 700, 1100 and 1525 K. They take the two coldest runs, and further ones for as long as the framework stands, no element diffuses and the relaxed frame stays within 3 meV per atom of the coldest's (below). A line's slope is Σ (T − T̄) y / Σ (T − T̄)², where T is the temperature found and Σ (T − T̄)² = 823347 K². With y = ln V, the volume's expansion is 26.470/823347 = 32 ± 1 × 10⁻⁶/K. The same for a, b and c gives 12 ± 1, 12 ± 1 and 8 ± 1 × 10⁻⁶/K. With y the enthalpy in meV, the heat capacity is 227190/823347 = 0.2759 meV/K per atom, or 3.20 ± 0.05 k. The errors are from the blocks' errors, or from the points' scatter about the line where that is larger. These are means over that range with classical nuclei, and a classical harmonic crystal has exactly 3 k.

### Whether it survives

The last frame of each run was relaxed at 0 K, cell and all. A crystal that only vibrated returns to its starting energy, one that gathered defects ends above it, and an end below it is a lower structure or distortion that this box can hold. The framework counts as standing if the order's mean over the atoms is over 0.2 and some element's is over 0.3.

| T (K) | O order | Mn order | Sb order | Gd order | Mean order | Relaxed energy (meV/atom) | Relaxed V (Å³/atom) | Atoms off their sites |
| --- | --- | --- | --- | --- | --- | --- | --- | --- |
| 300 | 0.98 | 0.98 | 0.99 | 0.99 | 0.98 | 0.0 | 12.043 | 0 |
| 700 | 0.94 | 0.96 | 0.99 | 0.97 | 0.95 | 0.0 | 12.042 | 0 |
| 1100 | 0.91 | 0.93 | 0.98 | 0.96 | 0.92 | 0.0 | 12.042 | 0 |
| 1525 | 0.86 | 0.90 | 0.97 | 0.94 | 0.89 | 0.0 | 12.042 | 0 |
| 1925 | 0.82 | 0.87 | 0.96 | 0.91 | 0.85 | 4.1 | 12.050 | 0 |

The framework stood for 50 ps at 300, 700, 1100, 1525 and 1925 K. Relaxed at 0 K, the last frame from 300, 700, 1100 and 1525 K returned to the starting structure. That from 1925 K ended 4.1 meV per atom above the starting structure, with every atom near a starting site. No element's own diffusion was resolved while the framework stood.

### Thermal motion

The atoms' paths were followed over the last 40 ps of each run.

The mean squared displacement of O, in Å²:

| Time (ps) | 300 K | 700 K | 1100 K | 1525 K | 1925 K |
| --- | --- | --- | --- | --- | --- |
| 0.05 | 0.031 | 0.074 | 0.122 | 0.177 | 0.239 |
| 0.10 | 0.033 | 0.082 | 0.140 | 0.212 | 0.300 |
| 0.15 | 0.037 | 0.093 | 0.156 | 0.237 | 0.340 |
| 0.25 | 0.035 | 0.089 | 0.153 | 0.239 | 0.360 |
| 0.45 | 0.028 | 0.073 | 0.129 | 0.207 | 0.329 |
| 0.75 | 0.033 | 0.082 | 0.141 | 0.218 | 0.322 |
| 1.35 | 0.031 | 0.077 | 0.135 | 0.214 | 0.330 |
| 2.30 | 0.032 | 0.077 | 0.139 | 0.215 | 0.328 |
| 4.00 | 0.030 | 0.081 | 0.136 | 0.214 | 0.326 |
| 6.00 | 0.030 | 0.081 | 0.134 | 0.219 | 0.328 |
| 8.00 | 0.030 | 0.080 | 0.139 | 0.217 | 0.324 |
| 10.00 | 0.030 | 0.080 | 0.132 | 0.217 | 0.326 |
| 12.00 | 0.029 | 0.081 | 0.138 | 0.209 | 0.328 |
| 14.00 | 0.031 | 0.079 | 0.137 | 0.228 | 0.342 |
| 16.00 | 0.032 | 0.079 | 0.140 | 0.214 | 0.337 |

The mean squared displacement of Mn, in Å²:

| Time (ps) | 300 K | 700 K | 1100 K | 1525 K | 1925 K |
| --- | --- | --- | --- | --- | --- |
| 0.05 | 0.025 | 0.057 | 0.091 | 0.127 | 0.166 |
| 0.10 | 0.044 | 0.107 | 0.176 | 0.255 | 0.353 |
| 0.15 | 0.037 | 0.093 | 0.161 | 0.247 | 0.377 |
| 0.25 | 0.029 | 0.074 | 0.128 | 0.203 | 0.333 |
| 0.45 | 0.027 | 0.069 | 0.123 | 0.193 | 0.323 |
| 0.75 | 0.032 | 0.077 | 0.131 | 0.199 | 0.313 |
| 1.35 | 0.029 | 0.072 | 0.129 | 0.201 | 0.318 |
| 2.30 | 0.030 | 0.073 | 0.128 | 0.199 | 0.323 |
| 4.00 | 0.029 | 0.077 | 0.126 | 0.193 | 0.325 |
| 6.00 | 0.029 | 0.077 | 0.124 | 0.205 | 0.313 |
| 8.00 | 0.028 | 0.076 | 0.127 | 0.194 | 0.319 |
| 10.00 | 0.028 | 0.080 | 0.118 | 0.191 | 0.313 |
| 12.00 | 0.028 | 0.077 | 0.127 | 0.193 | 0.335 |
| 14.00 | 0.030 | 0.073 | 0.122 | 0.187 | 0.319 |
| 16.00 | 0.029 | 0.072 | 0.132 | 0.197 | 0.304 |

The mean squared displacement of Sb, in Å²:

| Time (ps) | 300 K | 700 K | 1100 K | 1525 K | 1925 K |
| --- | --- | --- | --- | --- | --- |
| 0.05 | 0.010 | 0.023 | 0.037 | 0.052 | 0.068 |
| 0.10 | 0.019 | 0.044 | 0.071 | 0.103 | 0.143 |
| 0.15 | 0.020 | 0.048 | 0.077 | 0.117 | 0.169 |
| 0.25 | 0.016 | 0.041 | 0.069 | 0.109 | 0.169 |
| 0.45 | 0.012 | 0.032 | 0.056 | 0.088 | 0.148 |
| 0.75 | 0.016 | 0.037 | 0.061 | 0.093 | 0.137 |
| 1.35 | 0.014 | 0.034 | 0.058 | 0.092 | 0.147 |
| 2.30 | 0.016 | 0.035 | 0.059 | 0.094 | 0.145 |
| 4.00 | 0.013 | 0.037 | 0.058 | 0.091 | 0.146 |
| 6.00 | 0.014 | 0.038 | 0.057 | 0.096 | 0.145 |
| 8.00 | 0.014 | 0.035 | 0.058 | 0.097 | 0.146 |
| 10.00 | 0.013 | 0.036 | 0.058 | 0.098 | 0.143 |
| 12.00 | 0.013 | 0.036 | 0.060 | 0.090 | 0.150 |
| 14.00 | 0.014 | 0.035 | 0.060 | 0.095 | 0.152 |
| 16.00 | 0.015 | 0.034 | 0.059 | 0.092 | 0.137 |

The mean squared displacement of Gd, in Å²:

| Time (ps) | 300 K | 700 K | 1100 K | 1525 K | 1925 K |
| --- | --- | --- | --- | --- | --- |
| 0.05 | 0.010 | 0.024 | 0.038 | 0.052 | 0.068 |
| 0.10 | 0.028 | 0.069 | 0.108 | 0.150 | 0.199 |
| 0.15 | 0.039 | 0.098 | 0.157 | 0.223 | 0.305 |
| 0.25 | 0.033 | 0.091 | 0.157 | 0.238 | 0.352 |
| 0.45 | 0.019 | 0.052 | 0.095 | 0.152 | 0.252 |
| 0.75 | 0.029 | 0.073 | 0.120 | 0.180 | 0.256 |
| 1.35 | 0.024 | 0.060 | 0.111 | 0.173 | 0.270 |
| 2.30 | 0.025 | 0.062 | 0.115 | 0.176 | 0.265 |
| 4.00 | 0.024 | 0.070 | 0.112 | 0.168 | 0.262 |
| 6.00 | 0.025 | 0.067 | 0.115 | 0.178 | 0.266 |
| 8.00 | 0.024 | 0.067 | 0.114 | 0.177 | 0.257 |
| 10.00 | 0.024 | 0.067 | 0.113 | 0.171 | 0.268 |
| 12.00 | 0.023 | 0.066 | 0.115 | 0.175 | 0.274 |
| 14.00 | 0.024 | 0.068 | 0.108 | 0.182 | 0.256 |
| 16.00 | 0.025 | 0.064 | 0.116 | 0.173 | 0.265 |

U is the variance of an atom's position along one direction, for the atoms that kept to one site, with their mean position over each picosecond within 1 Å of it, and B = 8π²U is the thermal factor that diffraction would measure. Their errors are from the scatter among copies of one site, and from how far the run was off its temperature, and are doubled, since the copies don't move independently. The counts and the furthest move compare an atom's mean position in the last picosecond with that in the first, so they leave out vibration and fast turning. D is a sixth of the slope of the mean squared displacement, between a tenth and four tenths of the run. It is resolved if it's over three times its error, from resampling the atoms, and ten atoms went beyond 2 Å, or if it's over twice its error and five went beyond 6 Å. The element then diffuses if two went beyond 6 Å, and otherwise D is an upper limit. Short of that, it changes place if any atom went beyond 2 Å, and strays if over a quarter of its atoms didn't keep to one site. Otherwise it vibrates, off its site if half its atoms ended over 0.5 Å from any.

| T (K) | Element | Atoms | Kept one site | Median from a site (Å) | U (Å²) | B (Å²) | Over 2 Å | Over 6 Å | Furthest (Å) | D (cm²/s) | Verdict |
| --- | --- | --- | --- | --- | --- | --- | --- | --- | --- | --- | --- |
| 300 | O | 240 | 240 | 0.02 | 0.0052 ± 0.0002 | 0.41 ± 0.01 | 0 | 0 | 0.1 | not resolved | vibrates |
| 300 | Mn | 48 | 48 | 0.01 | 0.0050 ± 0.0002 | 0.39 ± 0.01 | 0 | 0 | 0.0 | not resolved | vibrates |
| 300 | Sb | 48 | 48 | 0.01 | 0.0024 ± 0.0001 | 0.19 ± 0.01 | 0 | 0 | 0.0 | not resolved | vibrates |
| 300 | Gd | 48 | 48 | 0.01 | 0.0042 ± 0.0002 | 0.33 ± 0.01 | 0 | 0 | 0.0 | not resolved | vibrates |
| 700 | O | 240 | 240 | 0.03 | 0.0132 ± 0.0004 | 1.04 ± 0.04 | 0 | 0 | 0.1 | not resolved | vibrates |
| 700 | Mn | 48 | 48 | 0.03 | 0.0125 ± 0.0004 | 0.98 ± 0.04 | 0 | 0 | 0.1 | not resolved | vibrates |
| 700 | Sb | 48 | 48 | 0.01 | 0.0060 ± 0.0002 | 0.48 ± 0.02 | 0 | 0 | 0.0 | not resolved | vibrates |
| 700 | Gd | 48 | 48 | 0.03 | 0.0111 ± 0.0004 | 0.88 ± 0.03 | 0 | 0 | 0.1 | not resolved | vibrates |
| 1100 | O | 240 | 240 | 0.05 | 0.0229 ± 0.0007 | 1.81 ± 0.05 | 0 | 0 | 0.2 | not resolved | vibrates |
| 1100 | Mn | 48 | 48 | 0.04 | 0.0215 ± 0.0007 | 1.69 ± 0.05 | 0 | 0 | 0.1 | not resolved | vibrates |
| 1100 | Sb | 48 | 48 | 0.03 | 0.0101 ± 0.0003 | 0.79 ± 0.02 | 0 | 0 | 0.1 | not resolved | vibrates |
| 1100 | Gd | 48 | 48 | 0.05 | 0.0190 ± 0.0006 | 1.50 ± 0.05 | 0 | 0 | 0.1 | not resolved | vibrates |
| 1525 | O | 240 | 240 | 0.06 | 0.0358 ± 0.0005 | 2.83 ± 0.04 | 0 | 0 | 0.3 | not resolved | vibrates |
| 1525 | Mn | 48 | 48 | 0.07 | 0.0331 ± 0.0007 | 2.61 ± 0.05 | 0 | 0 | 0.3 | not resolved | vibrates |
| 1525 | Sb | 48 | 48 | 0.04 | 0.0155 ± 0.0003 | 1.23 ± 0.02 | 0 | 0 | 0.1 | not resolved | vibrates |
| 1525 | Gd | 48 | 48 | 0.08 | 0.0288 ± 0.0007 | 2.27 ± 0.05 | 0 | 0 | 0.2 | not resolved | vibrates |
| 1925 | O | 240 | 240 | 0.09 | 0.0543 ± 0.0016 | 4.29 ± 0.12 | 0 | 0 | 0.3 | not resolved | vibrates |
| 1925 | Mn | 48 | 48 | 0.09 | 0.0526 ± 0.0019 | 4.15 ± 0.15 | 0 | 0 | 0.2 | not resolved | vibrates |
| 1925 | Sb | 48 | 48 | 0.04 | 0.0238 ± 0.0007 | 1.88 ± 0.06 | 0 | 0 | 0.1 | not resolved | vibrates |
| 1925 | Gd | 48 | 48 | 0.13 | 0.0433 ± 0.0014 | 3.42 ± 0.11 | 0 | 0 | 0.2 | not resolved | vibrates |

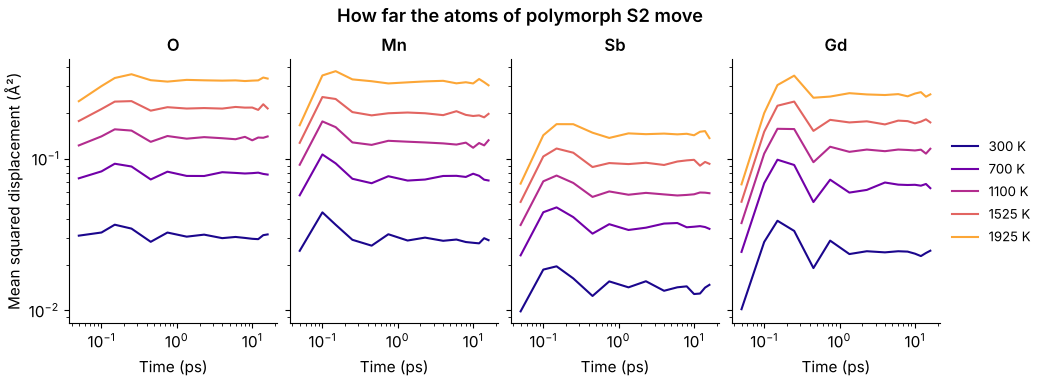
Each element's mean squared displacement against time in polymorph S2, with no defects put in. A level line is bounded motion, such as vibration or a group's turning, and one that keeps rising is hopping, diffusion or the sliding of layers or chains.

### Radial distributions

g(r) is the density of one element's atoms at a distance r from another's, over their mean density. It was gathered in the mean cell in steps of 0.05 Å, and is printed in steps of 0.1 Å from the first that isn't empty.

At 300 K:

| r (Å) | O–O | O–Mn | O–Sb | O–Gd | Mn–Mn | Mn–Sb | Mn–Gd | Sb–Sb | Sb–Gd | Gd–Gd |
| --- | --- | --- | --- | --- | --- | --- | --- | --- | --- | --- |
| 1.85 | 0 | 0 | 0.70 | 0 | 0 | 0 | 0 | 0 | 0 | 0 |
| 1.95 | 0 | 0.30 | 13.67 | 0 | 0 | 0 | 0 | 0 | 0 | 0 |
| 2.05 | 0 | 4.25 | 8.35 | 0 | 0 | 0 | 0 | 0 | 0 | 0 |
| 2.15 | 0 | 7.24 | 0.70 | 0.31 | 0 | 0 | 0 | 0 | 0 | 0 |
| 2.25 | 0 | 4.56 | 0.01 | 3.89 | 0 | 0 | 0 | 0 | 0 | 0 |
| 2.35 | 0 | 2.20 | 0 | 5.78 | 0 | 0 | 0 | 0 | 0 | 0 |
| 2.45 | 0.16 | 0.71 | 0 | 5.03 | 0 | 0 | 0 | 0 | 0 | 0 |
| 2.55 | 1.39 | 0.11 | 0 | 2.78 | 0 | 0 | 0 | 0 | 0 | 0 |
| 2.65 | 2.20 | 0.01 | 0 | 0.90 | 0 | 0 | 0 | 0 | 0 | 0 |
| 2.75 | 2.30 | 0 | 0 | 0.44 | 0 | 0 | 0 | 0 | 0 | 0 |
| 2.85 | 3.06 | 0 | 0 | 0.48 | 0 | 0 | 0 | 0 | 0 | 0 |
| 2.95 | 3.54 | 0 | 0 | 0.45 | 0 | 0.10 | 0 | 0 | 0 | 0 |
| 3.05 | 2.31 | 0 | 0 | 0.33 | 0 | 2.69 | 0.02 | 0 | 0 | 0 |
| 3.15 | 1.17 | 0.01 | 0 | 0.33 | 0 | 9.05 | 0.44 | 0 | 0 | 0 |
| 3.25 | 1.08 | 0.09 | 0.02 | 0.59 | 0 | 3.48 | 3.01 | 0 | 0.57 | 0 |
| 3.35 | 1.05 | 0.49 | 0.20 | 1.00 | 0.17 | 0.19 | 5.40 | 0 | 6.06 | 0 |
| 3.45 | 0.63 | 1.16 | 0.82 | 1.18 | 0.90 | 0.01 | 3.78 | 0.13 | 5.92 | 0.16 |
| 3.55 | 0.28 | 1.55 | 1.28 | 0.74 | 3.70 | 0.25 | 2.14 | 3.82 | 1.23 | 2.65 |
| 3.65 | 0.10 | 1.37 | 1.32 | 0.26 | 4.56 | 1.86 | 3.33 | 6.72 | 3.33 | 5.85 |
| 3.75 | 0.14 | 1.28 | 1.31 | 0.04 | 2.09 | 3.63 | 3.54 | 1.08 | 5.14 | 2.72 |
| 3.85 | 0.58 | 1.43 | 1.50 | 0.01 | 0.33 | 4.98 | 2.39 | 0.01 | 2.31 | 0.20 |
| 3.95 | 0.93 | 0.98 | 1.44 | 0.07 | 0.02 | 3.84 | 1.92 | 0 | 2.66 | 0.01 |
| 4.05 | 0.90 | 0.72 | 0.74 | 0.40 | 0 | 1.06 | 3.53 | 0 | 4.40 | 0 |
| 4.15 | 1.01 | 1.04 | 0.16 | 1.09 | 0 | 0.08 | 3.18 | 0 | 2.07 | 0 |
| 4.25 | 1.14 | 1.08 | 0.20 | 1.39 | 0 | 0 | 1.10 | 0 | 0.20 | 0 |
| 4.35 | 0.79 | 0.98 | 0.87 | 1.23 | 0 | 0 | 0.13 | 0 | 0 | 0 |
| 4.45 | 0.56 | 1.23 | 1.86 | 1.65 | 0 | 0 | 0 | 0 | 0 | 0 |
| 4.55 | 0.49 | 1.47 | 1.89 | 1.85 | 0 | 0 | 0 | 0 | 0 | 0 |
| 4.65 | 0.57 | 1.59 | 1.89 | 1.42 | 0 | 0 | 0 | 0 | 0 | 0 |
| 4.75 | 0.80 | 2.13 | 2.24 | 0.90 | 0 | 0 | 0 | 0 | 0 | 0 |
| 4.85 | 1.18 | 2.01 | 1.62 | 0.96 | 0 | 0.01 | 0 | 0 | 0 | 0 |
| 4.95 | 1.50 | 0.90 | 1.02 | 1.32 | 0 | 0.17 | 0 | 0 | 0 | 0.01 |
| 5.05 | 1.36 | 0.46 | 0.39 | 1.60 | 0.09 | 0.91 | 0 | 0.01 | 0 | 0.20 |
| 5.15 | 1.43 | 0.39 | 0.14 | 1.40 | 0.92 | 1.83 | 0 | 0.53 | 0 | 0.99 |
| 5.25 | 1.66 | 0.27 | 0.26 | 1.36 | 2.19 | 1.68 | 0 | 2.85 | 0 | 1.98 |
| 5.35 | 1.44 | 0.32 | 0.66 | 1.82 | 1.89 | 0.99 | 0 | 1.94 | 0 | 1.73 |
| 5.45 | 0.94 | 0.93 | 1.27 | 1.60 | 0.43 | 1.19 | 0.03 | 0.20 | 0 | 0.57 |
| 5.55 | 0.67 | 1.50 | 1.42 | 0.79 | 0.12 | 2.17 | 0.25 | 0.01 | 0.03 | 0.86 |
| 5.65 | 0.88 | 1.26 | 0.79 | 0.51 | 0.79 | 1.43 | 0.91 | 0.52 | 0.43 | 2.98 |
| 5.75 | 1.26 | 0.81 | 0.72 | 0.71 | 2.29 | 0.29 | 1.50 | 3.96 | 1.24 | 3.86 |
| 5.85 | 1.30 | 0.63 | 0.91 | 0.80 | 3.41 | 0.02 | 1.51 | 4.00 | 1.34 | 1.87 |
| 5.95 | 0.97 | 0.78 | 0.96 | 0.77 | 2.11 | 0 | 1.54 | 0.68 | 1.44 | 1.21 |

At 700 K:

| r (Å) | O–O | O–Mn | O–Sb | O–Gd | Mn–Mn | Mn–Sb | Mn–Gd | Sb–Sb | Sb–Gd | Gd–Gd |
| --- | --- | --- | --- | --- | --- | --- | --- | --- | --- | --- |
| 1.85 | 0 | 0.05 | 2.08 | 0 | 0 | 0 | 0 | 0 | 0 | 0 |
| 1.95 | 0 | 1.09 | 11.34 | 0 | 0 | 0 | 0 | 0 | 0 | 0 |
| 2.05 | 0 | 4.20 | 8.11 | 0.06 | 0 | 0 | 0 | 0 | 0 | 0 |
| 2.15 | 0 | 5.73 | 1.82 | 1.03 | 0 | 0 | 0 | 0 | 0 | 0 |
| 2.25 | 0 | 4.21 | 0.21 | 3.85 | 0 | 0 | 0 | 0 | 0 | 0 |
| 2.35 | 0.04 | 2.33 | 0.01 | 5.05 | 0 | 0 | 0 | 0 | 0 | 0 |
| 2.45 | 0.36 | 1.14 | 0 | 4.15 | 0 | 0 | 0 | 0 | 0 | 0 |
| 2.55 | 1.27 | 0.44 | 0 | 2.69 | 0 | 0 | 0 | 0 | 0 | 0 |
| 2.65 | 2.09 | 0.14 | 0 | 1.48 | 0 | 0 | 0 | 0 | 0 | 0 |
| 2.75 | 2.57 | 0.04 | 0 | 0.79 | 0 | 0 | 0 | 0 | 0 | 0 |
| 2.85 | 2.97 | 0.01 | 0 | 0.53 | 0 | 0.02 | 0 | 0 | 0 | 0 |
| 2.95 | 2.92 | 0.01 | 0 | 0.44 | 0 | 0.49 | 0 | 0 | 0 | 0 |
| 3.05 | 2.20 | 0.03 | 0 | 0.40 | 0 | 3.25 | 0.12 | 0 | 0 | 0 |
| 3.15 | 1.52 | 0.09 | 0.01 | 0.54 | 0.01 | 6.16 | 0.98 | 0 | 0.15 | 0 |
| 3.25 | 1.15 | 0.29 | 0.07 | 0.64 | 0.08 | 4.28 | 2.73 | 0 | 1.30 | 0 |
| 3.35 | 0.94 | 0.57 | 0.28 | 0.78 | 0.52 | 1.21 | 3.95 | 0 | 4.51 | 0.06 |
| 3.45 | 0.69 | 0.95 | 0.73 | 0.79 | 1.48 | 0.32 | 3.85 | 0.44 | 5.21 | 0.76 |
| 3.55 | 0.43 | 1.23 | 1.12 | 0.67 | 2.64 | 0.66 | 3.14 | 3.12 | 3.28 | 2.40 |
| 3.65 | 0.24 | 1.33 | 1.33 | 0.42 | 3.10 | 1.79 | 3.16 | 5.30 | 3.35 | 3.93 |
| 3.75 | 0.26 | 1.36 | 1.30 | 0.23 | 2.32 | 3.36 | 2.98 | 2.55 | 3.45 | 3.07 |
| 3.85 | 0.55 | 1.32 | 1.35 | 0.14 | 1.16 | 3.89 | 2.77 | 0.35 | 3.12 | 1.09 |
| 3.95 | 0.80 | 1.06 | 1.25 | 0.23 | 0.37 | 3.26 | 2.88 | 0.02 | 2.83 | 0.26 |
| 4.05 | 0.86 | 0.95 | 0.85 | 0.51 | 0.10 | 1.79 | 2.87 | 0 | 3.26 | 0.04 |
| 4.15 | 0.95 | 0.92 | 0.48 | 0.88 | 0.01 | 0.72 | 2.51 | 0 | 2.48 | 0 |
| 4.25 | 0.95 | 0.95 | 0.43 | 1.21 | 0 | 0.15 | 1.40 | 0 | 0.86 | 0 |
| 4.35 | 0.85 | 0.99 | 0.85 | 1.34 | 0 | 0.01 | 0.58 | 0 | 0.20 | 0 |
| 4.45 | 0.68 | 1.21 | 1.49 | 1.52 | 0 | 0 | 0.12 | 0 | 0.03 | 0 |
| 4.55 | 0.60 | 1.42 | 1.80 | 1.60 | 0 | 0 | 0.04 | 0 | 0 | 0 |
| 4.65 | 0.65 | 1.61 | 1.94 | 1.40 | 0 | 0 | 0 | 0 | 0 | 0 |
| 4.75 | 0.83 | 1.91 | 1.98 | 1.15 | 0 | 0.01 | 0 | 0 | 0 | 0.01 |
| 4.85 | 1.09 | 1.77 | 1.66 | 1.08 | 0.01 | 0.08 | 0 | 0 | 0 | 0.05 |
| 4.95 | 1.31 | 1.29 | 1.14 | 1.27 | 0.07 | 0.35 | 0 | 0.01 | 0 | 0.17 |
| 5.05 | 1.42 | 0.68 | 0.63 | 1.44 | 0.30 | 0.86 | 0 | 0.10 | 0 | 0.45 |
| 5.15 | 1.46 | 0.43 | 0.36 | 1.49 | 0.83 | 1.41 | 0 | 0.86 | 0 | 0.97 |
| 5.25 | 1.44 | 0.36 | 0.35 | 1.47 | 1.53 | 1.52 | 0.01 | 1.81 | 0 | 1.23 |
| 5.35 | 1.34 | 0.50 | 0.59 | 1.53 | 1.63 | 1.27 | 0.02 | 1.88 | 0 | 1.32 |
| 5.45 | 1.11 | 0.81 | 0.98 | 1.39 | 0.99 | 1.30 | 0.12 | 0.78 | 0.02 | 1.24 |
| 5.55 | 0.95 | 1.14 | 1.24 | 1.02 | 0.72 | 1.53 | 0.34 | 0.25 | 0.11 | 1.52 |
| 5.65 | 0.94 | 1.14 | 0.99 | 0.76 | 1.02 | 1.41 | 0.75 | 0.92 | 0.45 | 2.30 |
| 5.75 | 1.05 | 0.99 | 0.82 | 0.72 | 1.92 | 0.74 | 1.04 | 2.72 | 0.98 | 2.75 |
| 5.85 | 1.10 | 0.82 | 0.88 | 0.77 | 2.40 | 0.23 | 1.36 | 3.37 | 1.31 | 2.33 |
| 5.95 | 1.03 | 0.75 | 1.01 | 0.73 | 2.27 | 0.04 | 1.47 | 1.76 | 1.45 | 1.62 |

At 1100 K:

| r (Å) | O–O | O–Mn | O–Sb | O–Gd | Mn–Mn | Mn–Sb | Mn–Gd | Sb–Sb | Sb–Gd | Gd–Gd |
| --- | --- | --- | --- | --- | --- | --- | --- | --- | --- | --- |
| 1.75 | 0 | 0 | 0.08 | 0 | 0 | 0 | 0 | 0 | 0 | 0 |
| 1.85 | 0 | 0.26 | 2.97 | 0 | 0 | 0 | 0 | 0 | 0 | 0 |
| 1.95 | 0 | 1.70 | 9.72 | 0.01 | 0 | 0 | 0 | 0 | 0 | 0 |
| 2.05 | 0 | 3.92 | 7.75 | 0.24 | 0 | 0 | 0 | 0 | 0 | 0 |
| 2.15 | 0 | 4.80 | 2.53 | 1.46 | 0 | 0 | 0 | 0 | 0 | 0 |
| 2.25 | 0.01 | 3.83 | 0.54 | 3.59 | 0 | 0 | 0 | 0 | 0 | 0 |
| 2.35 | 0.11 | 2.36 | 0.11 | 4.49 | 0 | 0 | 0 | 0 | 0 | 0 |
| 2.45 | 0.48 | 1.31 | 0.01 | 3.75 | 0 | 0 | 0 | 0 | 0 | 0 |
| 2.55 | 1.14 | 0.68 | 0 | 2.59 | 0 | 0 | 0 | 0 | 0 | 0 |
| 2.65 | 2.06 | 0.35 | 0 | 1.69 | 0 | 0 | 0 | 0 | 0 | 0 |
| 2.75 | 2.64 | 0.17 | 0 | 0.98 | 0 | 0 | 0 | 0 | 0 | 0 |
| 2.85 | 2.81 | 0.07 | 0 | 0.70 | 0 | 0.15 | 0.01 | 0 | 0 | 0 |
| 2.95 | 2.63 | 0.06 | 0 | 0.57 | 0.01 | 0.85 | 0.10 | 0 | 0 | 0 |
| 3.05 | 2.18 | 0.11 | 0.01 | 0.51 | 0.01 | 2.96 | 0.36 | 0 | 0.03 | 0 |
| 3.15 | 1.63 | 0.18 | 0.04 | 0.57 | 0.13 | 4.76 | 1.12 | 0 | 0.31 | 0 |
| 3.25 | 1.23 | 0.31 | 0.13 | 0.59 | 0.25 | 4.22 | 2.33 | 0.01 | 1.45 | 0.04 |
| 3.35 | 0.94 | 0.59 | 0.34 | 0.64 | 0.68 | 2.03 | 3.49 | 0.08 | 3.54 | 0.26 |
| 3.45 | 0.72 | 0.87 | 0.66 | 0.70 | 1.41 | 0.85 | 3.52 | 0.85 | 4.76 | 1.11 |
| 3.55 | 0.50 | 1.07 | 0.99 | 0.60 | 2.21 | 1.06 | 3.42 | 2.56 | 4.05 | 2.05 |
| 3.65 | 0.37 | 1.21 | 1.18 | 0.51 | 2.38 | 1.81 | 3.21 | 4.11 | 3.51 | 3.07 |
| 3.75 | 0.35 | 1.29 | 1.31 | 0.35 | 2.32 | 2.71 | 3.06 | 3.02 | 3.24 | 2.66 |
| 3.85 | 0.54 | 1.27 | 1.28 | 0.27 | 1.24 | 3.30 | 2.74 | 1.03 | 3.10 | 1.62 |
| 3.95 | 0.75 | 1.17 | 1.17 | 0.39 | 0.72 | 3.07 | 2.92 | 0.17 | 3.00 | 0.69 |
| 4.05 | 0.81 | 1.04 | 0.92 | 0.53 | 0.34 | 1.98 | 2.75 | 0 | 2.99 | 0.15 |
| 4.15 | 0.85 | 0.93 | 0.68 | 0.83 | 0.12 | 1.03 | 2.36 | 0 | 2.28 | 0.02 |
| 4.25 | 0.89 | 0.93 | 0.62 | 1.09 | 0.03 | 0.45 | 1.46 | 0 | 1.25 | 0 |
| 4.35 | 0.82 | 1.04 | 0.86 | 1.25 | 0.01 | 0.16 | 0.85 | 0 | 0.52 | 0 |
| 4.45 | 0.75 | 1.19 | 1.26 | 1.42 | 0 | 0.07 | 0.37 | 0 | 0.14 | 0 |
| 4.55 | 0.70 | 1.38 | 1.64 | 1.45 | 0 | 0.01 | 0.14 | 0 | 0.04 | 0 |
| 4.65 | 0.74 | 1.58 | 1.86 | 1.36 | 0 | 0.01 | 0.04 | 0 | 0.01 | 0.01 |
| 4.75 | 0.87 | 1.67 | 1.87 | 1.25 | 0.01 | 0.07 | 0.01 | 0 | 0 | 0.02 |
| 4.85 | 1.04 | 1.67 | 1.62 | 1.19 | 0.04 | 0.18 | 0 | 0 | 0 | 0.10 |
| 4.95 | 1.22 | 1.34 | 1.28 | 1.26 | 0.13 | 0.42 | 0 | 0.05 | 0 | 0.23 |
| 5.05 | 1.33 | 0.93 | 0.83 | 1.41 | 0.36 | 0.77 | 0 | 0.23 | 0 | 0.48 |
| 5.15 | 1.42 | 0.60 | 0.53 | 1.47 | 0.82 | 1.12 | 0.01 | 0.74 | 0 | 0.89 |
| 5.25 | 1.39 | 0.48 | 0.43 | 1.47 | 1.20 | 1.33 | 0.02 | 1.40 | 0 | 1.05 |
| 5.35 | 1.34 | 0.57 | 0.58 | 1.40 | 1.31 | 1.41 | 0.05 | 1.68 | 0.01 | 1.22 |
| 5.45 | 1.19 | 0.75 | 0.81 | 1.31 | 1.31 | 1.35 | 0.19 | 1.06 | 0.03 | 1.39 |
| 5.55 | 1.04 | 0.95 | 1.04 | 1.11 | 1.05 | 1.34 | 0.36 | 0.65 | 0.12 | 1.63 |
| 5.65 | 1.01 | 1.05 | 1.05 | 0.90 | 1.21 | 1.29 | 0.60 | 1.09 | 0.42 | 2.00 |
| 5.75 | 1.00 | 0.99 | 0.95 | 0.82 | 1.63 | 0.88 | 0.92 | 2.03 | 0.80 | 2.19 |
| 5.85 | 1.02 | 0.89 | 0.92 | 0.76 | 1.99 | 0.44 | 1.23 | 2.71 | 1.20 | 2.18 |
| 5.95 | 0.99 | 0.82 | 1.03 | 0.72 | 2.19 | 0.17 | 1.39 | 2.03 | 1.42 | 1.76 |

At 1525 K:

| r (Å) | O–O | O–Mn | O–Sb | O–Gd | Mn–Mn | Mn–Sb | Mn–Gd | Sb–Sb | Sb–Gd | Gd–Gd |
| --- | --- | --- | --- | --- | --- | --- | --- | --- | --- | --- |
| 1.75 | 0 | 0.03 | 0.24 | 0 | 0 | 0 | 0 | 0 | 0 | 0 |
| 1.85 | 0 | 0.51 | 3.51 | 0 | 0 | 0 | 0 | 0 | 0 | 0 |
| 1.95 | 0 | 2.00 | 8.59 | 0.02 | 0 | 0 | 0 | 0 | 0 | 0 |
| 2.05 | 0 | 3.70 | 6.98 | 0.48 | 0 | 0 | 0 | 0 | 0 | 0 |
| 2.15 | 0 | 4.21 | 3.16 | 1.81 | 0 | 0 | 0 | 0 | 0 | 0 |
| 2.25 | 0.03 | 3.34 | 1.01 | 3.42 | 0 | 0 | 0 | 0 | 0 | 0 |
| 2.35 | 0.16 | 2.34 | 0.26 | 4.13 | 0 | 0 | 0 | 0 | 0 | 0 |
| 2.45 | 0.55 | 1.48 | 0.06 | 3.44 | 0 | 0 | 0 | 0 | 0 | 0 |
| 2.55 | 1.24 | 0.85 | 0.02 | 2.51 | 0 | 0 | 0 | 0 | 0 | 0 |
| 2.65 | 1.99 | 0.52 | 0.01 | 1.64 | 0 | 0 | 0 | 0 | 0 | 0 |
| 2.75 | 2.51 | 0.29 | 0 | 1.07 | 0 | 0.04 | 0 | 0 | 0 | 0 |
| 2.85 | 2.65 | 0.18 | 0 | 0.86 | 0.01 | 0.34 | 0.04 | 0 | 0 | 0 |
| 2.95 | 2.46 | 0.15 | 0 | 0.67 | 0.01 | 1.12 | 0.16 | 0 | 0 | 0 |
| 3.05 | 2.12 | 0.18 | 0.02 | 0.64 | 0.11 | 2.75 | 0.44 | 0 | 0.07 | 0 |
| 3.15 | 1.67 | 0.23 | 0.07 | 0.59 | 0.16 | 3.86 | 1.18 | 0 | 0.51 | 0.01 |
| 3.25 | 1.26 | 0.38 | 0.15 | 0.59 | 0.50 | 3.72 | 2.05 | 0.02 | 1.60 | 0.09 |
| 3.35 | 1.01 | 0.59 | 0.37 | 0.63 | 0.85 | 2.54 | 2.89 | 0.16 | 3.32 | 0.34 |
| 3.45 | 0.76 | 0.79 | 0.63 | 0.59 | 1.28 | 1.52 | 3.29 | 0.81 | 4.06 | 1.14 |
| 3.55 | 0.58 | 0.96 | 0.91 | 0.54 | 1.84 | 1.36 | 3.64 | 2.42 | 4.09 | 2.13 |
| 3.65 | 0.45 | 1.18 | 1.10 | 0.48 | 2.01 | 1.83 | 3.30 | 3.42 | 3.64 | 2.47 |
| 3.75 | 0.46 | 1.22 | 1.20 | 0.45 | 1.76 | 2.39 | 3.10 | 2.90 | 3.36 | 2.30 |
| 3.85 | 0.57 | 1.17 | 1.21 | 0.40 | 1.49 | 2.74 | 3.00 | 1.50 | 3.13 | 1.76 |
| 3.95 | 0.70 | 1.15 | 1.09 | 0.50 | 0.95 | 2.65 | 3.08 | 0.51 | 2.81 | 0.95 |
| 4.05 | 0.77 | 1.09 | 1.00 | 0.59 | 0.50 | 1.92 | 2.75 | 0.10 | 2.78 | 0.41 |
| 4.15 | 0.80 | 0.94 | 0.80 | 0.79 | 0.27 | 1.34 | 2.18 | 0.02 | 2.23 | 0.11 |
| 4.25 | 0.83 | 0.95 | 0.81 | 0.99 | 0.09 | 0.80 | 1.53 | 0 | 1.42 | 0.02 |
| 4.35 | 0.81 | 1.06 | 0.90 | 1.19 | 0.05 | 0.38 | 0.96 | 0 | 0.79 | 0.01 |
| 4.45 | 0.78 | 1.14 | 1.19 | 1.28 | 0.02 | 0.18 | 0.49 | 0 | 0.36 | 0 |
| 4.55 | 0.75 | 1.32 | 1.49 | 1.38 | 0.01 | 0.08 | 0.24 | 0 | 0.16 | 0.02 |
| 4.65 | 0.79 | 1.49 | 1.70 | 1.30 | 0 | 0.09 | 0.09 | 0 | 0.05 | 0.02 |
| 4.75 | 0.89 | 1.62 | 1.73 | 1.30 | 0.03 | 0.12 | 0.01 | 0.01 | 0.01 | 0.06 |
| 4.85 | 1.04 | 1.58 | 1.57 | 1.28 | 0.07 | 0.22 | 0 | 0 | 0 | 0.14 |
| 4.95 | 1.16 | 1.35 | 1.29 | 1.30 | 0.18 | 0.45 | 0 | 0.05 | 0 | 0.26 |
| 5.05 | 1.25 | 1.06 | 0.99 | 1.37 | 0.36 | 0.76 | 0.01 | 0.23 | 0 | 0.46 |
| 5.15 | 1.34 | 0.78 | 0.73 | 1.43 | 0.69 | 1.01 | 0.01 | 0.68 | 0 | 0.72 |
| 5.25 | 1.35 | 0.64 | 0.59 | 1.42 | 0.93 | 1.19 | 0.02 | 1.09 | 0 | 0.92 |
| 5.35 | 1.30 | 0.64 | 0.63 | 1.33 | 1.30 | 1.35 | 0.09 | 1.28 | 0.01 | 1.14 |
| 5.45 | 1.22 | 0.73 | 0.76 | 1.27 | 1.24 | 1.38 | 0.16 | 1.31 | 0.06 | 1.38 |
| 5.55 | 1.13 | 0.87 | 0.94 | 1.12 | 1.32 | 1.31 | 0.33 | 1.03 | 0.17 | 1.74 |
| 5.65 | 1.05 | 0.95 | 0.98 | 1.00 | 1.43 | 1.17 | 0.53 | 1.28 | 0.42 | 1.98 |
| 5.75 | 1.02 | 0.97 | 0.99 | 0.88 | 1.66 | 0.85 | 0.73 | 1.82 | 0.77 | 1.94 |
| 5.85 | 0.99 | 0.89 | 0.96 | 0.81 | 1.84 | 0.58 | 1.00 | 2.20 | 1.08 | 1.93 |
| 5.95 | 0.95 | 0.86 | 0.98 | 0.75 | 1.98 | 0.33 | 1.22 | 2.11 | 1.32 | 1.71 |

At 1925 K:

| r (Å) | O–O | O–Mn | O–Sb | O–Gd | Mn–Mn | Mn–Sb | Mn–Gd | Sb–Sb | Sb–Gd | Gd–Gd |
| --- | --- | --- | --- | --- | --- | --- | --- | --- | --- | --- |
| 1.65 | 0 | 0.01 | 0 | 0 | 0 | 0 | 0 | 0 | 0 | 0 |
| 1.75 | 0 | 0.12 | 0.45 | 0 | 0 | 0 | 0 | 0 | 0 | 0 |
| 1.85 | 0 | 0.76 | 3.75 | 0 | 0 | 0 | 0 | 0 | 0 | 0 |
| 1.95 | 0 | 2.13 | 7.59 | 0.11 | 0 | 0 | 0 | 0 | 0 | 0 |
| 2.05 | 0 | 3.46 | 6.67 | 0.68 | 0 | 0 | 0 | 0 | 0 | 0 |
| 2.15 | 0.01 | 3.69 | 3.43 | 1.98 | 0 | 0 | 0 | 0 | 0 | 0 |
| 2.25 | 0.06 | 3.07 | 1.36 | 3.25 | 0 | 0 | 0 | 0 | 0 | 0 |
| 2.35 | 0.22 | 2.21 | 0.45 | 3.59 | 0 | 0 | 0 | 0 | 0 | 0 |
| 2.45 | 0.63 | 1.56 | 0.16 | 3.31 | 0 | 0.01 | 0 | 0 | 0 | 0 |
| 2.55 | 1.25 | 0.97 | 0.07 | 2.41 | 0 | 0 | 0 | 0 | 0 | 0 |
| 2.65 | 1.93 | 0.65 | 0.03 | 1.78 | 0 | 0.01 | 0 | 0 | 0 | 0 |
| 2.75 | 2.36 | 0.43 | 0.02 | 1.28 | 0 | 0.08 | 0.02 | 0 | 0 | 0 |
| 2.85 | 2.48 | 0.33 | 0.01 | 0.91 | 0.06 | 0.44 | 0.05 | 0 | 0 | 0 |
| 2.95 | 2.35 | 0.25 | 0.02 | 0.75 | 0.07 | 1.09 | 0.25 | 0 | 0.03 | 0 |
| 3.05 | 2.03 | 0.27 | 0.04 | 0.65 | 0.16 | 2.37 | 0.61 | 0 | 0.16 | 0.01 |
| 3.15 | 1.69 | 0.34 | 0.09 | 0.61 | 0.29 | 3.26 | 1.26 | 0.02 | 0.53 | 0.01 |
| 3.25 | 1.33 | 0.44 | 0.20 | 0.63 | 0.57 | 3.50 | 1.97 | 0.04 | 1.60 | 0.15 |
| 3.35 | 1.06 | 0.56 | 0.37 | 0.55 | 0.81 | 2.71 | 2.57 | 0.18 | 2.94 | 0.48 |
| 3.45 | 0.81 | 0.76 | 0.58 | 0.53 | 1.26 | 2.10 | 3.05 | 0.97 | 3.79 | 1.10 |
| 3.55 | 0.66 | 0.90 | 0.81 | 0.52 | 1.50 | 1.83 | 3.20 | 2.08 | 4.12 | 1.77 |
| 3.65 | 0.55 | 1.03 | 1.01 | 0.52 | 1.83 | 1.95 | 3.41 | 2.97 | 3.62 | 2.27 |
| 3.75 | 0.54 | 1.14 | 1.09 | 0.49 | 1.69 | 2.16 | 3.20 | 2.64 | 3.38 | 2.15 |
| 3.85 | 0.60 | 1.13 | 1.15 | 0.51 | 1.18 | 2.25 | 3.08 | 1.80 | 3.18 | 1.62 |
| 3.95 | 0.70 | 1.13 | 1.06 | 0.56 | 0.99 | 2.30 | 3.05 | 0.85 | 2.86 | 1.19 |
| 4.05 | 0.75 | 1.06 | 1.02 | 0.66 | 0.64 | 1.87 | 2.50 | 0.28 | 2.60 | 0.63 |
| 4.15 | 0.77 | 0.99 | 0.92 | 0.79 | 0.50 | 1.45 | 2.15 | 0.09 | 2.07 | 0.23 |
| 4.25 | 0.77 | 1.00 | 0.89 | 0.97 | 0.22 | 1.01 | 1.63 | 0.02 | 1.57 | 0.16 |
| 4.35 | 0.79 | 1.04 | 0.99 | 1.10 | 0.11 | 0.59 | 1.13 | 0 | 0.95 | 0.04 |
| 4.45 | 0.77 | 1.12 | 1.21 | 1.21 | 0.08 | 0.40 | 0.72 | 0 | 0.60 | 0.01 |
| 4.55 | 0.81 | 1.28 | 1.39 | 1.24 | 0.05 | 0.23 | 0.42 | 0 | 0.34 | 0.02 |
| 4.65 | 0.83 | 1.39 | 1.56 | 1.28 | 0.05 | 0.20 | 0.18 | 0 | 0.17 | 0.03 |
| 4.75 | 0.93 | 1.52 | 1.58 | 1.32 | 0.03 | 0.25 | 0.13 | 0.01 | 0.06 | 0.10 |
| 4.85 | 1.01 | 1.52 | 1.49 | 1.30 | 0.09 | 0.32 | 0.04 | 0.03 | 0.03 | 0.20 |
| 4.95 | 1.12 | 1.38 | 1.34 | 1.36 | 0.23 | 0.48 | 0.02 | 0.08 | 0.01 | 0.30 |
| 5.05 | 1.22 | 1.14 | 1.09 | 1.39 | 0.36 | 0.71 | 0.02 | 0.25 | 0 | 0.44 |
| 5.15 | 1.27 | 0.93 | 0.85 | 1.39 | 0.60 | 0.83 | 0.03 | 0.52 | 0 | 0.62 |
| 5.25 | 1.27 | 0.80 | 0.76 | 1.37 | 0.96 | 1.05 | 0.06 | 0.95 | 0.01 | 0.88 |
| 5.35 | 1.30 | 0.76 | 0.70 | 1.30 | 1.10 | 1.23 | 0.10 | 1.09 | 0.03 | 1.11 |
| 5.45 | 1.22 | 0.74 | 0.75 | 1.23 | 1.28 | 1.28 | 0.19 | 1.23 | 0.08 | 1.34 |
| 5.55 | 1.16 | 0.82 | 0.85 | 1.13 | 1.37 | 1.23 | 0.31 | 1.20 | 0.19 | 1.55 |
| 5.65 | 1.10 | 0.88 | 0.97 | 1.01 | 1.48 | 1.10 | 0.46 | 1.36 | 0.42 | 1.74 |
| 5.75 | 1.04 | 0.90 | 0.97 | 0.93 | 1.55 | 0.93 | 0.67 | 1.56 | 0.66 | 1.78 |
| 5.85 | 0.97 | 0.90 | 0.96 | 0.86 | 1.67 | 0.68 | 0.84 | 1.97 | 0.93 | 1.76 |
| 5.95 | 0.94 | 0.89 | 0.99 | 0.77 | 1.90 | 0.47 | 1.08 | 2.08 | 1.20 | 1.68 |

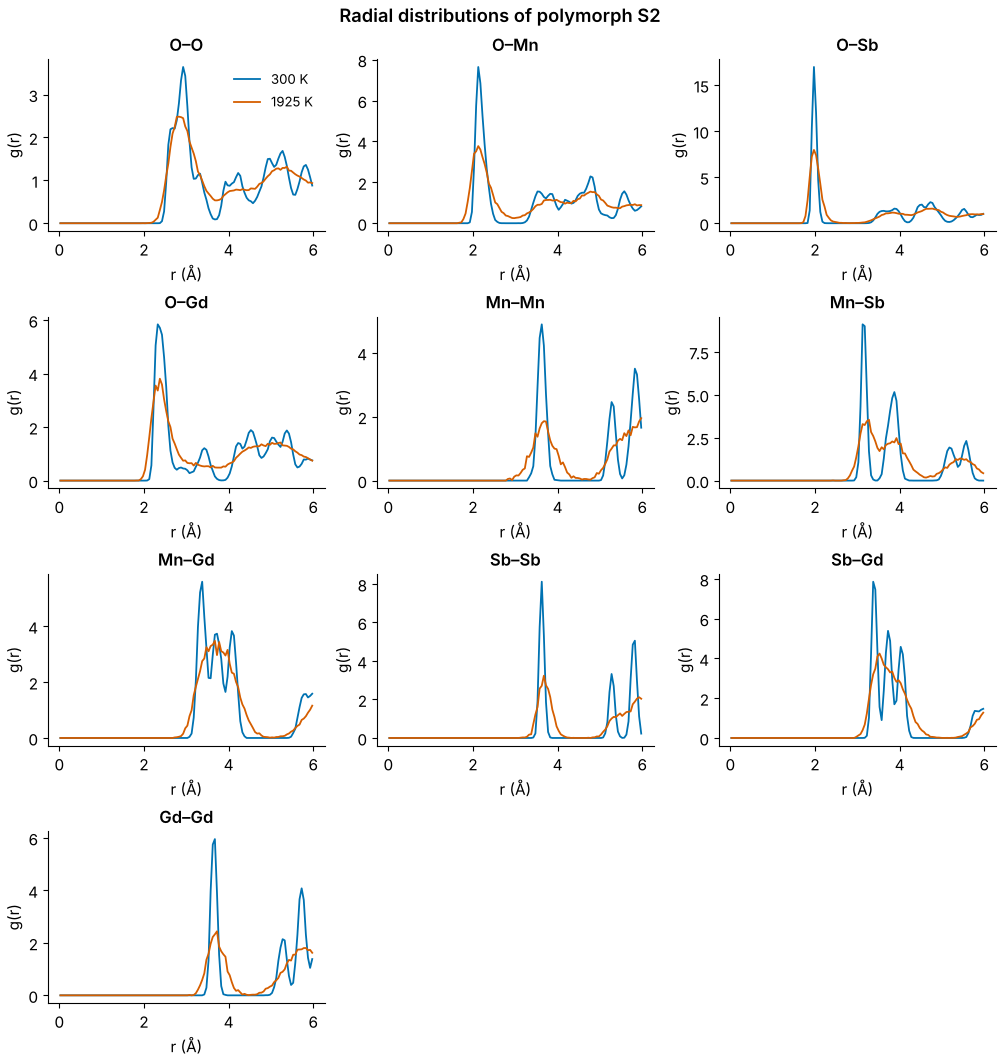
The radial distribution of each pair of elements in polymorph S2, at 300 and 1925 K.

The number of neighbours is the integral of 4πr²ρ g(r) out to the minimum after the first peak, on the finer steps. A peak under 0.8 doesn't count, and a pair is left out unless g(r), smoothed, then falls to under 1 and under 0.6 of the peak within the range gathered.

| T (K) | Pair | Peak (Å) | Height | Minimum (Å) | Of the second round the first | Of the first round the second |
| --- | --- | --- | --- | --- | --- | --- |
| 300 | O–O | 2.93 | 3.6 | 3.70 | 10.82 | 10.82 |
| 700 | O–O | 2.88 | 3.1 | 3.70 | 10.83 | 10.83 |
| 1100 | O–O | 2.88 | 2.8 | 3.75 | 10.92 | 10.92 |
| 1525 | O–O | 2.83 | 2.7 | 3.75 | 10.86 | 10.86 |
| 1925 | O–O | 2.83 | 2.5 | 3.75 | 10.75 | 10.75 |
| 300 | O–Mn | 2.12 | 7.6 | 2.90 | 1.20 | 6.00 |
| 700 | O–Mn | 2.12 | 5.8 | 2.95 | 1.20 | 6.00 |
| 1100 | O–Mn | 2.12 | 4.9 | 2.95 | 1.20 | 6.01 |
| 1525 | O–Mn | 2.12 | 4.4 | 3.00 | 1.21 | 6.05 |
| 1925 | O–Mn | 2.12 | 3.8 | 3.00 | 1.21 | 6.03 |
| 300 | O–Sb | 1.98 | 17.0 | 2.45 | 1.20 | 6.00 |
| 700 | O–Sb | 1.98 | 13.0 | 2.60 | 1.20 | 6.00 |
| 1100 | O–Sb | 1.98 | 10.7 | 2.70 | 1.20 | 6.00 |
| 1525 | O–Sb | 1.98 | 9.1 | 2.80 | 1.20 | 6.00 |
| 1925 | O–Sb | 1.98 | 8.0 | 2.85 | 1.20 | 6.00 |
| 300 | O–Gd | 2.33 | 5.8 | 3.10 | 1.58 | 7.88 |
| 700 | O–Gd | 2.33 | 5.1 | 3.90 | 2.21 | 11.04 |
| 1100 | O–Gd | 2.38 | 4.6 | 3.85 | 2.19 | 10.95 |
| 1525 | O–Gd | 2.38 | 4.1 | 3.85 | 2.17 | 10.86 |
| 1925 | O–Gd | 2.38 | 3.8 | 3.80 | 2.10 | 10.50 |
| 300 | Mn–Mn | 3.62 | 4.9 | 4.20 | 2.00 | 2.00 |
| 700 | Mn–Mn | 3.68 | 3.2 | 4.35 | 2.00 | 2.00 |
| 1100 | Mn–Mn | 3.73 | 2.5 | 4.55 | 2.00 | 2.00 |
| 1525 | Mn–Mn | 3.68 | 2.2 | 4.60 | 2.00 | 2.00 |
| 1925 | Mn–Mn | 3.68 | 1.9 | 4.70 | 2.01 | 2.01 |
| 300 | Mn–Sb | 3.12 | 9.1 | 3.45 | 2.00 | 2.00 |
| 700 | Mn–Sb | 3.18 | 6.3 | 3.50 | 2.03 | 2.03 |
| 1100 | Mn–Sb | 3.18 | 4.9 | 3.50 | 2.03 | 2.03 |
| 700 | Mn–Gd | 3.43 | 4.1 | 4.80 | 6.00 | 6.00 |
| 1100 | Mn–Gd | 3.43 | 3.6 | 5.00 | 6.00 | 6.00 |
| 1525 | Mn–Gd | 3.53 | 3.7 | 4.95 | 6.00 | 6.00 |
| 1925 | Mn–Gd | 3.68 | 3.5 | 5.05 | 6.00 | 6.00 |
| 300 | Sb–Sb | 3.62 | 8.1 | 4.00 | 2.00 | 2.00 |
| 700 | Sb–Sb | 3.62 | 5.5 | 4.15 | 2.00 | 2.00 |
| 1100 | Sb–Sb | 3.68 | 4.2 | 4.15 | 2.00 | 2.00 |
| 1525 | Sb–Sb | 3.68 | 3.5 | 4.30 | 2.00 | 2.00 |
| 1925 | Sb–Sb | 3.68 | 3.2 | 4.55 | 2.00 | 2.00 |
| 700 | Sb–Gd | 3.43 | 5.6 | 4.65 | 6.00 | 6.00 |
| 1100 | Sb–Gd | 3.48 | 4.8 | 4.85 | 6.00 | 6.00 |
| 1525 | Sb–Gd | 3.48 | 4.4 | 5.05 | 6.00 | 6.00 |
| 1925 | Sb–Gd | 3.53 | 4.2 | 5.10 | 6.00 | 6.00 |
| 300 | Gd–Gd | 3.68 | 6.0 | 4.10 | 2.00 | 2.00 |
| 700 | Gd–Gd | 3.68 | 4.1 | 4.30 | 2.00 | 2.00 |
| 1100 | Gd–Gd | 3.68 | 3.1 | 4.50 | 2.00 | 2.00 |
| 1525 | Gd–Gd | 3.68 | 2.7 | 4.45 | 2.00 | 2.00 |
| 1925 | Gd–Gd | 3.73 | 2.4 | 4.55 | 2.00 | 2.00 |

### Vibrational spectra

Each element's spectrum is the power of the Fourier transform of its velocities, in overlapping windows of 4 ps, with the frequencies corrected for the time step. For comparison the 1152 harmonic modes of the same box were found at 0 K by finite displacements, up to 22.0 THz, and none is imaginary beyond 0.3i THz. The difference between the two is from expansion and anharmonic motion.

The spectrum of O in 1/THz, smoothed by a Gaussian of σ = 0.30 THz, up to 25.2 THz and without the empty rows:

| THz | Harmonic | 300 K | 700 K | 1100 K | 1525 K | 1925 K |
| --- | --- | --- | --- | --- | --- | --- |
| 0.25 | 0.001 | 0.000 | 0.000 | 0.000 | 0.000 | 0.000 |
| 0.75 | 0.000 | 0.000 | 0.000 | 0.001 | 0.001 | 0.002 |
| 1.25 | 0.001 | 0.001 | 0.002 | 0.003 | 0.005 | 0.007 |
| 1.75 | 0.005 | 0.006 | 0.008 | 0.009 | 0.011 | 0.013 |
| 2.25 | 0.012 | 0.012 | 0.014 | 0.015 | 0.016 | 0.017 |
| 2.75 | 0.012 | 0.012 | 0.014 | 0.015 | 0.017 | 0.019 |
| 3.25 | 0.013 | 0.014 | 0.016 | 0.018 | 0.021 | 0.023 |
| 3.75 | 0.016 | 0.017 | 0.021 | 0.022 | 0.025 | 0.027 |
| 4.25 | 0.018 | 0.022 | 0.023 | 0.026 | 0.028 | 0.030 |
| 4.75 | 0.023 | 0.026 | 0.025 | 0.028 | 0.030 | 0.032 |
| 5.25 | 0.022 | 0.026 | 0.028 | 0.029 | 0.031 | 0.034 |
| 5.75 | 0.025 | 0.026 | 0.030 | 0.031 | 0.034 | 0.039 |
| 6.25 | 0.028 | 0.029 | 0.034 | 0.037 | 0.040 | 0.044 |
| 6.75 | 0.036 | 0.037 | 0.041 | 0.045 | 0.046 | 0.049 |
| 7.25 | 0.043 | 0.044 | 0.045 | 0.048 | 0.050 | 0.054 |
| 7.75 | 0.044 | 0.051 | 0.051 | 0.053 | 0.055 | 0.058 |
| 8.25 | 0.055 | 0.057 | 0.057 | 0.059 | 0.061 | 0.061 |
| 8.75 | 0.062 | 0.063 | 0.063 | 0.064 | 0.065 | 0.064 |
| 9.25 | 0.079 | 0.070 | 0.065 | 0.066 | 0.067 | 0.064 |
| 9.75 | 0.064 | 0.069 | 0.072 | 0.068 | 0.066 | 0.064 |
| 10.25 | 0.083 | 0.081 | 0.072 | 0.065 | 0.064 | 0.064 |
| 10.75 | 0.077 | 0.065 | 0.060 | 0.062 | 0.064 | 0.064 |
| 11.25 | 0.042 | 0.056 | 0.063 | 0.067 | 0.066 | 0.065 |
| 11.75 | 0.076 | 0.069 | 0.069 | 0.068 | 0.065 | 0.064 |
| 12.25 | 0.073 | 0.070 | 0.065 | 0.064 | 0.064 | 0.064 |
| 12.75 | 0.069 | 0.065 | 0.060 | 0.061 | 0.062 | 0.064 |
| 13.25 | 0.053 | 0.057 | 0.058 | 0.060 | 0.061 | 0.063 |
| 13.75 | 0.047 | 0.052 | 0.060 | 0.059 | 0.060 | 0.060 |
| 14.25 | 0.062 | 0.062 | 0.061 | 0.056 | 0.057 | 0.058 |
| 14.75 | 0.064 | 0.054 | 0.051 | 0.051 | 0.054 | 0.057 |
| 15.25 | 0.039 | 0.041 | 0.043 | 0.052 | 0.056 | 0.058 |
| 15.75 | 0.032 | 0.041 | 0.048 | 0.057 | 0.060 | 0.060 |
| 16.25 | 0.043 | 0.053 | 0.061 | 0.064 | 0.062 | 0.060 |
| 16.75 | 0.065 | 0.065 | 0.067 | 0.066 | 0.064 | 0.059 |
| 17.25 | 0.068 | 0.062 | 0.069 | 0.065 | 0.062 | 0.057 |
| 17.75 | 0.067 | 0.070 | 0.069 | 0.064 | 0.058 | 0.053 |
| 18.25 | 0.074 | 0.071 | 0.065 | 0.060 | 0.054 | 0.048 |
| 18.75 | 0.068 | 0.068 | 0.061 | 0.055 | 0.048 | 0.042 |
| 19.25 | 0.069 | 0.060 | 0.056 | 0.049 | 0.043 | 0.039 |
| 19.75 | 0.059 | 0.058 | 0.047 | 0.040 | 0.039 | 0.034 |
| 20.25 | 0.057 | 0.041 | 0.037 | 0.037 | 0.035 | 0.029 |
| 20.75 | 0.025 | 0.031 | 0.038 | 0.036 | 0.029 | 0.025 |
| 21.25 | 0.031 | 0.048 | 0.039 | 0.028 | 0.022 | 0.019 |
| 21.75 | 0.064 | 0.045 | 0.025 | 0.018 | 0.016 | 0.014 |
| 22.25 | 0.030 | 0.015 | 0.012 | 0.011 | 0.011 | 0.011 |
| 22.75 | 0.001 | 0.004 | 0.007 | 0.008 | 0.008 | 0.009 |
| 23.25 | 0.000 | 0.002 | 0.004 | 0.006 | 0.006 | 0.007 |
| 23.75 | 0.000 | 0.002 | 0.003 | 0.004 | 0.005 | 0.006 |
| 24.25 | 0.000 | 0.001 | 0.003 | 0.004 | 0.004 | 0.005 |
| 24.75 | 0.000 | 0.001 | 0.002 | 0.003 | 0.004 | 0.004 |
| 25.25 | 0.000 | 0.001 | 0.002 | 0.002 | 0.003 | 0.004 |

The spectrum of Mn in 1/THz, smoothed by a Gaussian of σ = 0.30 THz, up to 25.2 THz and without the empty rows:

| THz | Harmonic | 300 K | 700 K | 1100 K | 1525 K | 1925 K |
| --- | --- | --- | --- | --- | --- | --- |
| 0.25 | 0.003 | 0.000 | 0.000 | 0.000 | 0.000 | 0.001 |
| 0.75 | 0.000 | 0.000 | 0.001 | 0.002 | 0.003 | 0.007 |
| 1.25 | 0.003 | 0.004 | 0.006 | 0.009 | 0.013 | 0.025 |
| 1.75 | 0.016 | 0.019 | 0.023 | 0.027 | 0.035 | 0.049 |
| 2.25 | 0.033 | 0.037 | 0.042 | 0.046 | 0.053 | 0.069 |
| 2.75 | 0.041 | 0.046 | 0.053 | 0.065 | 0.075 | 0.097 |
| 3.25 | 0.067 | 0.076 | 0.093 | 0.114 | 0.123 | 0.147 |
| 3.75 | 0.137 | 0.140 | 0.165 | 0.177 | 0.177 | 0.185 |
| 4.25 | 0.194 | 0.201 | 0.203 | 0.217 | 0.205 | 0.199 |
| 4.75 | 0.217 | 0.219 | 0.202 | 0.201 | 0.198 | 0.183 |
| 5.25 | 0.176 | 0.199 | 0.192 | 0.179 | 0.186 | 0.170 |
| 5.75 | 0.202 | 0.197 | 0.186 | 0.176 | 0.167 | 0.160 |
| 6.25 | 0.171 | 0.155 | 0.164 | 0.161 | 0.155 | 0.145 |
| 6.75 | 0.151 | 0.142 | 0.155 | 0.145 | 0.144 | 0.124 |
| 7.25 | 0.147 | 0.146 | 0.136 | 0.123 | 0.115 | 0.098 |
| 7.75 | 0.141 | 0.129 | 0.102 | 0.090 | 0.079 | 0.067 |
| 8.25 | 0.087 | 0.080 | 0.062 | 0.055 | 0.053 | 0.048 |
| 8.75 | 0.043 | 0.041 | 0.036 | 0.037 | 0.039 | 0.039 |
| 9.25 | 0.029 | 0.026 | 0.029 | 0.030 | 0.031 | 0.030 |
| 9.75 | 0.019 | 0.023 | 0.027 | 0.024 | 0.023 | 0.022 |
| 10.25 | 0.027 | 0.025 | 0.022 | 0.019 | 0.018 | 0.018 |
| 10.75 | 0.020 | 0.017 | 0.014 | 0.014 | 0.013 | 0.014 |
| 11.25 | 0.007 | 0.009 | 0.010 | 0.010 | 0.010 | 0.011 |
| 11.75 | 0.008 | 0.008 | 0.008 | 0.008 | 0.008 | 0.009 |
| 12.25 | 0.007 | 0.007 | 0.007 | 0.007 | 0.007 | 0.008 |
| 12.75 | 0.006 | 0.006 | 0.006 | 0.006 | 0.007 | 0.008 |
| 13.25 | 0.004 | 0.005 | 0.006 | 0.006 | 0.007 | 0.007 |
| 13.75 | 0.004 | 0.005 | 0.006 | 0.006 | 0.006 | 0.006 |
| 14.25 | 0.006 | 0.006 | 0.007 | 0.006 | 0.006 | 0.006 |
| 14.75 | 0.007 | 0.006 | 0.005 | 0.005 | 0.005 | 0.005 |
| 15.25 | 0.004 | 0.004 | 0.004 | 0.004 | 0.004 | 0.005 |
| 15.75 | 0.002 | 0.002 | 0.003 | 0.004 | 0.004 | 0.004 |
| 16.25 | 0.002 | 0.002 | 0.003 | 0.003 | 0.004 | 0.004 |
| 16.75 | 0.002 | 0.003 | 0.003 | 0.003 | 0.003 | 0.004 |
| 17.25 | 0.003 | 0.002 | 0.003 | 0.003 | 0.003 | 0.003 |
| 17.75 | 0.002 | 0.002 | 0.002 | 0.002 | 0.003 | 0.003 |
| 18.25 | 0.002 | 0.002 | 0.002 | 0.002 | 0.002 | 0.003 |
| 18.75 | 0.001 | 0.001 | 0.002 | 0.002 | 0.002 | 0.002 |
| 19.25 | 0.001 | 0.001 | 0.002 | 0.002 | 0.002 | 0.002 |
| 19.75 | 0.001 | 0.001 | 0.002 | 0.002 | 0.002 | 0.002 |
| 20.25 | 0.001 | 0.001 | 0.001 | 0.001 | 0.001 | 0.002 |
| 20.75 | 0.001 | 0.001 | 0.001 | 0.001 | 0.001 | 0.001 |
| 21.25 | 0.001 | 0.001 | 0.001 | 0.001 | 0.001 | 0.001 |
| 21.75 | 0.001 | 0.001 | 0.001 | 0.001 | 0.001 | 0.001 |
| 22.25 | 0.000 | 0.000 | 0.000 | 0.001 | 0.001 | 0.001 |
| 22.75 | 0.000 | 0.000 | 0.000 | 0.000 | 0.001 | 0.001 |
| 23.25 | 0.000 | 0.000 | 0.000 | 0.000 | 0.001 | 0.001 |
| 23.75 | 0.000 | 0.000 | 0.000 | 0.000 | 0.000 | 0.001 |
| 24.25 | 0.000 | 0.000 | 0.000 | 0.000 | 0.000 | 0.001 |

The spectrum of Sb in 1/THz, smoothed by a Gaussian of σ = 0.30 THz, up to 25.2 THz and without the empty rows:

| THz | Harmonic | 300 K | 700 K | 1100 K | 1525 K | 1925 K |
| --- | --- | --- | --- | --- | --- | --- |
| 0.25 | 0.006 | 0.000 | 0.000 | 0.000 | 0.000 | 0.001 |
| 0.75 | 0.001 | 0.001 | 0.001 | 0.002 | 0.004 | 0.010 |
| 1.25 | 0.007 | 0.008 | 0.011 | 0.015 | 0.021 | 0.036 |
| 1.75 | 0.032 | 0.037 | 0.041 | 0.044 | 0.053 | 0.063 |
| 2.25 | 0.063 | 0.069 | 0.073 | 0.073 | 0.078 | 0.083 |
| 2.75 | 0.075 | 0.081 | 0.082 | 0.087 | 0.089 | 0.099 |
| 3.25 | 0.094 | 0.099 | 0.102 | 0.113 | 0.114 | 0.126 |
| 3.75 | 0.129 | 0.129 | 0.142 | 0.139 | 0.143 | 0.146 |
| 4.25 | 0.142 | 0.151 | 0.150 | 0.151 | 0.154 | 0.151 |
| 4.75 | 0.147 | 0.156 | 0.146 | 0.145 | 0.142 | 0.139 |
| 5.25 | 0.130 | 0.132 | 0.123 | 0.120 | 0.118 | 0.120 |
| 5.75 | 0.104 | 0.102 | 0.109 | 0.111 | 0.112 | 0.109 |
| 6.25 | 0.111 | 0.103 | 0.109 | 0.112 | 0.113 | 0.110 |
| 6.75 | 0.117 | 0.112 | 0.120 | 0.118 | 0.113 | 0.106 |
| 7.25 | 0.130 | 0.121 | 0.114 | 0.106 | 0.099 | 0.090 |
| 7.75 | 0.106 | 0.105 | 0.090 | 0.083 | 0.080 | 0.072 |
| 8.25 | 0.072 | 0.074 | 0.065 | 0.064 | 0.063 | 0.061 |
| 8.75 | 0.047 | 0.048 | 0.047 | 0.055 | 0.053 | 0.053 |
| 9.25 | 0.038 | 0.039 | 0.042 | 0.047 | 0.047 | 0.045 |
| 9.75 | 0.031 | 0.039 | 0.045 | 0.042 | 0.042 | 0.040 |
| 10.25 | 0.046 | 0.043 | 0.042 | 0.037 | 0.038 | 0.037 |
| 10.75 | 0.040 | 0.033 | 0.031 | 0.033 | 0.034 | 0.032 |
| 11.25 | 0.021 | 0.027 | 0.030 | 0.032 | 0.031 | 0.028 |
| 11.75 | 0.035 | 0.030 | 0.030 | 0.028 | 0.026 | 0.024 |
| 12.25 | 0.026 | 0.025 | 0.024 | 0.022 | 0.022 | 0.020 |
| 12.75 | 0.021 | 0.021 | 0.020 | 0.018 | 0.017 | 0.017 |
| 13.25 | 0.017 | 0.018 | 0.016 | 0.015 | 0.015 | 0.014 |
| 13.75 | 0.014 | 0.014 | 0.014 | 0.013 | 0.014 | 0.012 |
| 14.25 | 0.015 | 0.014 | 0.013 | 0.012 | 0.011 | 0.011 |
| 14.75 | 0.013 | 0.010 | 0.010 | 0.009 | 0.009 | 0.010 |
| 15.25 | 0.008 | 0.007 | 0.008 | 0.009 | 0.009 | 0.010 |
| 15.75 | 0.006 | 0.006 | 0.007 | 0.009 | 0.010 | 0.010 |
| 16.25 | 0.005 | 0.007 | 0.009 | 0.010 | 0.010 | 0.011 |
| 16.75 | 0.008 | 0.009 | 0.010 | 0.011 | 0.012 | 0.011 |
| 17.25 | 0.010 | 0.009 | 0.011 | 0.012 | 0.013 | 0.011 |
| 17.75 | 0.010 | 0.011 | 0.014 | 0.014 | 0.013 | 0.011 |
| 18.25 | 0.013 | 0.016 | 0.017 | 0.016 | 0.014 | 0.011 |
| 18.75 | 0.021 | 0.021 | 0.018 | 0.015 | 0.012 | 0.010 |
| 19.25 | 0.025 | 0.019 | 0.016 | 0.013 | 0.010 | 0.008 |
| 19.75 | 0.019 | 0.017 | 0.013 | 0.010 | 0.008 | 0.007 |
| 20.25 | 0.018 | 0.012 | 0.009 | 0.007 | 0.006 | 0.005 |
| 20.75 | 0.008 | 0.006 | 0.006 | 0.006 | 0.005 | 0.004 |
| 21.25 | 0.004 | 0.006 | 0.005 | 0.004 | 0.004 | 0.003 |
| 21.75 | 0.006 | 0.005 | 0.003 | 0.003 | 0.003 | 0.003 |
| 22.25 | 0.003 | 0.002 | 0.002 | 0.002 | 0.002 | 0.002 |
| 22.75 | 0.000 | 0.001 | 0.001 | 0.001 | 0.002 | 0.002 |
| 23.25 | 0.000 | 0.000 | 0.001 | 0.001 | 0.001 | 0.002 |
| 23.75 | 0.000 | 0.000 | 0.001 | 0.001 | 0.001 | 0.001 |
| 24.25 | 0.000 | 0.000 | 0.001 | 0.001 | 0.001 | 0.001 |
| 24.75 | 0.000 | 0.000 | 0.000 | 0.001 | 0.001 | 0.001 |
| 25.25 | 0.000 | 0.000 | 0.000 | 0.001 | 0.001 | 0.001 |

The spectrum of Gd in 1/THz, smoothed by a Gaussian of σ = 0.30 THz, up to 25.2 THz and without the empty rows:

| THz | Harmonic | 300 K | 700 K | 1100 K | 1525 K | 1925 K |
| --- | --- | --- | --- | --- | --- | --- |
| 0.25 | 0.008 | 0.000 | 0.000 | 0.001 | 0.002 | 0.003 |
| 0.75 | 0.001 | 0.002 | 0.004 | 0.008 | 0.014 | 0.027 |
| 1.25 | 0.015 | 0.023 | 0.035 | 0.050 | 0.074 | 0.107 |
| 1.75 | 0.105 | 0.136 | 0.158 | 0.176 | 0.207 | 0.225 |
| 2.25 | 0.274 | 0.278 | 0.297 | 0.302 | 0.296 | 0.300 |
| 2.75 | 0.279 | 0.281 | 0.305 | 0.313 | 0.284 | 0.289 |
| 3.25 | 0.306 | 0.278 | 0.277 | 0.273 | 0.258 | 0.257 |
| 3.75 | 0.259 | 0.252 | 0.252 | 0.229 | 0.226 | 0.206 |
| 4.25 | 0.199 | 0.200 | 0.175 | 0.167 | 0.160 | 0.140 |
| 4.75 | 0.142 | 0.143 | 0.117 | 0.117 | 0.108 | 0.095 |
| 5.25 | 0.084 | 0.088 | 0.080 | 0.076 | 0.076 | 0.070 |
| 5.75 | 0.065 | 0.067 | 0.063 | 0.058 | 0.058 | 0.053 |
| 6.25 | 0.061 | 0.056 | 0.049 | 0.044 | 0.046 | 0.044 |
| 6.75 | 0.042 | 0.040 | 0.040 | 0.037 | 0.039 | 0.037 |
| 7.25 | 0.038 | 0.037 | 0.035 | 0.032 | 0.033 | 0.030 |
| 7.75 | 0.036 | 0.033 | 0.028 | 0.025 | 0.025 | 0.022 |
| 8.25 | 0.019 | 0.019 | 0.017 | 0.017 | 0.018 | 0.016 |
| 8.75 | 0.009 | 0.011 | 0.011 | 0.012 | 0.012 | 0.012 |
| 9.25 | 0.008 | 0.008 | 0.008 | 0.009 | 0.009 | 0.009 |
| 9.75 | 0.005 | 0.006 | 0.007 | 0.007 | 0.007 | 0.007 |
| 10.25 | 0.005 | 0.006 | 0.005 | 0.005 | 0.006 | 0.006 |
| 10.75 | 0.005 | 0.004 | 0.004 | 0.004 | 0.005 | 0.005 |
| 11.25 | 0.002 | 0.003 | 0.003 | 0.004 | 0.004 | 0.004 |
| 11.75 | 0.003 | 0.003 | 0.003 | 0.003 | 0.003 | 0.004 |
| 12.25 | 0.003 | 0.003 | 0.003 | 0.003 | 0.003 | 0.003 |
| 12.75 | 0.003 | 0.003 | 0.002 | 0.003 | 0.003 | 0.003 |
| 13.25 | 0.002 | 0.002 | 0.002 | 0.002 | 0.003 | 0.003 |
| 13.75 | 0.002 | 0.002 | 0.002 | 0.002 | 0.002 | 0.002 |
| 14.25 | 0.001 | 0.002 | 0.002 | 0.002 | 0.002 | 0.002 |
| 14.75 | 0.001 | 0.001 | 0.001 | 0.001 | 0.002 | 0.002 |
| 15.25 | 0.001 | 0.001 | 0.001 | 0.001 | 0.002 | 0.002 |
| 15.75 | 0.001 | 0.001 | 0.001 | 0.001 | 0.002 | 0.002 |
| 16.25 | 0.001 | 0.001 | 0.001 | 0.001 | 0.002 | 0.002 |
| 16.75 | 0.001 | 0.001 | 0.001 | 0.001 | 0.001 | 0.001 |
| 17.25 | 0.001 | 0.001 | 0.001 | 0.001 | 0.001 | 0.001 |
| 17.75 | 0.001 | 0.001 | 0.001 | 0.001 | 0.001 | 0.001 |
| 18.25 | 0.001 | 0.001 | 0.001 | 0.001 | 0.001 | 0.001 |
| 18.75 | 0.001 | 0.001 | 0.001 | 0.001 | 0.001 | 0.001 |
| 19.25 | 0.000 | 0.001 | 0.001 | 0.001 | 0.001 | 0.001 |
| 19.75 | 0.001 | 0.001 | 0.001 | 0.001 | 0.001 | 0.001 |
| 20.25 | 0.001 | 0.001 | 0.001 | 0.001 | 0.001 | 0.001 |
| 20.75 | 0.000 | 0.001 | 0.001 | 0.001 | 0.001 | 0.001 |
| 21.25 | 0.001 | 0.001 | 0.001 | 0.001 | 0.001 | 0.000 |
| 21.75 | 0.001 | 0.001 | 0.000 | 0.000 | 0.000 | 0.000 |

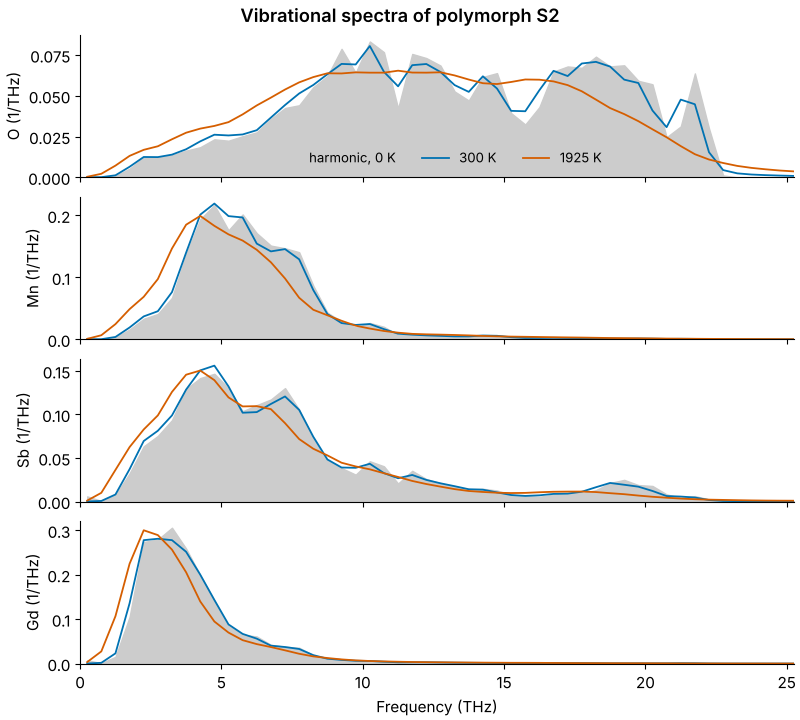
Each element's vibrational spectrum in polymorph S2, from its velocities at 300 and 1925 K, over the harmonic spectrum of the same box at 0 K (grey). Each curve has an area of 1.

Each element's mean frequency is the first moment of its spectrum before smoothing, from 0.2 THz to a quarter above the highest harmonic mode. Broad tails count in it, so it can rise while the peaks fall. The table has it in THz, with the error from the scatter between parts of the run, and its change from the harmonic one.

| Element | Harmonic | 300 K | 700 K | 1100 K | 1525 K | 1925 K |
| --- | --- | --- | --- | --- | --- | --- |
| O | 13.41 | 13.28 ± 0.02 (−1.0%) | 13.09 ± 0.05 (−2.4%) | 12.86 ± 0.02 (−4.1%) | 12.63 ± 0.05 (−5.8%) | 12.35 ± 0.01 (−7.9%) |
| Mn | 6.11 | 6.06 ± 0.03 (−0.8%) | 5.98 ± 0.01 (−2.2%) | 5.87 ± 0.01 (−3.9%) | 5.82 ± 0.03 (−4.8%) | 5.66 ± 0.02 (−7.4%) |
| Sb | 7.36 | 7.27 ± 0.05 (−1.3%) | 7.17 ± 0.04 (−2.6%) | 7.06 ± 0.04 (−4.1%) | 6.93 ± 0.04 (−5.9%) | 6.69 ± 0.04 (−9.1%) |
| Gd | 3.99 | 4.00 ± 0.03 (+0.2%) | 3.88 ± 0.04 (−2.7%) | 3.82 ± 0.02 (−4.3%) | 3.79 ± 0.03 (−4.9%) | 3.67 ± 0.01 (−7.9%) |

In the heating the potential warned, for 2% of the configurations, that its answers are less reliable.

In the runs beside the melt the potential warned, for 7% of the configurations, that its answers are less reliable.

## Ion migration in GdMnSbO5, polymorph S2

Barriers to a vacancy's hops by the climbing-image nudged elastic band, in a learned interatomic potential that is given the cell's charge. It asks whether any ion moves easily enough to conduct. Only single vacancies are followed. Interstitials, the cost of making a vacancy, its trapping by dopants, grain boundaries and electronic conduction are left out, and the nuclei are classical. No run with vacancies was made. No barrier was checked in DFT.

Polymorph S2 has several orderings. Only S2 was run, and it stands for orderings that have 100% of the weight at 300 K. No run is long enough for the orderings to come to equilibrium, so each keeps the one that it began with unless atoms are seen to move.

### The cell

The hops below are between the numbered atoms of the cell as the potential relaxed it.

Relaxed again in the learned potential, the cell has 32 atoms, with a = 5.265, b = 7.234 and c = 10.118 Å, α = 90.0°, β = 90.0° and γ = 90.0°. Its volume is 12.043 Å³ per atom, 0.7% less than in r²SCAN+rVV10. This is the smallest cell with its shortest edges, and all directions below refer to it.

(This table is printed above, under “Molecular dynamics of GdMnSbO5, polymorph S2”.)

### Hops of an O vacancy

Taking out one O ion leaves a cell of charge +2, by the nominal charges, and that was given to the potential. The box was 2×2×2 cells, with 256 sites and a width of 10.5 Å. All energies are differences at one charge. In Pna2_1 the cell's 20 O sites are of 5 kinds, with 143 distinct hops of up to 6.5 Å. The shortest, and any others needed to join the sites, were calculated, 26 in all. A longer hop, or a way through another element's sites, can be easier, so the barriers below are upper bounds in that respect.

For each hop both ends were relaxed, and a band of seven images between them was relaxed with its highest image climbing to the saddle, until no nudged force was over 0.03 eV/Å. Each band follows, with the moving ion's fractional coordinates. Energies are measured from the lowest point of all the bands, which is the vacancy's lowest form and can lie between two sites. A band can settle on a ridge or fail to converge, so those that failed, and those within 0.25 eV of the highest crossing, were tried twice more from other starts. The lowest is kept.

Hop 1 takes the ion from the site of atom 18 in cell [0 0 0] to that of atom 13. At the highest image its neighbours are Sb at 1.90, Gd at 2.27, Mn at 2.53, O at 2.67, O at 2.69, Gd at 2.73 Å.

| Path (Å) | x | y | z | Energy (eV) |
| --- | --- | --- | --- | --- |
| 0.00 | 0.557 | 0.830 | 0.127 | 0.275 |
| 0.50 | 0.529 | 0.841 | 0.136 | 0.439 |
| 0.99 | 0.476 | 0.864 | 0.137 | 0.814 |
| 1.50 | 0.415 | 0.891 | 0.139 | 0.681 |
| 2.01 | 0.354 | 0.924 | 0.152 | 0.806 |
| 2.53 | 0.274 | 0.945 | 0.162 | 0.997 |
| 3.06 | 0.192 | 0.958 | 0.168 | 1.066 |
| 3.55 | 0.145 | 0.974 | 0.178 | 0.497 |
| 4.06 | 0.124 | 0.989 | 0.188 | 0.128 |

Hop 3 takes the ion from the site of atom 7 in cell [0 0 0] to that of atom 1. At the highest image its neighbours are Sb at 1.89, Gd at 2.21, Mn at 2.57, O at 2.64, O at 2.81, O at 2.83 Å. The tries that converged had saddles at 2.143, 2.143 and 2.143 eV.

| Path (Å) | x | y | z | Energy (eV) |
| --- | --- | --- | --- | --- |
| 0.00 | 0.558 | 0.831 | 0.498 | 0.000 |
| 0.43 | 0.556 | 0.821 | 0.489 | 0.176 |
| 0.84 | 0.546 | 0.791 | 0.480 | 0.994 |
| 1.25 | 0.526 | 0.747 | 0.473 | 1.855 |
| 1.66 | 0.499 | 0.708 | 0.467 | 2.143 |
| 2.14 | 0.468 | 0.656 | 0.459 | 2.048 |
| 2.63 | 0.444 | 0.598 | 0.450 | 1.516 |
| 3.11 | 0.428 | 0.545 | 0.440 | 0.984 |
| 3.60 | 0.421 | 0.511 | 0.434 | 0.800 |

Hop 4 takes the ion from the site of atom 13 in cell [1 −1 1] to that of atom 2. At the highest image its neighbours are Sb at 1.84, Mn at 1.96, O at 2.49, O at 2.66, O at 2.69, O at 2.78 Å. The tries that converged had saddles at 2.007, 2.453 and 2.007 eV.

| Path (Å) | x | y | z | Energy (eV) |
| --- | --- | --- | --- | --- |
| 0.00 | 1.105 | -0.002 | 1.184 | 0.000 |
| 0.68 | 1.068 | -0.030 | 1.165 | 0.328 |
| 1.35 | 1.028 | -0.038 | 1.125 | 1.518 |
| 2.01 | 0.996 | -0.022 | 1.071 | 2.007 |
| 2.53 | 0.964 | -0.006 | 1.027 | 1.663 |
| 3.04 | 0.938 | 0.007 | 0.986 | 0.997 |
| 3.53 | 0.909 | 0.012 | 0.955 | 0.789 |
| 4.01 | 0.891 | 0.010 | 0.937 | 0.390 |
| 4.47 | 0.892 | 0.011 | 0.932 | 0.275 |

Hop 5 takes the ion from the site of atom 10 in cell [0 0 0] to that of atom 5. At the highest image its neighbours are Sb at 1.88, Gd at 2.24, Sb at 2.67, Mn at 2.69, O at 2.72, O at 2.76 Å.

| Path (Å) | x | y | z | Energy (eV) |
| --- | --- | --- | --- | --- |
| 0.00 | 0.922 | 0.594 | 0.324 | 0.800 |
| 0.55 | 0.934 | 0.556 | 0.336 | 1.008 |
| 1.12 | 0.934 | 0.505 | 0.361 | 1.746 |
| 1.69 | 0.934 | 0.450 | 0.393 | 2.597 |
| 2.25 | 0.927 | 0.399 | 0.426 | 2.760 |
| 2.66 | 0.918 | 0.360 | 0.442 | 1.965 |
| 3.05 | 0.913 | 0.329 | 0.458 | 0.824 |
| 3.43 | 0.923 | 0.315 | 0.480 | 0.255 |
| 3.80 | 0.937 | 0.310 | 0.496 | 0.157 |

Hop 6 takes the ion from the site of atom 19 in cell [0 0 0] to that of atom 14. At the highest image its neighbours are Mn at 2.03, Sb at 2.19, Gd at 2.32, O at 2.49, Sb at 2.51, O at 2.53 Å. The tries that converged had saddles at 1.708, 1.709 and 1.708 eV.

| Path (Å) | x | y | z | Energy (eV) |
| --- | --- | --- | --- | --- |
| 0.00 | 0.475 | 0.176 | 0.616 | 0.275 |
| 0.63 | 0.512 | 0.211 | 0.619 | 0.655 |
| 1.26 | 0.558 | 0.266 | 0.622 | 1.479 |
| 1.89 | 0.591 | 0.334 | 0.628 | 1.708 |
| 2.28 | 0.600 | 0.375 | 0.642 | 1.602 |
| 2.67 | 0.608 | 0.406 | 0.653 | 1.050 |
| 3.06 | 0.615 | 0.436 | 0.663 | 0.603 |
| 3.44 | 0.620 | 0.470 | 0.673 | 0.210 |
| 3.82 | 0.622 | 0.490 | 0.677 | 0.127 |

Hop 7 takes the ion from the site of atom 17 in cell [1 0 0] to that of atom 5. At the highest image its neighbours are Sb at 1.89, Mn at 2.02, O at 2.36, Gd at 2.43, O at 2.58, O at 2.76 Å. The tries that converged had saddles at 2.732 and 2.952 eV.

| Path (Å) | x | y | z | Energy (eV) |
| --- | --- | --- | --- | --- |
| 0.00 | 1.042 | 0.657 | 0.611 | 0.799 |
| 0.55 | 1.058 | 0.653 | 0.586 | 0.992 |
| 1.12 | 1.078 | 0.635 | 0.553 | 1.459 |
| 1.70 | 1.083 | 0.591 | 0.523 | 2.169 |
| 2.30 | 1.078 | 0.531 | 0.494 | 2.618 |
| 2.91 | 1.049 | 0.467 | 0.478 | 2.732 |
| 3.79 | 0.999 | 0.392 | 0.489 | 2.474 |
| 4.67 | 0.946 | 0.333 | 0.489 | 0.982 |
| 5.55 | 0.932 | 0.311 | 0.500 | 0.128 |

Hop 9 takes the ion from the site of atom 16 in cell [0 0 0] to that of atom 5. At the highest image its neighbours are Sb at 1.94, Mn at 2.13, Gd at 2.51, O at 2.56, Sb at 2.56, O at 2.58 Å. The tries that converged had saddles at 2.225, 2.225 and 2.225 eV.

| Path (Å) | x | y | z | Energy (eV) |
| --- | --- | --- | --- | --- |
| 0.00 | 0.885 | 0.024 | 0.677 | 0.800 |
| 0.51 | 0.916 | 0.069 | 0.667 | 0.933 |
| 1.02 | 0.948 | 0.121 | 0.655 | 1.155 |
| 1.54 | 0.963 | 0.168 | 0.638 | 1.484 |
| 2.07 | 0.952 | 0.215 | 0.614 | 2.086 |
| 2.60 | 0.935 | 0.258 | 0.585 | 2.225 |
| 3.16 | 0.925 | 0.304 | 0.554 | 1.165 |
| 3.71 | 0.936 | 0.327 | 0.520 | 0.441 |
| 4.24 | 0.941 | 0.334 | 0.494 | 0.275 |

Hop 10 takes the ion from the site of atom 12 in cell [0 0 0] to that of atom 5. At the highest image its neighbours are Sb at 1.91, Gd at 2.46, O at 2.64, Sb at 2.65, O at 2.71, O at 2.75 Å.

| Path (Å) | x | y | z | Energy (eV) |
| --- | --- | --- | --- | --- |
| 0.00 | 0.578 | 0.110 | 0.324 | 0.800 |
| 0.38 | 0.609 | 0.139 | 0.325 | 0.858 |
| 0.77 | 0.653 | 0.169 | 0.329 | 1.065 |
| 1.16 | 0.701 | 0.195 | 0.340 | 1.519 |
| 1.56 | 0.732 | 0.220 | 0.359 | 2.213 |
| 1.95 | 0.755 | 0.243 | 0.379 | 2.742 |
| 2.69 | 0.818 | 0.299 | 0.417 | 2.218 |
| 3.42 | 0.895 | 0.324 | 0.458 | 0.723 |
| 4.14 | 0.945 | 0.332 | 0.504 | 0.157 |

Hop 11 takes the ion from the site of atom 19 in cell [0 0 0] to that of atom 5. At the highest image its neighbours are Sb at 1.92, Mn at 2.30, Gd at 2.42, O at 2.53, O at 2.53, Sb at 2.59 Å.

| Path (Å) | x | y | z | Energy (eV) |
| --- | --- | --- | --- | --- |
| 0.00 | 0.447 | 0.164 | 0.612 | 0.800 |
| 0.47 | 0.465 | 0.174 | 0.614 | 0.967 |
| 0.93 | 0.504 | 0.200 | 0.610 | 1.563 |
| 1.40 | 0.554 | 0.228 | 0.601 | 2.432 |
| 1.86 | 0.603 | 0.255 | 0.592 | 2.945 |
| 2.64 | 0.719 | 0.304 | 0.582 | 2.624 |
| 3.42 | 0.841 | 0.325 | 0.569 | 1.480 |
| 4.22 | 0.915 | 0.328 | 0.527 | 0.501 |
| 5.00 | 0.947 | 0.332 | 0.493 | 0.127 |

Hop 12 takes the ion from the site of atom 11 in cell [1 −1 0] to that of atom 2. At the highest image its neighbours are Sb at 1.99, Mn at 2.00, Gd at 2.42, O at 2.61, O at 2.61, O at 2.86 Å. The tries that converged had saddles at 2.197, 2.196 and 2.196 eV.

| Path (Å) | x | y | z | Energy (eV) |
| --- | --- | --- | --- | --- |
| 0.00 | 1.442 | -0.094 | 0.819 | 0.001 |
| 0.42 | 1.415 | -0.124 | 0.819 | 0.087 |
| 0.84 | 1.374 | -0.147 | 0.818 | 0.502 |
| 1.27 | 1.326 | -0.141 | 0.821 | 1.312 |
| 1.70 | 1.276 | -0.129 | 0.826 | 1.850 |
| 2.14 | 1.229 | -0.127 | 0.818 | 2.196 |
| 3.08 | 1.113 | -0.054 | 0.845 | 1.974 |
| 4.01 | 0.996 | -0.008 | 0.891 | 0.846 |
| 4.93 | 0.905 | 0.008 | 0.934 | 0.158 |

Hop 13 takes the ion from the site of atom 20 in cell [−1 0 1] to that of atom 9. At the highest image its neighbours are Sb at 1.85, Gd at 2.29, O at 2.51, O at 2.54, O at 2.57, Mn at 2.70 Å. The tries that converged had saddles at 2.419, 2.419 and 2.419 eV.

| Path (Å) | x | y | z | Energy (eV) |
| --- | --- | --- | --- | --- |
| 0.00 | -0.053 | 0.331 | 1.124 | 0.158 |
| 0.45 | -0.063 | 0.330 | 1.098 | 0.313 |
| 0.91 | -0.081 | 0.330 | 1.063 | 0.722 |
| 1.37 | -0.079 | 0.333 | 1.031 | 1.496 |
| 1.84 | -0.061 | 0.339 | 0.999 | 2.269 |
| 2.32 | -0.038 | 0.344 | 0.957 | 2.419 |
| 3.04 | 0.008 | 0.361 | 0.895 | 1.979 |
| 3.77 | 0.050 | 0.379 | 0.841 | 0.893 |
| 4.48 | 0.074 | 0.402 | 0.812 | 0.127 |

Hop 14 takes the ion from the site of atom 18 in cell [0 0 1] to that of atom 4. At the highest image its neighbours are Sb at 2.09, Mn at 2.11, Gd at 2.37, Sb at 2.47, O at 2.53, O at 2.53 Å. The tries that converged had saddles at 2.019 and 2.019 eV.

| Path (Å) | x | y | z | Energy (eV) |
| --- | --- | --- | --- | --- |
| 0.00 | 0.542 | 0.834 | 1.102 | 0.001 |
| 0.47 | 0.562 | 0.824 | 1.074 | 0.103 |
| 0.94 | 0.573 | 0.805 | 1.045 | 0.348 |
| 1.43 | 0.563 | 0.770 | 1.023 | 1.109 |
| 1.92 | 0.553 | 0.747 | 1.013 | 1.876 |
| 2.42 | 0.528 | 0.700 | 0.993 | 2.019 |
| 3.04 | 0.532 | 0.632 | 0.972 | 1.625 |
| 3.66 | 0.553 | 0.570 | 0.952 | 0.566 |
| 4.29 | 0.575 | 0.516 | 0.937 | 0.128 |

Hop 15 takes the ion from the site of atom 20 in cell [0 0 1] to that of atom 4. At the highest image its neighbours are Mn at 2.02, Gd at 2.30, Gd at 2.50, O at 2.51, Sb at 2.56, Sb at 2.62 Å. The tries that converged had saddles at 2.177, 2.177 and 2.177 eV.

| Path (Å) | x | y | z | Energy (eV) |
| --- | --- | --- | --- | --- |
| 0.00 | 0.946 | 0.342 | 1.104 | 0.000 |
| 0.51 | 0.918 | 0.346 | 1.075 | 0.084 |
| 1.03 | 0.889 | 0.357 | 1.044 | 0.237 |
| 1.55 | 0.861 | 0.391 | 1.013 | 0.666 |
| 2.06 | 0.821 | 0.433 | 0.984 | 1.376 |
| 2.58 | 0.748 | 0.461 | 0.966 | 2.177 |
| 3.11 | 0.669 | 0.478 | 0.956 | 1.272 |
| 3.64 | 0.609 | 0.498 | 0.943 | 0.274 |
| 4.17 | 0.589 | 0.508 | 0.938 | 0.127 |

Hop 16 takes the ion from the site of atom 7 in cell [0 0 0] to that of atom 3. At the highest image its neighbours are Mn at 2.08, Gd at 2.18, Sb at 2.32, Gd at 2.40, O at 2.51, O at 2.67 Å.

| Path (Å) | x | y | z | Energy (eV) |
| --- | --- | --- | --- | --- |
| 0.00 | 0.565 | 0.819 | 0.500 | 0.001 |
| 0.70 | 0.540 | 0.836 | 0.482 | 0.250 |
| 1.39 | 0.470 | 0.887 | 0.465 | 1.213 |
| 2.08 | 0.389 | 0.944 | 0.447 | 2.262 |
| 2.76 | 0.308 | 0.971 | 0.438 | 2.962 |
| 3.26 | 0.230 | 0.980 | 0.438 | 2.363 |
| 3.75 | 0.147 | 0.987 | 0.439 | 1.427 |
| 4.23 | 0.094 | 0.988 | 0.436 | 0.900 |
| 4.71 | 0.081 | 0.988 | 0.435 | 0.800 |

Hop 17 takes the ion from the site of atom 6 in cell [1 0 0] to that of atom 2. At the highest image its neighbours are Sb at 1.99, Sb at 2.36, Gd at 2.42, O at 2.55, O at 2.59, Mn at 2.61 Å.

| Path (Å) | x | y | z | Energy (eV) |
| --- | --- | --- | --- | --- |
| 0.00 | 1.439 | 0.190 | 1.004 | 0.002 |
| 0.84 | 1.385 | 0.192 | 0.966 | 0.571 |
| 1.68 | 1.288 | 0.185 | 0.931 | 2.050 |
| 2.52 | 1.178 | 0.166 | 0.919 | 2.516 |
| 3.37 | 1.062 | 0.129 | 0.934 | 2.595 |
| 3.80 | 1.009 | 0.097 | 0.933 | 2.178 |
| 4.24 | 0.966 | 0.059 | 0.932 | 1.390 |
| 4.66 | 0.931 | 0.026 | 0.933 | 0.906 |
| 5.09 | 0.911 | 0.011 | 0.935 | 0.800 |

Hop 18 takes the ion from the site of atom 17 in cell [0 0 0] to that of atom 9. At the highest image its neighbours are Mn at 1.91, Gd at 2.21, O at 2.56, Sb at 2.83, Sb at 2.90, O at 2.97 Å. The tries that converged had saddles at 2.507, 2.514 and 2.506 eV.

| Path (Å) | x | y | z | Energy (eV) |
| --- | --- | --- | --- | --- |
| 0.00 | 0.044 | 0.656 | 0.616 | 0.158 |
| 0.43 | 0.038 | 0.641 | 0.635 | 0.304 |
| 0.87 | 0.042 | 0.615 | 0.667 | 0.980 |
| 1.32 | 0.054 | 0.587 | 0.703 | 1.963 |
| 1.79 | 0.058 | 0.553 | 0.735 | 2.506 |
| 2.25 | 0.045 | 0.506 | 0.759 | 2.191 |
| 2.72 | 0.059 | 0.473 | 0.788 | 1.373 |
| 3.19 | 0.075 | 0.437 | 0.815 | 0.320 |
| 3.65 | 0.089 | 0.398 | 0.824 | 0.127 |

Hop 19 takes the ion from the site of atom 12 in cell [0 1 0] to that of atom 3. At the highest image its neighbours are Gd at 2.22, Gd at 2.26, Mn at 2.34, Sb at 2.39, O at 2.46, O at 2.56 Å. The tries that converged had saddles at 2.667 and 2.667 eV.

| Path (Å) | x | y | z | Energy (eV) |
| --- | --- | --- | --- | --- |
| 0.00 | 0.569 | 1.104 | 0.329 | 0.001 |
| 0.45 | 0.531 | 1.089 | 0.343 | 0.117 |
| 0.89 | 0.482 | 1.081 | 0.365 | 0.469 |
| 1.33 | 0.427 | 1.071 | 0.390 | 1.057 |
| 1.77 | 0.365 | 1.058 | 0.412 | 1.964 |
| 2.21 | 0.300 | 1.045 | 0.423 | 2.667 |
| 2.72 | 0.218 | 1.032 | 0.432 | 1.787 |
| 3.24 | 0.131 | 1.016 | 0.437 | 0.464 |
| 3.77 | 0.085 | 0.997 | 0.434 | 0.157 |

Hop 20 takes the ion from the site of atom 13 in cell [0 −1 0] to that of atom 12. At the highest image its neighbours are Mn at 2.07, Gd at 2.22, Gd at 2.30, O at 2.62, Sb at 2.65, O at 2.68 Å.

| Path (Å) | x | y | z | Energy (eV) |
| --- | --- | --- | --- | --- |
| 0.00 | 0.125 | -0.005 | 0.181 | 0.157 |
| 0.52 | 0.157 | -0.003 | 0.181 | 0.287 |
| 1.04 | 0.211 | 0.000 | 0.184 | 0.603 |
| 1.55 | 0.290 | 0.008 | 0.189 | 1.013 |
| 2.05 | 0.366 | 0.023 | 0.207 | 1.611 |
| 2.54 | 0.421 | 0.039 | 0.234 | 2.325 |
| 3.29 | 0.495 | 0.057 | 0.279 | 1.892 |
| 4.04 | 0.562 | 0.088 | 0.319 | 0.545 |
| 4.78 | 0.592 | 0.122 | 0.328 | 0.274 |

Hop 21 takes the ion from the site of atom 10 in cell [−1 0 0] to that of atom 3. At the highest image its neighbours are Sb at 2.15, Sb at 2.29, Gd at 2.33, O at 2.49, O at 2.68, O at 2.76 Å. The tries that converged had saddles at 2.678 and 2.678 eV.

| Path (Å) | x | y | z | Energy (eV) |
| --- | --- | --- | --- | --- |
| 0.00 | -0.092 | 0.623 | 0.328 | 0.000 |
| 0.50 | -0.097 | 0.662 | 0.338 | 0.149 |
| 1.00 | -0.084 | 0.707 | 0.360 | 0.818 |
| 1.49 | -0.072 | 0.752 | 0.383 | 1.794 |
| 1.98 | -0.063 | 0.808 | 0.401 | 2.678 |
| 2.47 | -0.039 | 0.859 | 0.408 | 1.957 |
| 2.95 | 0.004 | 0.909 | 0.418 | 0.892 |
| 3.44 | 0.046 | 0.956 | 0.426 | 0.312 |
| 3.94 | 0.070 | 0.984 | 0.432 | 0.157 |

Hop 22 takes the ion from the site of atom 17 in cell [0 0 0] to that of atom 7. At the highest image its neighbours are Mn at 1.99, Mn at 2.17, Gd at 2.37, O at 2.40, Sb at 2.42, O at 2.62 Å.

| Path (Å) | x | y | z | Energy (eV) |
| --- | --- | --- | --- | --- |
| 0.00 | 0.041 | 0.668 | 0.610 | 0.800 |
| 0.80 | 0.093 | 0.673 | 0.571 | 1.168 |
| 1.60 | 0.200 | 0.689 | 0.554 | 2.737 |
| 2.39 | 0.328 | 0.706 | 0.552 | 3.734 |
| 2.92 | 0.405 | 0.731 | 0.542 | 3.442 |
| 3.44 | 0.458 | 0.761 | 0.532 | 2.808 |
| 3.95 | 0.514 | 0.797 | 0.522 | 1.225 |
| 4.48 | 0.549 | 0.816 | 0.513 | 0.295 |
| 5.01 | 0.567 | 0.822 | 0.501 | 0.127 |

Hop 25 takes the ion from the site of atom 17 in cell [0 0 0] to that of atom 14. At the highest image its neighbours are Mn at 1.97, Mn at 1.97, Gd at 2.57, O at 2.62, O at 2.72, Gd at 2.81 Å. The tries that converged had saddles at 2.177, 2.176 and 2.176 eV.

| Path (Å) | x | y | z | Energy (eV) |
| --- | --- | --- | --- | --- |
| 0.00 | 0.039 | 0.665 | 0.608 | 0.274 |
| 0.60 | 0.038 | 0.662 | 0.612 | 0.567 |
| 1.21 | 0.043 | 0.660 | 0.616 | 0.701 |
| 1.81 | 0.100 | 0.663 | 0.650 | 1.619 |
| 2.42 | 0.171 | 0.670 | 0.686 | 2.083 |
| 3.04 | 0.257 | 0.672 | 0.706 | 2.176 |
| 4.05 | 0.410 | 0.653 | 0.678 | 1.614 |
| 5.06 | 0.528 | 0.588 | 0.666 | 0.561 |
| 6.07 | 0.604 | 0.514 | 0.678 | 0.127 |

A hop's forward barrier is its saddle less its start, and its backward one the saddle less its end. The last column is the furthest that any other atom ends from where it began, which is large when the hop rearranges its surroundings.

| Hop | Length (Å) | Start (eV) | Saddle (eV) | End (eV) | Forward (eV) | Back (eV) | Steps | Others move (Å) |
| --- | --- | --- | --- | --- | --- | --- | --- | --- |
| 1 | 2.58 | 0.275 | 1.066 | 0.128 | 0.791 | 0.939 | 377 | 0.39 |
| 2 | 2.59 | did not converge |  |  |  |  |  |  |
| 3 | 2.60 | 0.000 | 2.143 | 0.800 | 2.143 | 1.343 | 76 | 0.31 |
| 4 | 2.68 | 0.000 | 2.007 | 0.275 | 2.006 | 1.731 | 92 | 0.37 |
| 5 | 2.72 | 0.800 | 2.760 | 0.157 | 1.960 | 2.603 | 90 | 0.34 |
| 6 | 2.74 | 0.275 | 1.708 | 0.127 | 1.433 | 1.581 | 97 | 0.32 |
| 7 | 2.79 | 0.799 | 2.732 | 0.128 | 1.932 | 2.604 | 228 | 0.36 |
| 8 | 2.80 | did not converge |  |  |  |  |  |  |
| 9 | 2.88 | 0.800 | 2.225 | 0.275 | 1.424 | 1.949 | 66 | 0.32 |
| 10 | 2.90 | 0.800 | 2.742 | 0.157 | 1.942 | 2.585 | 133 | 0.26 |
| 11 | 2.90 | 0.800 | 2.945 | 0.127 | 2.145 | 2.818 | 121 | 0.26 |
| 12 | 2.92 | 0.001 | 2.196 | 0.158 | 2.196 | 2.038 | 100 | 0.33 |
| 13 | 2.93 | 0.158 | 2.419 | 0.127 | 2.261 | 2.292 | 115 | 0.27 |
| 14 | 2.96 | 0.001 | 2.019 | 0.128 | 2.018 | 1.891 | 107 | 0.31 |
| 15 | 2.97 | 0.000 | 2.177 | 0.127 | 2.176 | 2.050 | 77 | 0.26 |
| 16 | 2.98 | 0.001 | 2.962 | 0.800 | 2.961 | 2.162 | 95 | 0.25 |
| 17 | 2.99 | 0.002 | 2.595 | 0.800 | 2.594 | 1.795 | 243 | 0.25 |
| 18 | 2.99 | 0.158 | 2.506 | 0.127 | 2.348 | 2.379 | 80 | 0.23 |
| 19 | 3.02 | 0.001 | 2.667 | 0.157 | 2.665 | 2.509 | 76 | 0.35 |
| 20 | 3.05 | 0.157 | 2.325 | 0.274 | 2.167 | 2.051 | 272 | 0.33 |
| 21 | 3.08 | 0.000 | 2.678 | 0.157 | 2.677 | 2.520 | 85 | 0.27 |
| 22 | 3.24 | 0.800 | 3.734 | 0.127 | 2.934 | 3.607 | 160 | 0.26 |
| 23 | 3.29 | did not converge |  |  |  |  |  |  |
| 24 | 3.31 | did not converge |  |  |  |  |  |  |
| 25 | 3.31 | 0.274 | 2.176 | 0.127 | 1.903 | 2.049 | 183 | 0.32 |
| 26 | 3.39 | did not converge |  |  |  |  |  |  |

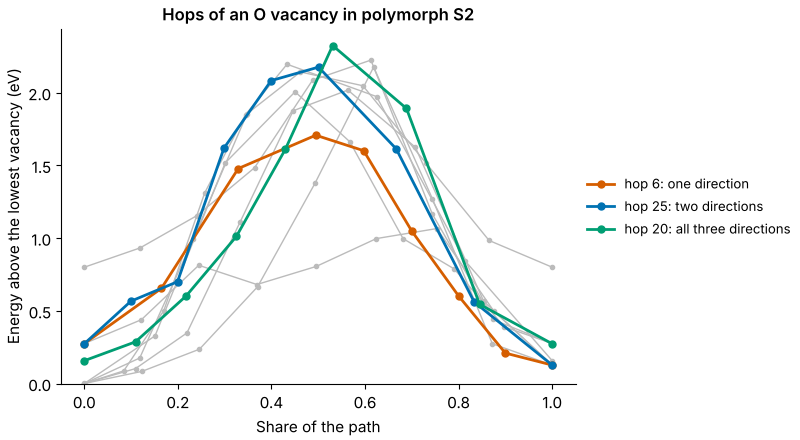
The energy along the ten lowest hops of an O vacancy in polymorph S2, with a point for each image of the band. The coloured ones are those that first open a way across the crystal.

The ends also give a vacancy's energy on each kind of site. Where the lowest and highest differ, the vacancy can relax in more than one way.

| Atoms | Lowest end (eV) | Highest end (eV) |
| --- | --- | --- |
| 1, 2, 3 and 4 | 0.000 | 0.002 |
| 17, 18, 19 and 20 | 0.127 | 0.128 |
| 9, 10, 11 and 12 | 0.157 | 0.158 |
| 13, 14, 15 and 16 | 0.274 | 0.275 |
| 5, 6, 7 and 8 | 0.799 | 0.800 |

An easy hop may only rattle a vacancy between two sites. So the hops and their copies under the symmetry were added in order of their saddles, until they joined a site to its own image in another cell. That saddle, measured from the lowest vacancy, is the barrier to crossing the crystal.

| Crosses | Barrier (eV) | Set by hop |
| --- | --- | --- |
| along [0 1 0] | 1.708 | 6 |
| within the (0 0 1) planes | 2.176 | 25 |
| in all three directions | 2.325 | 20 |

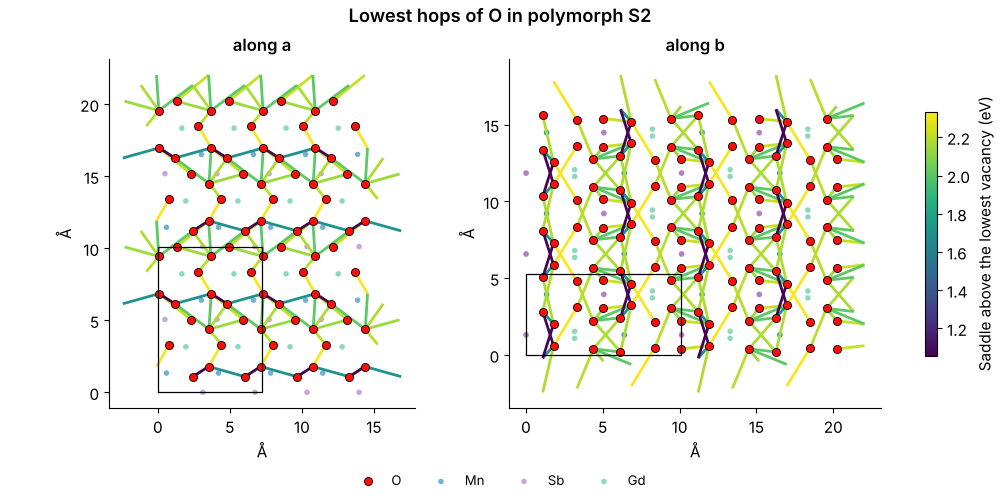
The O sites of polymorph S2 (outlined) and the hops between them whose saddles lie at most 2.32 eV above the lowest vacancy, drawn as straight lines and coloured by that height. They cross the crystal in all three directions. The black outline is the smallest cell (a, b, c = 5.26, 7.23, 10.12 Å; α, β, γ = 90°, 90°, 90°), whose axes needn't be the conventional cell's. Hops that overlap in projection may lie at different depths.

A vacancy's strain and charge reach its images, so the limiting hops were found again in 4×3×2 cells (768 sites, 20.2 Å wide). The largest of the changes in a hop's forward barrier, its backward barrier and its saddle's height above the band's lowest point is taken as the error, or 0.01 eV if it's less.

| Hop | The band's energies in the larger box (eV) | Forward and back there (eV) | In the first box (eV) |
| --- | --- | --- | --- |
| 6 | 0.000, 0.056, 0.338, 0.847, 1.675, 2.197, 1.018, 0.138, -0.150 | 2.197, 2.347 | 1.433, 1.581 |
| 25 | 0.000, 0.403, 1.439, 1.596, 1.715, 1.866, 1.348, 0.240, -0.150 | 1.866, 2.016 | 1.903, 2.049 |

An O vacancy crosses the crystal along [0 1 0] over 1.71 ± 0.77 eV, within the (0 0 1) planes over 2.18 ± 0.04 eV and in all three directions over 2.32 eV. The error is the change in the limiting hop's own barrier in a larger box,
  though a way in more directions may need an earlier row's hop too, and share its error. It leaves out any change in that hop's height above the lowest vacancy, and the potential's own error. Of the 26 bands, 5 did not converge and are left out, so an easier way may exist.

With no vacancies put in, no diffusion of O through the framework was resolved in 40 ps at up to 1925 K.

### Hops of a Gd vacancy

Taking out one Gd ion leaves a cell of charge -3, by the nominal charges, and that was given to the potential. The box was 2×2×2 cells, with 256 sites and a width of 10.5 Å. All energies are differences at one charge. In Pna2_1 the cell's 4 Gd sites are of 1 kind, with 6 distinct hops of up to 6.5 Å. All were calculated. A longer hop, or a way through another element's sites, can be easier, so the barriers below are upper bounds in that respect.

For each hop both ends were relaxed, and a band of seven images between them was relaxed with its highest image climbing to the saddle, until no nudged force was over 0.03 eV/Å. Each band follows, with the moving ion's fractional coordinates. Energies are measured from the lowest point of all the bands, which is the vacancy's lowest form and can lie between two sites. A band can settle on a ridge or fail to converge, so those that failed, and those within 0.25 eV of the highest crossing, were tried twice more from other starts. The lowest is kept.

Hop 1 takes the ion from the site of atom 31 in cell [0 1 0] to that of atom 29. At the highest image its neighbours are O at 2.08, O at 2.10, O at 2.22, O at 2.59, O at 2.64, Mn at 3.07 Å. The tries that converged had saddles at 2.304, 2.304 and 2.304 eV.

| Path (Å) | x | y | z | Energy (eV) |
| --- | --- | --- | --- | --- |
| 0.00 | 0.237 | 1.242 | 0.315 | 0.000 |
| 0.65 | 0.260 | 1.224 | 0.326 | 0.106 |
| 1.30 | 0.278 | 1.187 | 0.322 | 0.627 |
| 1.94 | 0.300 | 1.121 | 0.313 | 1.745 |
| 2.57 | 0.330 | 1.044 | 0.311 | 2.304 |
| 3.22 | 0.349 | 0.965 | 0.312 | 1.990 |
| 3.86 | 0.347 | 0.895 | 0.314 | 1.245 |
| 4.50 | 0.323 | 0.829 | 0.316 | 0.328 |
| 5.13 | 0.309 | 0.790 | 0.318 | 0.000 |

Hop 2 takes the ion from the site of atom 29 in cell [−1 0 0] to that of atom 29. At the highest image its neighbours are O at 2.21, O at 2.22, O at 2.25, O at 2.35, O at 2.54, O at 2.58 Å.

| Path (Å) | x | y | z | Energy (eV) |
| --- | --- | --- | --- | --- |
| 0.00 | -0.700 | 0.768 | 0.313 | 0.000 |
| 0.99 | -0.623 | 0.780 | 0.306 | 0.566 |
| 2.00 | -0.491 | 0.816 | 0.291 | 2.790 |
| 3.03 | -0.326 | 0.852 | 0.281 | 4.331 |
| 4.23 | -0.173 | 0.844 | 0.282 | 4.046 |
| 5.44 | -0.133 | 0.841 | 0.280 | 4.030 |
| 6.67 | 0.069 | 0.792 | 0.293 | 3.855 |
| 7.89 | 0.252 | 0.764 | 0.309 | 0.460 |
| 9.10 | 0.300 | 0.769 | 0.313 | 0.002 |

Hop 3 takes the ion from the site of atom 32 in cell [−1 0 −1] to that of atom 29. At the highest image its neighbours are O at 2.16, O at 2.17, O at 2.22, O at 2.26, O at 2.73, O at 2.84 Å. The tries that converged had saddles at 5.552, 5.552 and 5.552 eV.

| Path (Å) | x | y | z | Energy (eV) |
| --- | --- | --- | --- | --- |
| 0.00 | -0.196 | 0.728 | -0.184 | 0.001 |
| 1.62 | -0.246 | 0.728 | -0.128 | 1.879 |
| 3.24 | -0.252 | 0.705 | -0.015 | 4.463 |
| 4.88 | -0.178 | 0.667 | 0.103 | 4.843 |
| 6.50 | -0.060 | 0.727 | 0.175 | 5.552 |
| 7.55 | 0.085 | 0.738 | 0.223 | 5.178 |
| 8.60 | 0.204 | 0.749 | 0.267 | 3.219 |
| 9.66 | 0.255 | 0.754 | 0.290 | 0.947 |
| 10.71 | 0.287 | 0.765 | 0.309 | 0.000 |

Hop 4 takes the ion from the site of atom 32 in cell [−1 0 0] to that of atom 29. At the highest image its neighbours are O at 2.03, O at 2.21, O at 2.31, O at 2.78, Mn at 2.81, O at 2.94 Å.

| Path (Å) | x | y | z | Energy (eV) |
| --- | --- | --- | --- | --- |
| 0.00 | -0.201 | 0.734 | 0.811 | 0.001 |
| 1.63 | -0.168 | 0.731 | 0.797 | 1.346 |
| 3.25 | -0.074 | 0.735 | 0.764 | 4.117 |
| 4.88 | 0.107 | 0.790 | 0.680 | 6.912 |
| 6.44 | 0.248 | 0.850 | 0.605 | 5.040 |
| 8.01 | 0.264 | 0.845 | 0.590 | 4.903 |
| 9.58 | 0.221 | 0.787 | 0.476 | 4.428 |
| 11.14 | 0.231 | 0.763 | 0.377 | 1.691 |
| 12.70 | 0.269 | 0.760 | 0.328 | 0.000 |

Hop 5 takes the ion from the site of atom 31 in cell [1 1 0] to that of atom 29. At the highest image its neighbours are O at 2.08, O at 2.12, O at 2.14, O at 2.55, Mn at 2.62, O at 2.64 Å.

| Path (Å) | x | y | z | Energy (eV) |
| --- | --- | --- | --- | --- |
| 0.00 | 1.194 | 1.268 | 0.312 | 0.000 |
| 1.45 | 1.147 | 1.239 | 0.306 | 0.984 |
| 2.90 | 1.001 | 1.164 | 0.288 | 5.101 |
| 4.35 | 0.858 | 1.036 | 0.262 | 8.206 |
| 5.44 | 0.772 | 0.934 | 0.274 | 6.793 |
| 6.52 | 0.661 | 0.876 | 0.282 | 5.286 |
| 7.59 | 0.503 | 0.830 | 0.294 | 3.265 |
| 8.65 | 0.372 | 0.793 | 0.308 | 0.820 |
| 9.71 | 0.298 | 0.774 | 0.315 | 0.000 |

A hop's forward barrier is its saddle less its start, and its backward one the saddle less its end. The last column is the furthest that any other atom ends from where it began, which is large when the hop rearranges its surroundings.

| Hop | Length (Å) | Start (eV) | Saddle (eV) | End (eV) | Forward (eV) | Back (eV) | Steps | Others move (Å) |
| --- | --- | --- | --- | --- | --- | --- | --- | --- |
| 1 | 3.65 | 0.000 | 2.304 | 0.000 | 2.304 | 2.303 | 59 | 0.55 |
| 2 | 5.26 | 0.000 | 4.331 | 0.002 | 4.330 | 4.329 | 221 | 0.52 |
| 3 | 5.71 | 0.001 | 5.552 | 0.000 | 5.551 | 5.552 | 155 | 0.56 |
| 4 | 5.71 | 0.001 | 6.912 | 0.000 | 6.911 | 6.911 | 266 | 0.61 |
| 5 | 6.02 | 0.000 | 8.206 | 0.000 | 8.205 | 8.205 | 127 | 0.53 |
| 6 | 6.44 | did not converge |  |  |  |  |  |  |

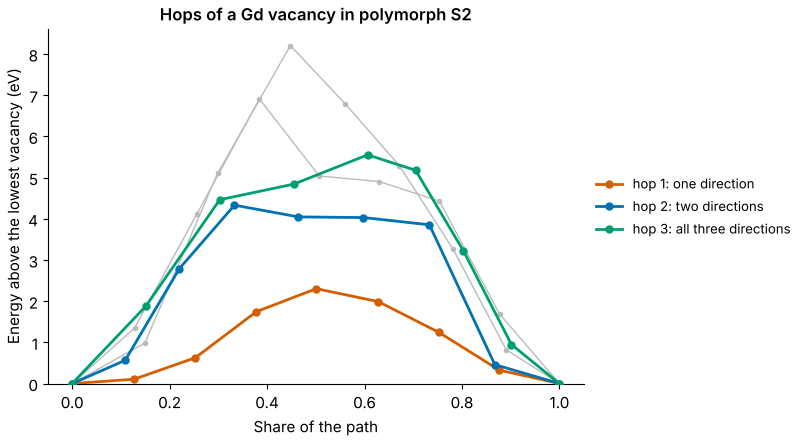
The energy along 5 hops of a Gd vacancy in polymorph S2, with a point for each image of the band. The coloured ones are those that first open a way across the crystal.

The ends also give a vacancy's energy on each kind of site. Where the lowest and highest differ, the vacancy can relax in more than one way.

| Atoms | Lowest end (eV) | Highest end (eV) |
| --- | --- | --- |
| 29, 30, 31 and 32 | 0.000 | 0.002 |

An easy hop may only rattle a vacancy between two sites. So the hops and their copies under the symmetry were added in order of their saddles, until they joined a site to its own image in another cell. That saddle, measured from the lowest vacancy, is the barrier to crossing the crystal.

| Crosses | Barrier (eV) | Set by hop |
| --- | --- | --- |
| along [0 1 0] | 2.304 | 1 |
| within the (0 0 1) planes | 4.331 | 2 |
| in all three directions | 5.552 | 3 |

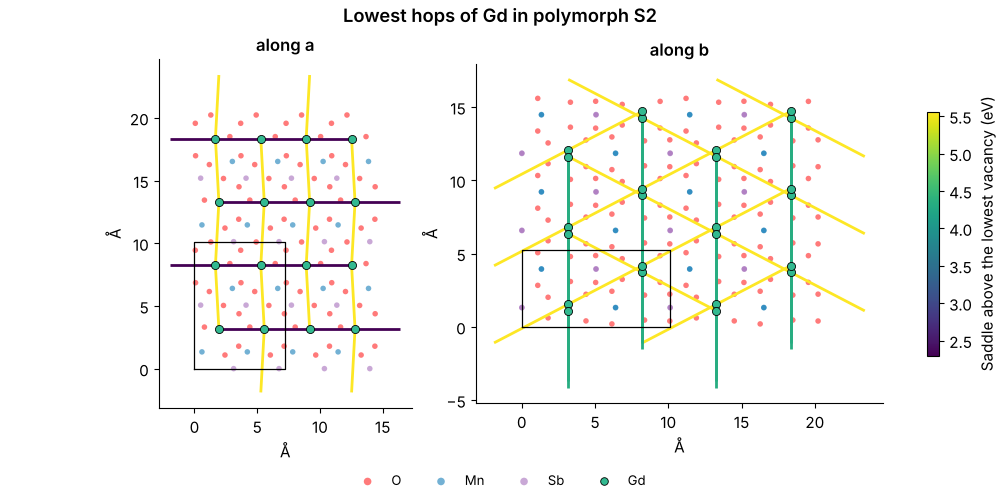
The Gd sites of polymorph S2 (outlined) and the hops between them whose saddles lie at most 5.55 eV above the lowest vacancy, drawn as straight lines and coloured by that height. They cross the crystal in all three directions. The black outline is the smallest cell (a, b, c = 5.26, 7.23, 10.12 Å; α, β, γ = 90°, 90°, 90°), whose axes needn't be the conventional cell's. Hops that overlap in projection may lie at different depths.

A vacancy's strain and charge reach its images, so the limiting hops were found again in 4×3×2 cells (768 sites, 20.2 Å wide). The largest of the changes in a hop's forward barrier, its backward barrier and its saddle's height above the band's lowest point is taken as the error, or 0.01 eV if it's less.

| Hop | The band's energies in the larger box (eV) | Forward and back there (eV) | In the first box (eV) |
| --- | --- | --- | --- |
| 1 | 0.000, 0.097, 0.618, 1.675, 2.173, 1.889, 1.205, 0.332, -0.001 | 2.173, 2.174 | 2.304, 2.303 |
| 3 | 0.000, 1.904, 4.439, 4.789, 5.523, 5.114, 3.134, 0.866, -0.001 | 5.523, 5.523 | 5.551, 5.552 |

A Gd vacancy crosses the crystal along [0 1 0] over 2.30 ± 0.13 eV, within the (0 0 1) planes over 4.33 eV and in all three directions over 5.55 ± 0.03 eV. The error is the change in the limiting hop's own barrier in a larger box,
  though a way in more directions may need an earlier row's hop too, and share its error. It leaves out any change in that hop's height above the lowest vacancy, and the potential's own error. Of the 6 bands, 1 did not converge and is left out, so an easier way may exist.

With no vacancies put in, no diffusion of Gd through the framework was resolved in 40 ps at up to 1925 K.

### Hops of an Mn vacancy

Taking out one Mn ion leaves a cell of charge -2, by the nominal charges, and that was given to the potential. The box was 2×2×2 cells, with 256 sites and a width of 10.5 Å. All energies are differences at one charge. In Pna2_1 the cell's 4 Mn sites are of 1 kind, with 8 distinct hops of up to 6.5 Å. All were calculated. A longer hop, or a way through another element's sites, can be easier, so the barriers below are upper bounds in that respect.

For each hop both ends were relaxed, and a band of seven images between them was relaxed with its highest image climbing to the saddle, until no nudged force was over 0.03 eV/Å. Each band follows, with the moving ion's fractional coordinates. Energies are measured from the lowest point of all the bands, which is the vacancy's lowest form and can lie between two sites. A band can settle on a ridge or fail to converge, so those that failed, and those within 0.25 eV of the highest crossing, were tried twice more from other starts. The lowest is kept.

Hop 1 takes the ion from the site of atom 24 in cell [0 −1 0] to that of atom 22. At the highest image its neighbours are O at 1.89, O at 2.00, O at 2.11, O at 2.41, O at 2.71, O at 2.92 Å. The tries that converged had saddles at 1.204, 1.203 and 1.203 eV.

| Path (Å) | x | y | z | Energy (eV) |
| --- | --- | --- | --- | --- |
| 0.00 | 0.751 | -0.410 | 0.132 | 0.000 |
| 0.54 | 0.778 | -0.365 | 0.141 | 0.281 |
| 1.08 | 0.815 | -0.304 | 0.152 | 0.872 |
| 1.62 | 0.834 | -0.239 | 0.164 | 1.091 |
| 2.17 | 0.824 | -0.179 | 0.181 | 1.203 |
| 2.79 | 0.798 | -0.110 | 0.200 | 1.089 |
| 3.41 | 0.782 | -0.043 | 0.171 | 0.896 |
| 4.03 | 0.768 | 0.023 | 0.145 | 0.308 |
| 4.65 | 0.756 | 0.074 | 0.129 | 0.002 |

Hop 2 takes the ion from the site of atom 21 in cell [−1 0 0] to that of atom 21. At the highest image its neighbours are O at 1.89, O at 2.05, O at 2.09, O at 2.10, O at 2.54, Gd at 2.56 Å.

| Path (Å) | x | y | z | Energy (eV) |
| --- | --- | --- | --- | --- |
| 0.00 | -0.751 | 0.918 | 0.633 | 0.001 |
| 1.02 | -0.687 | 0.894 | 0.639 | 0.777 |
| 2.03 | -0.545 | 0.867 | 0.650 | 3.150 |
| 3.02 | -0.391 | 0.854 | 0.660 | 5.673 |
| 4.01 | -0.223 | 0.829 | 0.655 | 6.859 |
| 4.99 | -0.063 | 0.849 | 0.645 | 6.104 |
| 5.97 | 0.101 | 0.884 | 0.645 | 3.328 |
| 6.94 | 0.216 | 0.916 | 0.636 | 0.724 |
| 7.92 | 0.248 | 0.919 | 0.633 | 0.001 |

Hop 3 takes the ion from the site of atom 22 in cell [−1 1 0] to that of atom 21. At the highest image its neighbours are O at 1.84, O at 1.92, O at 2.22, O at 2.41, O at 2.55, Sb at 2.67 Å. The tries that converged had saddles at 5.812, 5.813 and 5.813 eV.

| Path (Å) | x | y | z | Energy (eV) |
| --- | --- | --- | --- | --- |
| 0.00 | -0.246 | 1.079 | 0.138 | 0.002 |
| 1.10 | -0.213 | 0.998 | 0.199 | 0.869 |
| 2.21 | -0.179 | 0.898 | 0.259 | 1.986 |
| 3.33 | -0.099 | 0.841 | 0.315 | 4.351 |
| 4.46 | 0.004 | 0.785 | 0.392 | 5.812 |
| 5.48 | 0.118 | 0.762 | 0.451 | 4.983 |
| 6.50 | 0.186 | 0.816 | 0.526 | 3.497 |
| 7.54 | 0.221 | 0.884 | 0.590 | 1.022 |
| 8.58 | 0.248 | 0.916 | 0.632 | 0.002 |

Hop 4 takes the ion from the site of atom 22 in cell [0 1 0] to that of atom 21. At the highest image its neighbours are O at 1.75, O at 1.87, O at 2.02, Sb at 2.34, Gd at 2.68, O at 2.82 Å.

| Path (Å) | x | y | z | Energy (eV) |
| --- | --- | --- | --- | --- |
| 0.00 | 0.750 | 1.081 | 0.136 | 0.002 |
| 1.06 | 0.742 | 1.021 | 0.194 | 1.036 |
| 2.13 | 0.692 | 0.964 | 0.267 | 3.521 |
| 3.21 | 0.595 | 0.990 | 0.322 | 6.161 |
| 4.29 | 0.475 | 1.016 | 0.390 | 7.456 |
| 5.34 | 0.416 | 1.036 | 0.467 | 6.430 |
| 6.38 | 0.332 | 1.003 | 0.523 | 4.254 |
| 7.41 | 0.265 | 0.946 | 0.589 | 0.967 |
| 8.43 | 0.244 | 0.918 | 0.632 | 0.003 |

Hop 5 takes the ion from the site of atom 24 in cell [−1 0 0] to that of atom 21. At the highest image its neighbours are O at 1.86, O at 1.89, O at 2.24, O at 2.31, Sb at 2.63, O at 2.69 Å. The tries that converged had saddles at 5.949, 5.949 and 5.949 eV.

| Path (Å) | x | y | z | Energy (eV) |
| --- | --- | --- | --- | --- |
| 0.00 | -0.252 | 0.581 | 0.132 | 0.002 |
| 0.93 | -0.207 | 0.648 | 0.158 | 0.861 |
| 1.87 | -0.168 | 0.744 | 0.202 | 2.566 |
| 2.81 | -0.162 | 0.810 | 0.267 | 3.558 |
| 3.75 | -0.084 | 0.797 | 0.318 | 5.024 |
| 4.69 | -0.008 | 0.767 | 0.389 | 5.949 |
| 6.05 | 0.137 | 0.763 | 0.475 | 4.698 |
| 7.41 | 0.203 | 0.853 | 0.566 | 2.036 |
| 8.76 | 0.250 | 0.915 | 0.631 | 0.002 |

Hop 6 takes the ion from the site of atom 24 in cell [−1 0 1] to that of atom 21. At the highest image its neighbours are O at 1.96, O at 2.00, O at 2.21, O at 2.31, Gd at 2.51, O at 2.58 Å.

| Path (Å) | x | y | z | Energy (eV) |
| --- | --- | --- | --- | --- |
| 0.00 | -0.251 | 0.587 | 1.127 | 0.002 |
| 1.13 | -0.242 | 0.593 | 1.109 | 0.695 |
| 2.27 | -0.214 | 0.623 | 1.049 | 2.836 |
| 3.41 | -0.127 | 0.645 | 0.964 | 6.145 |
| 4.56 | -0.004 | 0.656 | 0.885 | 7.837 |
| 5.96 | 0.160 | 0.671 | 0.810 | 5.507 |
| 7.37 | 0.265 | 0.678 | 0.762 | 3.128 |
| 8.78 | 0.287 | 0.812 | 0.679 | 1.661 |
| 10.18 | 0.244 | 0.917 | 0.636 | 0.002 |

Hop 7 takes the ion from the site of atom 24 in cell [1 −1 0] to that of atom 22. At the highest image its neighbours are O at 1.95, O at 1.99, O at 2.02, O at 2.10, O at 2.50, Gd at 2.52 Å.

| Path (Å) | x | y | z | Energy (eV) |
| --- | --- | --- | --- | --- |
| 0.00 | 1.753 | -0.415 | 0.135 | 0.000 |
| 1.52 | 1.657 | -0.390 | 0.147 | 1.767 |
| 3.04 | 1.410 | -0.327 | 0.150 | 5.844 |
| 4.55 | 1.168 | -0.319 | 0.165 | 7.103 |
| 5.62 | 1.037 | -0.293 | 0.165 | 6.483 |
| 6.69 | 0.910 | -0.213 | 0.172 | 4.316 |
| 7.76 | 0.835 | -0.119 | 0.213 | 2.041 |
| 8.82 | 0.790 | -0.006 | 0.171 | 0.888 |
| 9.87 | 0.753 | 0.082 | 0.134 | 0.002 |

Hop 8 takes the ion from the site of atom 24 in cell [−1 −1 0] to that of atom 22. At the highest image its neighbours are O at 2.03, O at 2.09, O at 2.09, O at 2.38, O at 2.67, O at 2.72 Å.

| Path (Å) | x | y | z | Energy (eV) |
| --- | --- | --- | --- | --- |
| 0.00 | -0.247 | -0.415 | 0.135 | 0.001 |
| 1.53 | -0.203 | -0.386 | 0.141 | 1.495 |
| 3.06 | -0.075 | -0.318 | 0.163 | 4.263 |
| 4.61 | 0.129 | -0.291 | 0.202 | 6.100 |
| 6.16 | 0.368 | -0.226 | 0.239 | 6.872 |
| 7.64 | 0.553 | -0.142 | 0.232 | 6.407 |
| 9.12 | 0.715 | -0.079 | 0.218 | 3.986 |
| 10.61 | 0.737 | 0.012 | 0.174 | 1.727 |
| 12.10 | 0.753 | 0.083 | 0.134 | 0.003 |

A hop's forward barrier is its saddle less its start, and its backward one the saddle less its end. The last column is the furthest that any other atom ends from where it began, which is large when the hop rearranges its surroundings.

| Hop | Length (Å) | Start (eV) | Saddle (eV) | End (eV) | Forward (eV) | Back (eV) | Steps | Others move (Å) |
| --- | --- | --- | --- | --- | --- | --- | --- | --- |
| 1 | 3.62 | 0.000 | 1.203 | 0.002 | 1.202 | 1.201 | 79 | 0.23 |
| 2 | 5.26 | 0.001 | 6.859 | 0.001 | 6.858 | 6.858 | 115 | 0.26 |
| 3 | 5.82 | 0.002 | 5.812 | 0.002 | 5.810 | 5.810 | 83 | 0.26 |
| 4 | 5.84 | 0.002 | 7.456 | 0.003 | 7.454 | 7.453 | 90 | 0.26 |
| 5 | 6.20 | 0.002 | 5.949 | 0.002 | 5.946 | 5.947 | 101 | 0.26 |
| 6 | 6.20 | 0.002 | 7.837 | 0.002 | 7.835 | 7.834 | 155 | 0.41 |
| 7 | 6.37 | 0.000 | 7.103 | 0.002 | 7.103 | 7.101 | 114 | 0.26 |
| 8 | 6.41 | 0.001 | 6.872 | 0.003 | 6.871 | 6.870 | 187 | 0.26 |

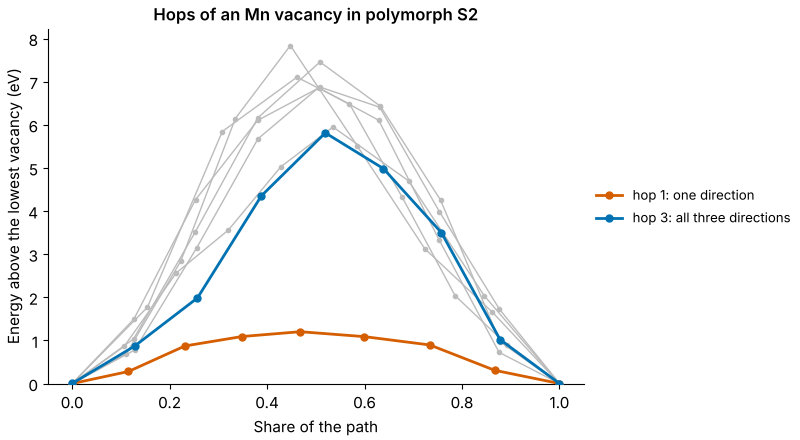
The energy along 8 hops of an Mn vacancy in polymorph S2, with a point for each image of the band. The coloured ones are those that first open a way across the crystal.

The ends also give a vacancy's energy on each kind of site. Where the lowest and highest differ, the vacancy can relax in more than one way.

| Atoms | Lowest end (eV) | Highest end (eV) |
| --- | --- | --- |
| 21, 22, 23 and 24 | 0.000 | 0.003 |

An easy hop may only rattle a vacancy between two sites. So the hops and their copies under the symmetry were added in order of their saddles, until they joined a site to its own image in another cell. That saddle, measured from the lowest vacancy, is the barrier to crossing the crystal.

| Crosses | Barrier (eV) | Set by hop |
| --- | --- | --- |
| along [0 1 0] | 1.203 | 1 |
| in all three directions | 5.812 | 3 |

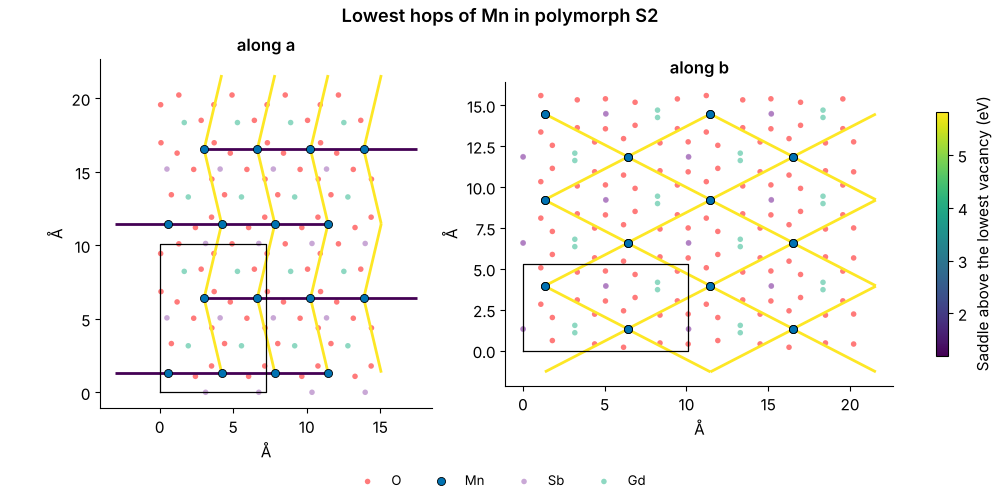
The Mn sites of polymorph S2 (outlined) and the hops between them whose saddles lie at most 5.81 eV above the lowest vacancy, drawn as straight lines and coloured by that height. They cross the crystal in all three directions. The black outline is the smallest cell (a, b, c = 5.26, 7.23, 10.12 Å; α, β, γ = 90°, 90°, 90°), whose axes needn't be the conventional cell's. Hops that overlap in projection may lie at different depths.

A vacancy's strain and charge reach its images, so the limiting hops were found again in 4×3×2 cells (768 sites, 20.2 Å wide). The largest of the changes in a hop's forward barrier, its backward barrier and its saddle's height above the band's lowest point is taken as the error, or 0.01 eV if it's less.

| Hop | The band's energies in the larger box (eV) | Forward and back there (eV) | In the first box (eV) |
| --- | --- | --- | --- |
| 1 | 0.000, 0.260, 0.877, 1.111, 1.219, 1.082, 0.865, 0.288, -0.002 | 1.219, 1.221 | 1.202, 1.201 |
| 3 | 0.000, 0.689, 1.513, 2.850, 4.876, 5.824, 4.660, 1.882, 0.001 | 5.824, 5.824 | 5.810, 5.810 |

An Mn vacancy crosses the crystal along [0 1 0] over 1.20 ± 0.02 eV and in all three directions over 5.81 ± 0.01 eV. The error is the change in the limiting hop's own barrier in a larger box,
  though a way in more directions may need an earlier row's hop too, and share its error. It leaves out any change in that hop's height above the lowest vacancy, and the potential's own error.

With no vacancies put in, no diffusion of Mn through the framework was resolved in 40 ps at up to 1925 K.

No run with vacancies was made.

## Valence photoemission of GdMnSbO5, polymorph S2

An X-ray ejects a valence electron from close to a nucleus, where its orbital is much as in the free atom. So the spectrum is the density of filled states, with each element's s, p, d and f parts weighted by that atomic shell's cross-section: I(E) = Σ (σ/s) × D(E), with s the share that is explained below. The weights fall at different rates as the photons harden, so two photon energies tell the orbitals apart.

The states are from r²SCAN+U, at a cutoff of 500 eV, on the structure that r²SCAN+rVV10 relaxed, and are repeated in LAK, a meta-GGA of another design, for an error bar. Their energies are Kohn–Sham levels, which put localised bands at too small a binding energy. Spin–orbit splitting, satellites, lifetimes and the angle of emission are left out. Spectra are broadened to 0.6 eV at half height.

A cross-section is for a whole electron, while D(E) counts only the part of each state that lies inside the atoms' spheres. So each cross-section is divided by the share of the free atom's orbital that lies inside the same sphere. That is rough where the share is small, as for a cation's empty outer shells.

Nothing bound by more than 34 eV is shown.

Ordering of polymorph S2: S2, Pna21, 32 atoms, standing for orderings with 100% of the polymorph's weight at 300 K. Taken as metals: MnO.

Spins in S2 are collinear and opposed, the lowest order found in this cell; in Gd3Mn2Sb3O14 are parallel (ferromagnetic), as relaxed, which need not be the lowest order; in MnO are parallel (ferromagnetic), as relaxed, which need not be the lowest order. The atoms of S2 stay where they were relaxed with parallel spins, and ± leaves out relaxing them again. U − J is 1.8 eV on Mn (set by HSE06's moment) and 4.7 eV on Gd (set by linear response), in r²SCAN and LAK alike. The orbitals' filling isn't controlled, so a shell that can be filled in several ways need not be in the lowest, or in the same one in every run. There is no Hubbard U in MnO, since metals and phases without spin get none, so a comparison between a phase with it and one without mixes two methods, which ± leaves out.

For reference, Gd3Mn2Sb3O14 and MnO are relaxed in the same way and put through the same calculation, but for the U. They made up the lowest mixture of competing phases at 0 K in the learned potential of the structure search. DFT may favour another mixture, so a sample that split could hold other phases, with other spectra.

The cross-sections are calculated for free atoms in their ground configurations, in the Hartree–Fock–Slater model, without relativity. For each electron of a shell l they are σ = (4π²αω/3)[l R(l − 1)² + (l + 1) R(l + 1)²]/(2l + 1), with R the radial dipole integral to the continuum. Each orbital is given the cross-section of the element's outermost shell of that kind. Where the filled s or p shell beneath is in the valence too, states within 6 eV of that deep band's peak are given the deep shell's cross-section instead. A d or f part with no such shell in the valence is mostly the neighbours' tails, and gets no weight.

| Shell | Level in the free atom (eV) | Barns per electron at 1.5 keV | Barns per electron at 6 keV | Radius set for the sphere (Å) | Share inside it |
| --- | --- | --- | --- | --- | --- |
| O 2s | -29.2 | 934 | 18.3 | 0.85 | 0.85 |
| O 2p | -14.2 | 63.5 | 0.31 | 0.85 | 0.778 |
| Mn 4s | -7.2 | 308 | 14.9 | 1.39 | 0.402 |
| Mn 4p | -3.6 | 81 | 1.36 | 1.39 | 0.135 |
| Mn 3d | -12.1 | 278 | 1.03 | 1.39 | 0.973 |
| Sb 5s | -14.9 | 737 | 50.7 | 1.39 | 0.737 |
| Sb 5p | -7.3 | 516 | 23.3 | 1.39 | 0.503 |
| Sb 4d | -43.0 | 4230 | 58.2 | 1.39 | 0.998 |
| Gd 6s | -5.3 | 191 | 13.8 | 1.45 | 0.148 |
| Gd 6p | -3.0 | 86.9 | 4.97 | 1.45 | 0.0395 |
| Gd 5p | -30.9 | 1930 | 110 | 1.45 | 0.969 |
| Gd 5d | -6.0 | 891 | 20.2 | 1.45 | 0.706 |
| Gd 4f | -21.7 | 2970 | 13 | 1.45 | 0.998 |

### GdMnSbO5, polymorph S2

In r²SCAN+U, on a 5×4×3 mesh, the highest filled level is at 6.4729 eV. The settings and the last cycles are below, and then, as a sample of VASP's projections, those of the highest filled band of spin up at the first k-point. The atoms are 20 O, 4 Mn, 4 Sb, 4 Gd, in that order.

```
ENCUT = 500
ISMEAR = 0
SIGMA = 0.03
ISPIN = 2
LDAU = True
LDAUL = -1 2 -1 3
LDAUU = 0.0 1.8 0.0 4.7
METAGGA = R2SCAN
LORBIT = 1
RWIGS = 0.85 1.39 1.39 1.45

       N       E                     dE             d eps       ncg     rms          rms(c)
DAV:  44    -0.525948897583E+03   -0.35854E-04   -0.38315E-04 17128   0.143E-01    0.142E-01
DAV:  45    -0.525948925690E+03   -0.28107E-04   -0.28915E-04 15624   0.118E-01
   1 F= -.52594893E+03 E0= -.52594893E+03  d E =-.142747E-14  mag=     0.0000

band   156 # energy    6.42495505 # occ.  1.00000000
ion      s     py     pz     px    dxy    dyz    dz2    dxz  x2-y2  fy3x2   fxyz   fyz2    fz3   fxz2   fzx2    fx3    tot
    1  0.000  0.000  0.000  0.002  0.000  0.000  0.000  0.000  0.000  0.000  0.000  0.000  0.000  0.000  0.000  0.000  0.003
    2  0.000  0.000  0.000  0.002  0.000  0.000  0.000  0.000  0.000  0.000  0.000  0.000  0.000  0.000  0.000  0.000  0.003
    3  0.001  0.004  0.025  0.002  0.000  0.000  0.000  0.000  0.000  0.000  0.000  0.000  0.000  0.000  0.000  0.000  0.032
    4  0.001  0.004  0.025  0.002  0.000  0.000  0.000  0.000  0.000  0.000  0.000  0.000  0.000  0.000  0.000  0.000  0.032
    5  0.000  0.000  0.003  0.000  0.000  0.000  0.000  0.000  0.000  0.000  0.000  0.000  0.000  0.000  0.000  0.000  0.003
    6  0.000  0.000  0.003  0.000  0.000  0.000  0.000  0.000  0.000  0.000  0.000  0.000  0.000  0.000  0.000  0.000  0.003
    7  0.000  0.000  0.001  0.000  0.000  0.000  0.000  0.000  0.000  0.000  0.000  0.000  0.000  0.000  0.000  0.000  0.001
    8  0.000  0.000  0.001  0.000  0.000  0.000  0.000  0.000  0.000  0.000  0.000  0.000  0.000  0.000  0.000  0.000  0.001
    9  0.000  0.000  0.000  0.001  0.000  0.000  0.000  0.000  0.000  0.000  0.000  0.000  0.000  0.000  0.000  0.000  0.001
   10  0.002  0.004  0.016  0.000  0.000  0.000  0.000  0.000  0.000  0.000  0.000  0.000  0.000  0.000  0.000  0.000  0.022
   11  0.002  0.004  0.016  0.000  0.000  0.000  0.000  0.000  0.000  0.000  0.000  0.000  0.000  0.000  0.000  0.000  0.022
   12  0.000  0.000  0.000  0.001  0.000  0.000  0.000  0.000  0.000  0.000  0.000  0.000  0.000  0.000  0.000  0.000  0.001
   13  0.000  0.002  0.005  0.001  0.000  0.000  0.000  0.000  0.000  0.000  0.000  0.000  0.000  0.000  0.000  0.000  0.008
   14  0.000  0.002  0.005  0.001  0.000  0.000  0.000  0.000  0.000  0.000  0.000  0.000  0.000  0.000  0.000  0.000  0.008
   15  0.000  0.002  0.000  0.000  0.000  0.000  0.000  0.000  0.000  0.000  0.000  0.000  0.000  0.000  0.000  0.000  0.002
   16  0.000  0.002  0.000  0.000  0.000  0.000  0.000  0.000  0.000  0.000  0.000  0.000  0.000  0.000  0.000  0.000  0.002
   17  0.001  0.009  0.003  0.019  0.000  0.000  0.000  0.000  0.000  0.000  0.000  0.000  0.000  0.000  0.000  0.000  0.033
   18  0.001  0.009  0.003  0.019  0.000  0.000  0.000  0.000  0.000  0.000  0.000  0.000  0.000  0.000  0.000  0.000  0.033
   19  0.002  0.011  0.001  0.024  0.000  0.000  0.000  0.000  0.000  0.000  0.000  0.000  0.000  0.000  0.000  0.000  0.038
   20  0.002  0.011  0.001  0.024  0.000  0.000  0.000  0.000  0.000  0.000  0.000  0.000  0.000  0.000  0.000  0.000  0.038
   21  0.000  0.000  0.000  0.000  0.109  0.016  0.117  0.002  0.041  0.000  0.000  0.000  0.000  0.000  0.000  0.000  0.287
   22  0.001  0.000  0.000  0.000  0.002  0.000  0.000  0.000  0.001  0.000  0.000  0.000  0.000  0.000  0.000  0.000  0.004
   23  0.001  0.000  0.000  0.000  0.002  0.000  0.000  0.000  0.001  0.000  0.000  0.000  0.000  0.000  0.000  0.000  0.004
   24  0.000  0.000  0.000  0.000  0.109  0.016  0.117  0.002  0.041  0.000  0.000  0.000  0.000  0.000  0.000  0.000  0.287
   25  0.000  0.000  0.000  0.001  0.000  0.000  0.000  0.000  0.000  0.000  0.000  0.000  0.000  0.000  0.000  0.000  0.003
   26  0.000  0.000  0.001  0.000  0.000  0.003  0.000  0.001  0.000  0.000  0.000  0.000  0.000  0.000  0.000  0.000  0.007
   27  0.000  0.000  0.001  0.000  0.000  0.003  0.000  0.001  0.000  0.000  0.000  0.000  0.000  0.000  0.000  0.000  0.007
   28  0.000  0.000  0.000  0.001  0.000  0.000  0.000  0.000  0.000  0.000  0.000  0.000  0.000  0.000  0.000  0.000  0.003
   29  0.000  0.000  0.000  0.000  0.001  0.001  0.000  0.000  0.000  0.000  0.000  0.000  0.000  0.000  0.000  0.000  0.002
   30  0.000  0.000  0.000  0.000  0.000  0.000  0.002  0.000  0.001  0.000  0.000  0.000  0.000  0.000  0.000  0.000  0.003
   31  0.000  0.000  0.000  0.000  0.000  0.000  0.002  0.000  0.001  0.000  0.000  0.000  0.000  0.000  0.000  0.000  0.003
   32  0.000  0.000  0.000  0.000  0.001  0.001  0.000  0.000  0.000  0.000  0.000  0.000  0.000  0.000  0.000  0.000  0.002
tot    0.016  0.067  0.112  0.103  0.226  0.041  0.239  0.006  0.086  0.001  0.001  0.001  0.001  0.001  0.001  0.000  0.902
```

In LAK+U, on a 5×4×3 mesh, the highest filled level is at 6.6611 eV. The settings and the last cycles are below, and then, as a sample of VASP's projections, those of the highest filled band of spin up at the first k-point. The atoms are 20 O, 4 Mn, 4 Sb, 4 Gd, in that order.

```
ENCUT = 500
ISMEAR = 0
SIGMA = 0.03
ISPIN = 2
LDAU = True
LDAUL = -1 2 -1 3
LDAUU = 0.0 1.8 0.0 4.7
METAGGA = LAK
LORBIT = 1
RWIGS = 0.85 1.39 1.39 1.45

       N       E                     dE             d eps       ncg     rms          rms(c)
DAV:  48     0.902116816261E+02   -0.26048E-04   -0.32233E-04 14798   0.114E-01    0.584E-01
DAV:  49     0.902116576004E+02   -0.24026E-04   -0.25988E-04 14056   0.101E-01
   1 F= 0.90211658E+02 E0= 0.90211658E+02  d E =-.714588E-17  mag=    -0.0000

band   156 # energy    6.61330634 # occ.  1.00000000
ion      s     py     pz     px    dxy    dyz    dz2    dxz  x2-y2  fy3x2   fxyz   fyz2    fz3   fxz2   fzx2    fx3    tot
    1  0.000  0.000  0.000  0.002  0.000  0.000  0.000  0.000  0.000  0.000  0.000  0.000  0.000  0.000  0.000  0.000  0.003
    2  0.000  0.000  0.000  0.002  0.000  0.000  0.000  0.000  0.000  0.000  0.000  0.000  0.000  0.000  0.000  0.000  0.003
    3  0.001  0.004  0.024  0.002  0.000  0.000  0.000  0.000  0.000  0.000  0.000  0.000  0.000  0.000  0.000  0.000  0.031
    4  0.001  0.004  0.024  0.002  0.000  0.000  0.000  0.000  0.000  0.000  0.000  0.000  0.000  0.000  0.000  0.000  0.031
    5  0.000  0.000  0.002  0.000  0.000  0.000  0.000  0.000  0.000  0.000  0.000  0.000  0.000  0.000  0.000  0.000  0.003
    6  0.000  0.000  0.002  0.000  0.000  0.000  0.000  0.000  0.000  0.000  0.000  0.000  0.000  0.000  0.000  0.000  0.003
    7  0.000  0.000  0.001  0.000  0.000  0.000  0.000  0.000  0.000  0.000  0.000  0.000  0.000  0.000  0.000  0.000  0.002
    8  0.000  0.000  0.001  0.000  0.000  0.000  0.000  0.000  0.000  0.000  0.000  0.000  0.000  0.000  0.000  0.000  0.002
    9  0.000  0.000  0.000  0.001  0.000  0.000  0.000  0.000  0.000  0.000  0.000  0.000  0.000  0.000  0.000  0.000  0.001
   10  0.002  0.004  0.016  0.000  0.000  0.000  0.000  0.000  0.000  0.000  0.000  0.000  0.000  0.000  0.000  0.000  0.022
   11  0.002  0.004  0.016  0.000  0.000  0.000  0.000  0.000  0.000  0.000  0.000  0.000  0.000  0.000  0.000  0.000  0.022
   12  0.000  0.000  0.000  0.001  0.000  0.000  0.000  0.000  0.000  0.000  0.000  0.000  0.000  0.000  0.000  0.000  0.001
   13  0.000  0.002  0.005  0.001  0.000  0.000  0.000  0.000  0.000  0.000  0.000  0.000  0.000  0.000  0.000  0.000  0.008
   14  0.000  0.002  0.005  0.001  0.000  0.000  0.000  0.000  0.000  0.000  0.000  0.000  0.000  0.000  0.000  0.000  0.008
   15  0.000  0.002  0.000  0.000  0.000  0.000  0.000  0.000  0.000  0.000  0.000  0.000  0.000  0.000  0.000  0.000  0.003
   16  0.000  0.002  0.000  0.000  0.000  0.000  0.000  0.000  0.000  0.000  0.000  0.000  0.000  0.000  0.000  0.000  0.003
   17  0.001  0.009  0.003  0.020  0.000  0.000  0.000  0.000  0.000  0.000  0.000  0.000  0.000  0.000  0.000  0.000  0.033
   18  0.001  0.009  0.003  0.020  0.000  0.000  0.000  0.000  0.000  0.000  0.000  0.000  0.000  0.000  0.000  0.000  0.033
   19  0.001  0.012  0.001  0.025  0.000  0.000  0.000  0.000  0.000  0.000  0.000  0.000  0.000  0.000  0.000  0.000  0.039
   20  0.001  0.012  0.001  0.025  0.000  0.000  0.000  0.000  0.000  0.000  0.000  0.000  0.000  0.000  0.000  0.000  0.039
   21  0.000  0.000  0.000  0.000  0.113  0.015  0.115  0.002  0.042  0.000  0.000  0.000  0.000  0.000  0.000  0.000  0.289
   22  0.001  0.000  0.000  0.000  0.002  0.000  0.000  0.000  0.001  0.000  0.000  0.000  0.000  0.000  0.000  0.000  0.004
   23  0.001  0.000  0.000  0.000  0.002  0.000  0.000  0.000  0.001  0.000  0.000  0.000  0.000  0.000  0.000  0.000  0.004
   24  0.000  0.000  0.000  0.000  0.113  0.015  0.115  0.002  0.042  0.000  0.000  0.000  0.000  0.000  0.000  0.000  0.289
   25  0.000  0.000  0.000  0.001  0.000  0.000  0.000  0.000  0.000  0.000  0.000  0.000  0.000  0.000  0.000  0.000  0.003
   26  0.000  0.000  0.001  0.000  0.000  0.003  0.000  0.001  0.000  0.000  0.000  0.000  0.000  0.000  0.000  0.000  0.007
   27  0.000  0.000  0.001  0.000  0.000  0.003  0.000  0.001  0.000  0.000  0.000  0.000  0.000  0.000  0.000  0.000  0.007
   28  0.000  0.000  0.000  0.001  0.000  0.000  0.000  0.000  0.000  0.000  0.000  0.000  0.000  0.000  0.000  0.000  0.003
   29  0.000  0.000  0.000  0.000  0.001  0.001  0.000  0.000  0.000  0.000  0.000  0.000  0.000  0.000  0.000  0.000  0.002
   30  0.000  0.000  0.000  0.000  0.000  0.000  0.002  0.000  0.001  0.000  0.000  0.000  0.000  0.000  0.000  0.000  0.003
   31  0.000  0.000  0.000  0.000  0.000  0.000  0.002  0.000  0.001  0.000  0.000  0.000  0.000  0.000  0.000  0.000  0.003
   32  0.000  0.000  0.000  0.000  0.001  0.001  0.000  0.000  0.000  0.000  0.000  0.000  0.000  0.000  0.000  0.000  0.002
tot    0.015  0.069  0.109  0.103  0.232  0.039  0.234  0.006  0.089  0.001  0.001  0.001  0.001  0.001  0.001  0.000  0.902
```

The filled states of r²SCAN+U, per eV and atom, summed from VASP's projections with a Gaussian of standard deviation 0.15 eV, and the two spectra in barns per eV and atom, are below. Rows with next to no filled states are left out.

| Binding energy (eV) | O s | O p | Mn s | Mn p | Mn d | Sb s | Sb p | Sb d | Sb f | Gd s | Gd p | Gd d | Gd f | At 1.5 keV | At 6 keV |
| --- | --- | --- | --- | --- | --- | --- | --- | --- | --- | --- | --- | --- | --- | --- | --- |
| -0.4 | 0.000 | 0.001 | 0.000 | 0.000 | 0.001 | 0.000 | 0.000 | 0.000 | 0.000 | 0.000 | 0.000 | 0.000 | 0.000 | 9.37 | 0.0845 |
| -0.2 | 0.001 | 0.017 | 0.000 | 0.000 | 0.034 | 0.000 | 0.000 | 0.000 | 0.000 | 0.000 | 0.000 | 0.000 | 0.000 | 33.4 | 0.303 |
| 0.0 | 0.004 | 0.088 | 0.000 | 0.001 | 0.181 | 0.001 | 0.002 | 0.002 | 0.001 | 0.000 | 0.000 | 0.002 | 0.001 | 70 | 0.64 |
| 0.2 | 0.007 | 0.143 | 0.000 | 0.003 | 0.287 | 0.002 | 0.003 | 0.002 | 0.002 | 0.000 | 0.001 | 0.004 | 0.001 | 88.6 | 0.812 |
| 0.4 | 0.004 | 0.087 | 0.000 | 0.002 | 0.171 | 0.001 | 0.002 | 0.001 | 0.001 | 0.000 | 0.000 | 0.003 | 0.001 | 67.8 | 0.623 |
| 0.6 | 0.001 | 0.014 | 0.000 | 0.000 | 0.028 | 0.000 | 0.000 | 0.000 | 0.000 | 0.000 | 0.000 | 0.001 | 0.000 | 31.3 | 0.287 |
| 0.8 | 0.000 | 0.000 | 0.000 | 0.000 | 0.001 | 0.000 | 0.000 | 0.000 | 0.000 | 0.000 | 0.000 | 0.000 | 0.000 | 10.8 | 0.0945 |
| 1.0 | 0.000 | 0.001 | 0.000 | 0.000 | 0.003 | 0.000 | 0.000 | 0.000 | 0.000 | 0.000 | 0.000 | 0.000 | 0.000 | 15.7 | 0.119 |
| 1.2 | 0.000 | 0.028 | 0.000 | 0.000 | 0.065 | 0.000 | 0.000 | 0.000 | 0.000 | 0.000 | 0.000 | 0.001 | 0.000 | 49.3 | 0.377 |
| 1.4 | 0.001 | 0.123 | 0.001 | 0.002 | 0.301 | 0.000 | 0.001 | 0.002 | 0.002 | 0.000 | 0.001 | 0.003 | 0.001 | 101 | 0.801 |
| 1.6 | 0.001 | 0.160 | 0.001 | 0.002 | 0.421 | 0.001 | 0.002 | 0.003 | 0.002 | 0.001 | 0.002 | 0.004 | 0.002 | 133 | 1.13 |
| 1.8 | 0.001 | 0.136 | 0.000 | 0.002 | 0.291 | 0.002 | 0.003 | 0.003 | 0.002 | 0.000 | 0.002 | 0.004 | 0.002 | 132 | 1.29 |
| 2.0 | 0.001 | 0.256 | 0.001 | 0.002 | 0.115 | 0.001 | 0.002 | 0.005 | 0.004 | 0.000 | 0.003 | 0.005 | 0.004 | 128 | 1.51 |
| 2.2 | 0.001 | 0.481 | 0.001 | 0.004 | 0.067 | 0.001 | 0.002 | 0.008 | 0.006 | 0.001 | 0.005 | 0.009 | 0.008 | 143 | 1.9 |
| 2.4 | 0.002 | 0.536 | 0.001 | 0.005 | 0.069 | 0.001 | 0.003 | 0.010 | 0.007 | 0.001 | 0.005 | 0.011 | 0.009 | 164 | 2.28 |
| 2.6 | 0.002 | 0.568 | 0.002 | 0.007 | 0.070 | 0.001 | 0.004 | 0.011 | 0.008 | 0.001 | 0.005 | 0.013 | 0.009 | 183 | 2.63 |
| 2.8 | 0.002 | 0.602 | 0.002 | 0.009 | 0.070 | 0.001 | 0.004 | 0.013 | 0.009 | 0.002 | 0.006 | 0.016 | 0.009 | 203 | 3.04 |
| 3.0 | 0.002 | 0.613 | 0.003 | 0.010 | 0.069 | 0.001 | 0.006 | 0.017 | 0.010 | 0.002 | 0.006 | 0.019 | 0.009 | 223 | 3.46 |
| 3.2 | 0.003 | 0.607 | 0.003 | 0.011 | 0.074 | 0.001 | 0.007 | 0.020 | 0.010 | 0.002 | 0.007 | 0.022 | 0.009 | 235 | 3.74 |
| 3.4 | 0.003 | 0.565 | 0.003 | 0.011 | 0.077 | 0.001 | 0.007 | 0.020 | 0.009 | 0.002 | 0.007 | 0.022 | 0.007 | 235 | 3.83 |
| 3.6 | 0.002 | 0.513 | 0.004 | 0.010 | 0.078 | 0.001 | 0.008 | 0.019 | 0.009 | 0.002 | 0.006 | 0.020 | 0.006 | 230 | 3.81 |
| 3.8 | 0.003 | 0.502 | 0.004 | 0.011 | 0.084 | 0.001 | 0.008 | 0.018 | 0.009 | 0.002 | 0.006 | 0.021 | 0.006 | 225 | 3.79 |
| 4.0 | 0.003 | 0.486 | 0.005 | 0.010 | 0.093 | 0.001 | 0.009 | 0.017 | 0.009 | 0.002 | 0.006 | 0.020 | 0.006 | 216 | 3.7 |
| 4.2 | 0.003 | 0.419 | 0.006 | 0.009 | 0.094 | 0.001 | 0.008 | 0.014 | 0.008 | 0.003 | 0.006 | 0.017 | 0.006 | 200 | 3.5 |
| 4.4 | 0.003 | 0.354 | 0.007 | 0.008 | 0.075 | 0.001 | 0.008 | 0.013 | 0.006 | 0.003 | 0.005 | 0.013 | 0.005 | 183 | 3.33 |
| 4.6 | 0.003 | 0.333 | 0.008 | 0.009 | 0.055 | 0.001 | 0.010 | 0.013 | 0.005 | 0.004 | 0.005 | 0.012 | 0.006 | 174 | 3.28 |
| 4.8 | 0.004 | 0.303 | 0.010 | 0.008 | 0.042 | 0.001 | 0.011 | 0.013 | 0.004 | 0.004 | 0.004 | 0.010 | 0.007 | 169 | 3.28 |
| 5.0 | 0.004 | 0.288 | 0.013 | 0.007 | 0.039 | 0.001 | 0.014 | 0.012 | 0.003 | 0.003 | 0.004 | 0.010 | 0.009 | 162 | 3.21 |
| 5.2 | 0.004 | 0.230 | 0.011 | 0.005 | 0.031 | 0.001 | 0.015 | 0.009 | 0.002 | 0.003 | 0.003 | 0.008 | 0.009 | 152 | 3.11 |
| 5.4 | 0.004 | 0.189 | 0.007 | 0.004 | 0.022 | 0.001 | 0.026 | 0.006 | 0.002 | 0.003 | 0.002 | 0.006 | 0.011 | 155 | 3.21 |
| 5.6 | 0.006 | 0.194 | 0.005 | 0.004 | 0.020 | 0.002 | 0.039 | 0.004 | 0.002 | 0.002 | 0.003 | 0.006 | 0.020 | 190 | 3.65 |
| 5.8 | 0.007 | 0.191 | 0.004 | 0.004 | 0.018 | 0.002 | 0.048 | 0.003 | 0.002 | 0.001 | 0.003 | 0.006 | 0.036 | 308 | 4.54 |
| 6.0 | 0.008 | 0.218 | 0.006 | 0.004 | 0.019 | 0.002 | 0.059 | 0.003 | 0.001 | 0.001 | 0.003 | 0.007 | 0.085 | 695 | 6.65 |
| 6.2 | 0.009 | 0.250 | 0.007 | 0.005 | 0.019 | 0.002 | 0.068 | 0.004 | 0.001 | 0.001 | 0.003 | 0.009 | 0.284 | 1690 | 11.2 |
| 6.4 | 0.008 | 0.222 | 0.005 | 0.004 | 0.015 | 0.003 | 0.059 | 0.003 | 0.001 | 0.001 | 0.002 | 0.008 | 1.162 | 3110 | 17.2 |
| 6.6 | 0.006 | 0.191 | 0.004 | 0.003 | 0.012 | 0.002 | 0.049 | 0.002 | 0.000 | 0.001 | 0.002 | 0.006 | 1.788 | 3610 | 18.8 |
| 6.8 | 0.005 | 0.132 | 0.003 | 0.002 | 0.008 | 0.002 | 0.036 | 0.001 | 0.000 | 0.001 | 0.001 | 0.004 | 0.749 | 2510 | 13.2 |
| 7.0 | 0.003 | 0.070 | 0.001 | 0.001 | 0.003 | 0.003 | 0.022 | 0.001 | 0.000 | 0.000 | 0.000 | 0.002 | 0.100 | 1050 | 6.25 |
| 7.2 | 0.003 | 0.061 | 0.001 | 0.001 | 0.002 | 0.004 | 0.021 | 0.001 | 0.001 | 0.000 | 0.000 | 0.001 | 0.013 | 291 | 2.5 |
| 7.4 | 0.001 | 0.032 | 0.000 | 0.000 | 0.001 | 0.001 | 0.013 | 0.000 | 0.000 | 0.000 | 0.000 | 0.001 | 0.003 | 73.7 | 1.22 |
| 7.6 | 0.001 | 0.037 | 0.000 | 0.000 | 0.001 | 0.000 | 0.017 | 0.000 | 0.001 | 0.000 | 0.000 | 0.001 | 0.002 | 29.1 | 0.773 |
| 7.8 | 0.000 | 0.017 | 0.000 | 0.000 | 0.000 | 0.000 | 0.008 | 0.000 | 0.000 | 0.000 | 0.000 | 0.000 | 0.001 | 15.1 | 0.467 |
| 8.0 | 0.000 | 0.002 | 0.000 | 0.000 | 0.000 | 0.000 | 0.001 | 0.000 | 0.000 | 0.000 | 0.000 | 0.000 | 0.000 | 7.85 | 0.284 |
| 8.2 | 0.001 | 0.002 | 0.000 | 0.000 | 0.000 | 0.002 | 0.000 | 0.000 | 0.000 | 0.000 | 0.000 | 0.000 | 0.000 | 9.84 | 0.449 |
| 8.4 | 0.004 | 0.011 | 0.000 | 0.000 | 0.000 | 0.012 | 0.000 | 0.000 | 0.000 | 0.000 | 0.000 | 0.000 | 0.000 | 20.4 | 0.977 |
| 8.6 | 0.007 | 0.018 | 0.001 | 0.000 | 0.001 | 0.020 | 0.000 | 0.000 | 0.000 | 0.000 | 0.000 | 0.000 | 0.001 | 34.7 | 1.69 |
| 8.8 | 0.009 | 0.027 | 0.001 | 0.000 | 0.001 | 0.028 | 0.002 | 0.000 | 0.000 | 0.000 | 0.000 | 0.000 | 0.001 | 49.7 | 2.47 |
| 9.0 | 0.013 | 0.045 | 0.001 | 0.001 | 0.001 | 0.045 | 0.005 | 0.000 | 0.000 | 0.000 | 0.001 | 0.001 | 0.001 | 59.5 | 2.99 |
| 9.2 | 0.009 | 0.032 | 0.001 | 0.000 | 0.001 | 0.032 | 0.004 | 0.000 | 0.000 | 0.000 | 0.000 | 0.000 | 0.001 | 60.8 | 3.09 |
| 9.4 | 0.009 | 0.030 | 0.001 | 0.000 | 0.001 | 0.032 | 0.003 | 0.000 | 0.000 | 0.000 | 0.000 | 0.000 | 0.000 | 67.8 | 3.49 |
| 9.6 | 0.016 | 0.052 | 0.001 | 0.001 | 0.001 | 0.058 | 0.004 | 0.000 | 0.000 | 0.000 | 0.001 | 0.001 | 0.001 | 87.9 | 4.54 |
| 9.8 | 0.020 | 0.062 | 0.001 | 0.001 | 0.002 | 0.075 | 0.003 | 0.001 | 0.000 | 0.000 | 0.001 | 0.001 | 0.001 | 104 | 5.36 |
| 10.0 | 0.021 | 0.062 | 0.000 | 0.001 | 0.002 | 0.079 | 0.001 | 0.001 | 0.000 | 0.000 | 0.001 | 0.001 | 0.001 | 92.9 | 4.78 |
| 10.2 | 0.008 | 0.022 | 0.000 | 0.000 | 0.001 | 0.029 | 0.000 | 0.001 | 0.000 | 0.000 | 0.000 | 0.000 | 0.000 | 55.5 | 2.85 |
| 10.4 | 0.001 | 0.002 | 0.000 | 0.000 | 0.000 | 0.003 | 0.000 | 0.000 | 0.000 | 0.000 | 0.000 | 0.000 | 0.000 | 20.3 | 1.04 |
| 17.4 | 0.009 | 0.000 | 0.000 | 0.000 | 0.000 | 0.000 | 0.000 | 0.000 | 0.000 | 0.000 | 0.004 | 0.000 | 0.000 | 73.1 | 2.47 |
| 17.6 | 0.073 | 0.001 | 0.000 | 0.000 | 0.001 | 0.000 | 0.001 | 0.004 | 0.000 | 0.000 | 0.032 | 0.000 | 0.000 | 193 | 6.42 |
| 17.8 | 0.178 | 0.001 | 0.000 | 0.001 | 0.002 | 0.001 | 0.002 | 0.009 | 0.001 | 0.000 | 0.073 | 0.001 | 0.000 | 337 | 11 |
| 18.0 | 0.232 | 0.002 | 0.001 | 0.001 | 0.002 | 0.001 | 0.003 | 0.012 | 0.001 | 0.000 | 0.080 | 0.001 | 0.001 | 441 | 14.3 |
| 18.2 | 0.234 | 0.002 | 0.001 | 0.002 | 0.002 | 0.002 | 0.004 | 0.011 | 0.001 | 0.000 | 0.083 | 0.001 | 0.000 | 506 | 16.7 |
| 18.4 | 0.265 | 0.003 | 0.001 | 0.002 | 0.002 | 0.003 | 0.008 | 0.009 | 0.002 | 0.000 | 0.118 | 0.001 | 0.000 | 569 | 18.9 |
| 18.6 | 0.317 | 0.003 | 0.001 | 0.002 | 0.003 | 0.004 | 0.010 | 0.011 | 0.002 | 0.000 | 0.111 | 0.001 | 0.000 | 627 | 20.2 |
| 18.8 | 0.385 | 0.003 | 0.002 | 0.003 | 0.003 | 0.005 | 0.015 | 0.010 | 0.003 | 0.000 | 0.086 | 0.002 | 0.000 | 670 | 20.1 |
| 19.0 | 0.476 | 0.004 | 0.002 | 0.004 | 0.004 | 0.005 | 0.023 | 0.008 | 0.005 | 0.000 | 0.070 | 0.003 | 0.001 | 677 | 19.2 |
| 19.2 | 0.461 | 0.004 | 0.003 | 0.004 | 0.003 | 0.007 | 0.024 | 0.006 | 0.005 | 0.001 | 0.057 | 0.003 | 0.001 | 594 | 16.4 |
| 19.4 | 0.255 | 0.003 | 0.002 | 0.002 | 0.002 | 0.008 | 0.012 | 0.004 | 0.002 | 0.001 | 0.034 | 0.001 | 0.000 | 424 | 12 |
| 19.6 | 0.107 | 0.002 | 0.001 | 0.001 | 0.001 | 0.007 | 0.004 | 0.002 | 0.001 | 0.000 | 0.025 | 0.001 | 0.000 | 282 | 8.8 |
| 19.8 | 0.089 | 0.001 | 0.000 | 0.001 | 0.000 | 0.006 | 0.004 | 0.002 | 0.001 | 0.000 | 0.045 | 0.000 | 0.000 | 249 | 9.04 |
| 20.0 | 0.120 | 0.002 | 0.000 | 0.001 | 0.001 | 0.007 | 0.006 | 0.002 | 0.001 | 0.000 | 0.072 | 0.000 | 0.000 | 299 | 11.9 |
| 20.2 | 0.133 | 0.002 | 0.000 | 0.001 | 0.000 | 0.009 | 0.006 | 0.002 | 0.001 | 0.000 | 0.099 | 0.000 | 0.000 | 384 | 16.2 |
| 20.4 | 0.146 | 0.002 | 0.000 | 0.001 | 0.001 | 0.010 | 0.006 | 0.002 | 0.001 | 0.000 | 0.149 | 0.000 | 0.000 | 484 | 21.6 |
| 20.6 | 0.139 | 0.002 | 0.001 | 0.001 | 0.001 | 0.007 | 0.006 | 0.002 | 0.001 | 0.000 | 0.220 | 0.000 | 0.000 | 563 | 26 |
| 20.8 | 0.149 | 0.002 | 0.001 | 0.001 | 0.000 | 0.007 | 0.006 | 0.002 | 0.001 | 0.000 | 0.239 | 0.000 | 0.000 | 547 | 25.5 |
| 21.0 | 0.111 | 0.001 | 0.001 | 0.001 | 0.000 | 0.008 | 0.004 | 0.001 | 0.001 | 0.000 | 0.129 | 0.000 | 0.000 | 427 | 19.4 |
| 21.2 | 0.084 | 0.001 | 0.001 | 0.000 | 0.000 | 0.011 | 0.002 | 0.001 | 0.000 | 0.000 | 0.059 | 0.000 | 0.000 | 316 | 13.6 |
| 21.4 | 0.126 | 0.002 | 0.001 | 0.001 | 0.000 | 0.020 | 0.002 | 0.001 | 0.000 | 0.000 | 0.072 | 0.000 | 0.000 | 264 | 10.9 |
| 21.6 | 0.096 | 0.001 | 0.001 | 0.000 | 0.000 | 0.015 | 0.002 | 0.001 | 0.000 | 0.000 | 0.059 | 0.000 | 0.000 | 198 | 8.06 |
| 21.8 | 0.020 | 0.000 | 0.000 | 0.000 | 0.000 | 0.003 | 0.000 | 0.000 | 0.000 | 0.000 | 0.013 | 0.000 | 0.000 | 99.7 | 4.08 |
| 22.0 | 0.001 | 0.000 | 0.000 | 0.000 | 0.000 | 0.000 | 0.000 | 0.000 | 0.000 | 0.000 | 0.001 | 0.000 | 0.000 | 35.5 | 1.54 |
| 22.4 | 0.001 | 0.000 | 0.000 | 0.000 | 0.000 | 0.000 | 0.000 | 0.000 | 0.000 | 0.000 | 0.019 | 0.000 | 0.000 | 234 | 12.9 |
| 22.6 | 0.020 | 0.001 | 0.000 | 0.000 | 0.000 | 0.001 | 0.000 | 0.000 | 0.000 | 0.000 | 0.253 | 0.000 | 0.000 | 621 | 34.3 |
| 22.8 | 0.061 | 0.002 | 0.000 | 0.000 | 0.000 | 0.003 | 0.001 | 0.001 | 0.000 | 0.000 | 0.684 | 0.000 | 0.000 | 935 | 51.6 |
| 23.0 | 0.051 | 0.002 | 0.000 | 0.000 | 0.000 | 0.004 | 0.001 | 0.001 | 0.000 | 0.000 | 0.459 | 0.000 | 0.000 | 805 | 44.3 |
| 23.2 | 0.012 | 0.000 | 0.000 | 0.000 | 0.000 | 0.001 | 0.000 | 0.000 | 0.000 | 0.000 | 0.087 | 0.000 | 0.000 | 399 | 21.9 |
| 23.4 | 0.001 | 0.000 | 0.000 | 0.000 | 0.000 | 0.000 | 0.000 | 0.000 | 0.000 | 0.000 | 0.004 | 0.000 | 0.000 | 115 | 6.28 |
| 30.0 | 0.000 | 0.000 | 0.000 | 0.000 | 0.000 | 0.000 | 0.000 | 0.009 | 0.000 | 0.000 | 0.000 | 0.000 | 0.000 | 758 | 10.4 |
| 30.2 | 0.000 | 0.000 | 0.000 | 0.000 | 0.000 | 0.000 | 0.000 | 0.276 | 0.000 | 0.000 | 0.000 | 0.000 | 0.000 | 2740 | 37.8 |
| 30.4 | 0.001 | 0.001 | 0.000 | 0.000 | 0.000 | 0.000 | 0.000 | 1.612 | 0.000 | 0.000 | 0.000 | 0.000 | 0.000 | 5750 | 79.3 |
| 30.6 | 0.010 | 0.004 | 0.000 | 0.000 | 0.000 | 0.000 | 0.000 | 2.379 | 0.000 | 0.000 | 0.000 | 0.000 | 0.000 | 7240 | 99.8 |
| 30.8 | 0.015 | 0.005 | 0.000 | 0.000 | 0.000 | 0.000 | 0.000 | 1.478 | 0.000 | 0.000 | 0.000 | 0.000 | 0.000 | 5650 | 77.9 |
| 31.0 | 0.005 | 0.001 | 0.000 | 0.000 | 0.000 | 0.000 | 0.000 | 0.356 | 0.000 | 0.000 | 0.000 | 0.000 | 0.000 | 2760 | 38 |
| 31.2 | 0.000 | 0.000 | 0.000 | 0.000 | 0.000 | 0.000 | 0.000 | 0.021 | 0.000 | 0.000 | 0.000 | 0.000 | 0.000 | 828 | 11.4 |

The peaks at 1.5 keV are below. A peak's place in LAK is the energy that has the same share of the electrons above it.

| Phase | Binding energy (eV) | In LAK (eV) | Height (b/eV per atom) | Made of |
| --- | --- | --- | --- | --- |
| S2 | 0.2 ± <0.1 | 0.2 | 88.6 | Mn d 65% |
| S2 | 3.3 ± <0.1 | 3.3 | 236 | Sb d 34%, O p 20%, Gd d 11% |
| S2 | 6.6 ± 0.2 | 6.8 | 3610 | Gd f 97% |
| S2 | 9.8 ± 0.1 | 9.7 | 104 | Sb s 64%, O s 19% |
| S2 | 18.9 ± 0.4 | 19.3 | 681 | O s 66%, Gd p 23% |
| S2 | 20.7 ± 0.1 | 20.8 | 571 | Gd p 69%, O s 27% |
| S2 | 22.8 ± 0.1 | 22.9 | 935 | Gd p 94% |
| S2 | 30.6 ± 0.3 | 30.9 | 7240 | Sb d 100% |

### Gd3Mn2Sb3O14, a competing phase

In r²SCAN+U, on a 5×5×5 mesh, the highest filled level is at 6.5896 eV. The settings and the last cycles are below, and then, as a sample of VASP's projections, those of the highest filled band of spin up at the first k-point. The atoms are 14 O, 2 Mn, 3 Sb, 3 Gd, in that order.

```
ENCUT = 500
ISMEAR = 0
SIGMA = 0.03
ISPIN = 2
LDAU = True
LDAUL = -1 2 -1 3
LDAUU = 0.0 1.8 0.0 4.7
METAGGA = R2SCAN
LORBIT = 1
RWIGS = 0.85 1.39 1.39 1.45

       N       E                     dE             d eps       ncg     rms          rms(c)
DAV:  34    -0.369581777438E+03   -0.26202E-04   -0.26264E-04 14208   0.141E-01    0.470E-02
DAV:  35    -0.369581794872E+03   -0.17435E-04   -0.17717E-04 12600   0.112E-01
   1 F= -.36958179E+03 E0= -.36958179E+03  d E =-.585375E-16  mag=    31.0000

band   122 # energy    6.57161308 # occ.  1.00000000
ion      s     py     pz     px    dxy    dyz    dz2    dxz  x2-y2  fy3x2   fxyz   fyz2    fz3   fxz2   fzx2    fx3    tot
    1  0.000  0.000  0.000  0.000  0.000  0.000  0.000  0.000  0.000  0.000  0.000  0.000  0.000  0.000  0.000  0.000  0.000
    2  0.000  0.000  0.000  0.000  0.000  0.000  0.000  0.000  0.000  0.000  0.000  0.000  0.000  0.000  0.000  0.000  0.000
    3  0.000  0.002  0.002  0.003  0.000  0.000  0.000  0.000  0.000  0.000  0.000  0.000  0.000  0.000  0.000  0.000  0.007
    4  0.000  0.001  0.001  0.007  0.000  0.000  0.000  0.000  0.000  0.000  0.000  0.000  0.000  0.000  0.000  0.000  0.009
    5  0.000  0.007  0.001  0.000  0.000  0.000  0.000  0.000  0.000  0.000  0.000  0.000  0.000  0.000  0.000  0.000  0.009
    6  0.000  0.002  0.002  0.003  0.000  0.000  0.000  0.000  0.000  0.000  0.000  0.000  0.000  0.000  0.000  0.000  0.007
    7  0.000  0.001  0.001  0.007  0.000  0.000  0.000  0.000  0.000  0.000  0.000  0.000  0.000  0.000  0.000  0.000  0.009
    8  0.000  0.007  0.001  0.000  0.000  0.000  0.000  0.000  0.000  0.000  0.000  0.000  0.000  0.000  0.000  0.000  0.009
    9  0.005  0.014  0.016  0.039  0.000  0.000  0.000  0.000  0.000  0.000  0.000  0.000  0.000  0.000  0.000  0.000  0.075
   10  0.001  0.013  0.004  0.000  0.000  0.000  0.000  0.000  0.000  0.000  0.000  0.000  0.000  0.000  0.000  0.000  0.019
   11  0.002  0.007  0.006  0.012  0.000  0.000  0.000  0.000  0.000  0.000  0.000  0.000  0.000  0.000  0.000  0.000  0.027
   12  0.005  0.014  0.016  0.039  0.000  0.000  0.000  0.000  0.000  0.000  0.000  0.000  0.000  0.000  0.000  0.000  0.075
   13  0.001  0.013  0.004  0.000  0.000  0.000  0.000  0.000  0.000  0.000  0.000  0.000  0.000  0.000  0.000  0.000  0.019
   14  0.002  0.007  0.006  0.012  0.000  0.000  0.000  0.000  0.000  0.000  0.000  0.000  0.000  0.000  0.000  0.000  0.027
   15  0.000  0.000  0.000  0.000  0.000  0.000  0.000  0.000  0.000  0.000  0.000  0.000  0.000  0.000  0.000  0.000  0.001
   16  0.000  0.000  0.000  0.000  0.234  0.066  0.000  0.220  0.070  0.000  0.000  0.000  0.000  0.000  0.000  0.000  0.590
   17  0.002  0.000  0.000  0.000  0.000  0.000  0.008  0.001  0.000  0.000  0.000  0.000  0.000  0.000  0.000  0.000  0.011
   18  0.001  0.000  0.000  0.000  0.000  0.000  0.002  0.000  0.000  0.000  0.000  0.000  0.000  0.000  0.000  0.000  0.003
   19  0.001  0.000  0.000  0.000  0.000  0.000  0.003  0.000  0.000  0.000  0.000  0.000  0.000  0.000  0.000  0.000  0.004
   20  0.000  0.000  0.000  0.000  0.000  0.001  0.000  0.002  0.000  0.000  0.000  0.000  0.000  0.000  0.000  0.000  0.003
   21  0.000  0.000  0.000  0.000  0.003  0.001  0.000  0.002  0.000  0.000  0.000  0.000  0.000  0.000  0.000  0.000  0.005
   22  0.000  0.000  0.000  0.000  0.001  0.002  0.000  0.000  0.001  0.000  0.000  0.000  0.000  0.000  0.000  0.000  0.005
tot    0.020  0.087  0.060  0.126  0.239  0.070  0.013  0.225  0.072  0.000  0.000  0.000  0.000  0.000  0.000  0.000  0.911
```

In LAK+U, on a 5×5×5 mesh, the highest filled level is at 6.7923 eV. The settings and the last cycles are below, and then, as a sample of VASP's projections, those of the highest filled band of spin up at the first k-point. The atoms are 14 O, 2 Mn, 3 Sb, 3 Gd, in that order.

```
ENCUT = 500
ISMEAR = 0
SIGMA = 0.03
ISPIN = 2
LDAU = True
LDAUL = -1 2 -1 3
LDAUU = 0.0 1.8 0.0 4.7
METAGGA = LAK
LORBIT = 1
RWIGS = 0.85 1.39 1.39 1.45

       N       E                     dE             d eps       ncg     rms          rms(c)
DAV:  37     0.755861419408E+02   -0.19916E-05   -0.23272E-04 11928   0.118E-01    0.326E-01
DAV:  38     0.755861587323E+02    0.16792E-04   -0.18628E-04 11920   0.113E-01
   1 F= 0.75586159E+02 E0= 0.75586159E+02  d E =-.371257E-34  mag=    31.0000

band   122 # energy    6.77415488 # occ.  1.00000000
ion      s     py     pz     px    dxy    dyz    dz2    dxz  x2-y2  fy3x2   fxyz   fyz2    fz3   fxz2   fzx2    fx3    tot
    1  0.000  0.000  0.000  0.000  0.000  0.000  0.000  0.000  0.000  0.000  0.000  0.000  0.000  0.000  0.000  0.000  0.000
    2  0.000  0.000  0.000  0.000  0.000  0.000  0.000  0.000  0.000  0.000  0.000  0.000  0.000  0.000  0.000  0.000  0.000
    3  0.000  0.006  0.000  0.003  0.000  0.000  0.000  0.000  0.000  0.000  0.000  0.000  0.000  0.000  0.000  0.000  0.009
    4  0.000  0.003  0.002  0.002  0.000  0.000  0.000  0.000  0.000  0.000  0.000  0.000  0.000  0.000  0.000  0.000  0.007
    5  0.000  0.001  0.002  0.004  0.000  0.000  0.000  0.000  0.000  0.000  0.000  0.000  0.000  0.000  0.000  0.000  0.007
    6  0.000  0.006  0.000  0.003  0.000  0.000  0.000  0.000  0.000  0.000  0.000  0.000  0.000  0.000  0.000  0.000  0.009
    7  0.000  0.003  0.002  0.002  0.000  0.000  0.000  0.000  0.000  0.000  0.000  0.000  0.000  0.000  0.000  0.000  0.007
    8  0.000  0.001  0.002  0.004  0.000  0.000  0.000  0.000  0.000  0.000  0.000  0.000  0.000  0.000  0.000  0.000  0.007
    9  0.000  0.001  0.002  0.004  0.000  0.000  0.000  0.000  0.000  0.000  0.000  0.000  0.000  0.000  0.000  0.000  0.008
   10  0.004  0.042  0.012  0.000  0.000  0.000  0.000  0.000  0.000  0.000  0.000  0.000  0.000  0.000  0.000  0.000  0.058
   11  0.003  0.008  0.011  0.030  0.000  0.000  0.000  0.000  0.000  0.000  0.000  0.000  0.000  0.000  0.000  0.000  0.052
   12  0.000  0.001  0.002  0.004  0.000  0.000  0.000  0.000  0.000  0.000  0.000  0.000  0.000  0.000  0.000  0.000  0.008
   13  0.004  0.042  0.012  0.000  0.000  0.000  0.000  0.000  0.000  0.000  0.000  0.000  0.000  0.000  0.000  0.000  0.058
   14  0.003  0.008  0.011  0.030  0.000  0.000  0.000  0.000  0.000  0.000  0.000  0.000  0.000  0.000  0.000  0.000  0.052
   15  0.000  0.000  0.000  0.000  0.000  0.000  0.000  0.000  0.000  0.000  0.000  0.000  0.000  0.000  0.000  0.000  0.001
   16  0.000  0.000  0.000  0.000  0.081  0.212  0.000  0.074  0.231  0.000  0.000  0.000  0.000  0.000  0.000  0.000  0.598
   17  0.000  0.000  0.000  0.000  0.000  0.000  0.001  0.000  0.000  0.000  0.000  0.000  0.000  0.000  0.000  0.000  0.001
   18  0.002  0.000  0.000  0.000  0.000  0.001  0.006  0.000  0.000  0.000  0.000  0.000  0.000  0.000  0.000  0.000  0.009
   19  0.002  0.000  0.000  0.000  0.000  0.000  0.005  0.000  0.000  0.000  0.000  0.000  0.000  0.000  0.000  0.000  0.008
   20  0.000  0.000  0.000  0.000  0.001  0.001  0.000  0.001  0.002  0.000  0.000  0.000  0.000  0.000  0.000  0.000  0.005
   21  0.000  0.000  0.000  0.000  0.001  0.002  0.000  0.001  0.000  0.000  0.000  0.000  0.000  0.000  0.000  0.000  0.003
   22  0.000  0.000  0.000  0.000  0.000  0.000  0.000  0.002  0.001  0.000  0.000  0.000  0.000  0.000  0.000  0.000  0.003
tot    0.018  0.122  0.058  0.087  0.083  0.217  0.012  0.078  0.235  0.000  0.000  0.000  0.000  0.000  0.000  0.000  0.912
```

The filled states of r²SCAN+U, per eV and atom, summed from VASP's projections with a Gaussian of standard deviation 0.15 eV, and the two spectra in barns per eV and atom, are below. Rows with next to no filled states are left out.

| Binding energy (eV) | O s | O p | Mn s | Mn p | Mn d | Sb s | Sb p | Sb d | Sb f | Gd s | Gd p | Gd d | Gd f | At 1.5 keV | At 6 keV |
| --- | --- | --- | --- | --- | --- | --- | --- | --- | --- | --- | --- | --- | --- | --- | --- |
| -0.4 | 0.000 | 0.001 | 0.000 | 0.000 | 0.001 | 0.000 | 0.000 | 0.000 | 0.000 | 0.000 | 0.000 | 0.000 | 0.000 | 6.99 | 0.0652 |
| -0.2 | 0.001 | 0.013 | 0.000 | 0.000 | 0.031 | 0.000 | 0.000 | 0.000 | 0.000 | 0.000 | 0.000 | 0.000 | 0.000 | 21.3 | 0.2 |
| 0.0 | 0.004 | 0.053 | 0.000 | 0.000 | 0.126 | 0.001 | 0.001 | 0.001 | 0.001 | 0.000 | 0.000 | 0.001 | 0.000 | 35.7 | 0.335 |
| 0.2 | 0.003 | 0.041 | 0.000 | 0.000 | 0.101 | 0.001 | 0.001 | 0.001 | 0.001 | 0.000 | 0.000 | 0.001 | 0.000 | 33.4 | 0.317 |
| 0.4 | 0.001 | 0.007 | 0.000 | 0.000 | 0.017 | 0.000 | 0.000 | 0.000 | 0.000 | 0.000 | 0.000 | 0.000 | 0.000 | 20.1 | 0.204 |
| 0.6 | 0.000 | 0.007 | 0.001 | 0.000 | 0.014 | 0.000 | 0.000 | 0.000 | 0.000 | 0.000 | 0.000 | 0.000 | 0.000 | 15.5 | 0.19 |
| 0.8 | 0.001 | 0.026 | 0.004 | 0.000 | 0.054 | 0.000 | 0.000 | 0.000 | 0.000 | 0.000 | 0.000 | 0.002 | 0.000 | 19.3 | 0.257 |
| 1.0 | 0.001 | 0.020 | 0.004 | 0.000 | 0.043 | 0.000 | 0.000 | 0.000 | 0.000 | 0.000 | 0.000 | 0.001 | 0.000 | 20.4 | 0.258 |
| 1.2 | 0.000 | 0.007 | 0.001 | 0.000 | 0.019 | 0.000 | 0.000 | 0.000 | 0.000 | 0.000 | 0.000 | 0.000 | 0.000 | 23.1 | 0.236 |
| 1.4 | 0.000 | 0.024 | 0.000 | 0.000 | 0.092 | 0.000 | 0.000 | 0.000 | 0.000 | 0.000 | 0.001 | 0.001 | 0.001 | 38.4 | 0.334 |
| 1.6 | 0.000 | 0.049 | 0.000 | 0.000 | 0.182 | 0.000 | 0.001 | 0.001 | 0.001 | 0.000 | 0.001 | 0.002 | 0.001 | 59.2 | 0.527 |
| 1.8 | 0.000 | 0.058 | 0.000 | 0.000 | 0.176 | 0.001 | 0.001 | 0.001 | 0.000 | 0.000 | 0.002 | 0.003 | 0.002 | 74 | 0.698 |
| 2.0 | 0.001 | 0.081 | 0.000 | 0.000 | 0.184 | 0.001 | 0.001 | 0.001 | 0.001 | 0.000 | 0.002 | 0.003 | 0.003 | 84.1 | 0.819 |
| 2.2 | 0.001 | 0.157 | 0.000 | 0.000 | 0.157 | 0.000 | 0.001 | 0.002 | 0.001 | 0.000 | 0.001 | 0.004 | 0.004 | 97.7 | 0.997 |
| 2.4 | 0.001 | 0.301 | 0.000 | 0.001 | 0.106 | 0.000 | 0.001 | 0.005 | 0.003 | 0.000 | 0.002 | 0.005 | 0.007 | 123 | 1.43 |
| 2.6 | 0.002 | 0.472 | 0.000 | 0.004 | 0.064 | 0.001 | 0.003 | 0.010 | 0.006 | 0.000 | 0.005 | 0.007 | 0.011 | 163 | 2.2 |
| 2.8 | 0.002 | 0.653 | 0.001 | 0.008 | 0.048 | 0.001 | 0.005 | 0.015 | 0.009 | 0.000 | 0.009 | 0.011 | 0.013 | 205 | 3.07 |
| 3.0 | 0.003 | 0.710 | 0.001 | 0.009 | 0.050 | 0.002 | 0.006 | 0.017 | 0.010 | 0.001 | 0.010 | 0.016 | 0.013 | 236 | 3.77 |
| 3.2 | 0.003 | 0.725 | 0.002 | 0.007 | 0.057 | 0.002 | 0.008 | 0.018 | 0.012 | 0.001 | 0.010 | 0.022 | 0.011 | 254 | 4.23 |
| 3.4 | 0.003 | 0.742 | 0.003 | 0.006 | 0.059 | 0.002 | 0.009 | 0.020 | 0.014 | 0.001 | 0.011 | 0.025 | 0.010 | 258 | 4.41 |
| 3.6 | 0.003 | 0.649 | 0.003 | 0.006 | 0.056 | 0.002 | 0.009 | 0.019 | 0.013 | 0.002 | 0.010 | 0.023 | 0.009 | 246 | 4.25 |
| 3.8 | 0.003 | 0.522 | 0.002 | 0.007 | 0.061 | 0.001 | 0.009 | 0.017 | 0.010 | 0.002 | 0.007 | 0.021 | 0.007 | 230 | 3.96 |
| 4.0 | 0.003 | 0.490 | 0.002 | 0.008 | 0.080 | 0.001 | 0.009 | 0.017 | 0.010 | 0.002 | 0.007 | 0.020 | 0.006 | 225 | 3.89 |
| 4.2 | 0.004 | 0.521 | 0.002 | 0.008 | 0.088 | 0.001 | 0.009 | 0.019 | 0.011 | 0.004 | 0.007 | 0.023 | 0.007 | 229 | 4.02 |
| 4.4 | 0.004 | 0.504 | 0.003 | 0.008 | 0.079 | 0.002 | 0.011 | 0.017 | 0.010 | 0.005 | 0.006 | 0.024 | 0.007 | 226 | 4.1 |
| 4.6 | 0.005 | 0.450 | 0.003 | 0.008 | 0.061 | 0.002 | 0.011 | 0.015 | 0.008 | 0.006 | 0.005 | 0.025 | 0.007 | 216 | 4.03 |
| 4.8 | 0.004 | 0.416 | 0.004 | 0.007 | 0.055 | 0.002 | 0.012 | 0.016 | 0.007 | 0.005 | 0.005 | 0.023 | 0.006 | 203 | 3.84 |
| 5.0 | 0.004 | 0.355 | 0.006 | 0.005 | 0.050 | 0.002 | 0.011 | 0.015 | 0.005 | 0.005 | 0.004 | 0.016 | 0.006 | 185 | 3.53 |
| 5.2 | 0.004 | 0.284 | 0.010 | 0.003 | 0.044 | 0.001 | 0.009 | 0.013 | 0.004 | 0.005 | 0.003 | 0.010 | 0.007 | 166 | 3.19 |
| 5.4 | 0.004 | 0.236 | 0.012 | 0.002 | 0.030 | 0.001 | 0.011 | 0.012 | 0.003 | 0.004 | 0.002 | 0.008 | 0.009 | 148 | 2.87 |
| 5.6 | 0.003 | 0.170 | 0.009 | 0.001 | 0.018 | 0.001 | 0.012 | 0.009 | 0.001 | 0.003 | 0.001 | 0.006 | 0.009 | 132 | 2.68 |
| 5.8 | 0.004 | 0.136 | 0.004 | 0.001 | 0.008 | 0.001 | 0.023 | 0.005 | 0.001 | 0.002 | 0.002 | 0.004 | 0.008 | 138 | 2.93 |
| 6.0 | 0.007 | 0.207 | 0.003 | 0.003 | 0.009 | 0.001 | 0.049 | 0.006 | 0.003 | 0.001 | 0.003 | 0.006 | 0.016 | 210 | 3.79 |
| 6.2 | 0.010 | 0.227 | 0.003 | 0.003 | 0.011 | 0.002 | 0.055 | 0.007 | 0.003 | 0.001 | 0.003 | 0.007 | 0.035 | 506 | 5.47 |
| 6.4 | 0.010 | 0.202 | 0.003 | 0.003 | 0.009 | 0.004 | 0.051 | 0.006 | 0.002 | 0.000 | 0.002 | 0.006 | 0.153 | 1460 | 9.69 |
| 6.6 | 0.010 | 0.192 | 0.002 | 0.003 | 0.007 | 0.005 | 0.051 | 0.006 | 0.001 | 0.000 | 0.001 | 0.005 | 1.025 | 3150 | 16.9 |
| 6.8 | 0.007 | 0.168 | 0.002 | 0.002 | 0.006 | 0.005 | 0.041 | 0.005 | 0.001 | 0.000 | 0.001 | 0.004 | 2.141 | 4130 | 20.8 |
| 7.0 | 0.005 | 0.126 | 0.002 | 0.002 | 0.005 | 0.004 | 0.034 | 0.003 | 0.001 | 0.000 | 0.001 | 0.003 | 1.067 | 3160 | 16.2 |
| 7.2 | 0.005 | 0.107 | 0.001 | 0.001 | 0.003 | 0.005 | 0.036 | 0.002 | 0.001 | 0.000 | 0.000 | 0.002 | 0.162 | 1430 | 8.45 |
| 7.4 | 0.005 | 0.099 | 0.001 | 0.001 | 0.002 | 0.006 | 0.037 | 0.003 | 0.002 | 0.000 | 0.000 | 0.001 | 0.019 | 430 | 3.87 |
| 7.6 | 0.004 | 0.068 | 0.000 | 0.000 | 0.001 | 0.006 | 0.026 | 0.002 | 0.001 | 0.000 | 0.000 | 0.001 | 0.005 | 120 | 2.15 |
| 7.8 | 0.002 | 0.036 | 0.000 | 0.000 | 0.001 | 0.003 | 0.015 | 0.001 | 0.001 | 0.000 | 0.000 | 0.000 | 0.001 | 51.9 | 1.51 |
| 8.0 | 0.002 | 0.044 | 0.000 | 0.000 | 0.000 | 0.003 | 0.021 | 0.001 | 0.001 | 0.000 | 0.000 | 0.000 | 0.001 | 39.6 | 1.41 |
| 8.2 | 0.003 | 0.053 | 0.000 | 0.000 | 0.000 | 0.007 | 0.024 | 0.001 | 0.001 | 0.000 | 0.000 | 0.000 | 0.001 | 38.9 | 1.52 |
| 8.4 | 0.004 | 0.033 | 0.000 | 0.000 | 0.000 | 0.010 | 0.012 | 0.001 | 0.001 | 0.000 | 0.000 | 0.000 | 0.000 | 37 | 1.56 |
| 8.6 | 0.005 | 0.025 | 0.000 | 0.000 | 0.000 | 0.016 | 0.006 | 0.001 | 0.001 | 0.000 | 0.000 | 0.000 | 0.000 | 35.9 | 1.63 |
| 8.8 | 0.006 | 0.027 | 0.000 | 0.000 | 0.000 | 0.020 | 0.006 | 0.001 | 0.001 | 0.000 | 0.000 | 0.000 | 0.000 | 36.8 | 1.74 |
| 9.0 | 0.006 | 0.027 | 0.001 | 0.000 | 0.000 | 0.020 | 0.006 | 0.000 | 0.001 | 0.000 | 0.000 | 0.000 | 0.000 | 36.1 | 1.75 |
| 9.2 | 0.005 | 0.023 | 0.000 | 0.000 | 0.000 | 0.017 | 0.006 | 0.000 | 0.001 | 0.000 | 0.000 | 0.000 | 0.000 | 31.7 | 1.55 |
| 9.4 | 0.004 | 0.018 | 0.000 | 0.000 | 0.000 | 0.014 | 0.005 | 0.000 | 0.001 | 0.000 | 0.000 | 0.000 | 0.000 | 23.9 | 1.19 |
| 9.6 | 0.002 | 0.008 | 0.000 | 0.000 | 0.000 | 0.006 | 0.002 | 0.000 | 0.000 | 0.000 | 0.000 | 0.000 | 0.000 | 16.3 | 0.818 |
| 9.8 | 0.001 | 0.004 | 0.000 | 0.000 | 0.000 | 0.003 | 0.001 | 0.000 | 0.000 | 0.000 | 0.000 | 0.000 | 0.000 | 17.8 | 0.914 |
| 10.0 | 0.004 | 0.017 | 0.000 | 0.000 | 0.000 | 0.016 | 0.003 | 0.000 | 0.000 | 0.000 | 0.000 | 0.000 | 0.000 | 36.3 | 1.86 |
| 10.2 | 0.010 | 0.043 | 0.000 | 0.000 | 0.000 | 0.043 | 0.007 | 0.001 | 0.001 | 0.000 | 0.000 | 0.000 | 0.000 | 64.6 | 3.3 |
| 10.4 | 0.016 | 0.058 | 0.000 | 0.000 | 0.001 | 0.063 | 0.007 | 0.002 | 0.001 | 0.000 | 0.000 | 0.000 | 0.000 | 82.9 | 4.2 |
| 10.6 | 0.012 | 0.041 | 0.000 | 0.000 | 0.000 | 0.048 | 0.003 | 0.002 | 0.000 | 0.000 | 0.000 | 0.000 | 0.000 | 83.8 | 4.25 |
| 10.8 | 0.011 | 0.040 | 0.000 | 0.000 | 0.000 | 0.048 | 0.004 | 0.002 | 0.000 | 0.000 | 0.000 | 0.000 | 0.000 | 80 | 4.1 |
| 11.0 | 0.013 | 0.051 | 0.000 | 0.000 | 0.001 | 0.061 | 0.006 | 0.001 | 0.000 | 0.000 | 0.000 | 0.000 | 0.000 | 70.7 | 3.67 |
| 11.2 | 0.006 | 0.024 | 0.000 | 0.000 | 0.000 | 0.029 | 0.003 | 0.001 | 0.000 | 0.000 | 0.000 | 0.000 | 0.000 | 46 | 2.41 |
| 11.4 | 0.001 | 0.003 | 0.000 | 0.000 | 0.000 | 0.003 | 0.000 | 0.000 | 0.000 | 0.000 | 0.000 | 0.000 | 0.000 | 18.7 | 0.983 |
| 16.6 | 0.002 | 0.000 | 0.000 | 0.000 | 0.000 | 0.000 | 0.000 | 0.000 | 0.000 | 0.000 | 0.002 | 0.000 | 0.000 | 15.1 | 0.619 |
| 16.8 | 0.012 | 0.000 | 0.000 | 0.000 | 0.000 | 0.000 | 0.000 | 0.000 | 0.000 | 0.000 | 0.009 | 0.000 | 0.000 | 36.6 | 1.5 |
| 17.0 | 0.025 | 0.000 | 0.000 | 0.000 | 0.000 | 0.000 | 0.000 | 0.000 | 0.000 | 0.000 | 0.018 | 0.000 | 0.000 | 60.1 | 2.44 |
| 17.2 | 0.034 | 0.000 | 0.000 | 0.001 | 0.000 | 0.000 | 0.000 | 0.000 | 0.000 | 0.000 | 0.024 | 0.000 | 0.000 | 71.9 | 2.88 |
| 17.4 | 0.027 | 0.000 | 0.000 | 0.000 | 0.000 | 0.000 | 0.000 | 0.000 | 0.000 | 0.000 | 0.019 | 0.000 | 0.000 | 70 | 2.73 |
| 17.6 | 0.023 | 0.000 | 0.000 | 0.000 | 0.000 | 0.000 | 0.000 | 0.000 | 0.000 | 0.000 | 0.012 | 0.000 | 0.000 | 74.3 | 2.73 |
| 17.8 | 0.048 | 0.000 | 0.000 | 0.001 | 0.001 | 0.000 | 0.000 | 0.000 | 0.000 | 0.000 | 0.019 | 0.000 | 0.000 | 107 | 3.72 |
| 18.0 | 0.081 | 0.000 | 0.001 | 0.001 | 0.001 | 0.000 | 0.000 | 0.000 | 0.000 | 0.000 | 0.030 | 0.001 | 0.001 | 169 | 5.85 |
| 18.2 | 0.113 | 0.001 | 0.001 | 0.001 | 0.001 | 0.001 | 0.001 | 0.003 | 0.000 | 0.000 | 0.049 | 0.001 | 0.000 | 261 | 8.96 |
| 18.4 | 0.165 | 0.002 | 0.001 | 0.001 | 0.001 | 0.003 | 0.003 | 0.007 | 0.001 | 0.000 | 0.076 | 0.001 | 0.000 | 378 | 12.5 |
| 18.6 | 0.261 | 0.002 | 0.001 | 0.002 | 0.002 | 0.003 | 0.004 | 0.012 | 0.001 | 0.001 | 0.082 | 0.002 | 0.001 | 497 | 15.3 |
| 18.8 | 0.356 | 0.002 | 0.001 | 0.002 | 0.002 | 0.003 | 0.006 | 0.019 | 0.001 | 0.001 | 0.073 | 0.003 | 0.001 | 570 | 16.6 |
| 19.0 | 0.335 | 0.002 | 0.001 | 0.002 | 0.002 | 0.003 | 0.008 | 0.017 | 0.002 | 0.001 | 0.069 | 0.002 | 0.000 | 569 | 16.4 |
| 19.2 | 0.260 | 0.002 | 0.001 | 0.001 | 0.001 | 0.003 | 0.010 | 0.011 | 0.002 | 0.000 | 0.065 | 0.001 | 0.000 | 541 | 16 |
| 19.4 | 0.315 | 0.003 | 0.001 | 0.001 | 0.001 | 0.003 | 0.018 | 0.009 | 0.004 | 0.000 | 0.076 | 0.001 | 0.000 | 539 | 16.5 |
| 19.6 | 0.312 | 0.003 | 0.001 | 0.001 | 0.001 | 0.003 | 0.020 | 0.007 | 0.005 | 0.000 | 0.079 | 0.001 | 0.000 | 543 | 17.7 |
| 19.8 | 0.235 | 0.003 | 0.001 | 0.001 | 0.001 | 0.003 | 0.015 | 0.005 | 0.004 | 0.000 | 0.099 | 0.001 | 0.000 | 548 | 19.8 |
| 20.0 | 0.197 | 0.003 | 0.000 | 0.000 | 0.000 | 0.005 | 0.012 | 0.006 | 0.003 | 0.000 | 0.177 | 0.000 | 0.000 | 561 | 22.4 |
| 20.2 | 0.173 | 0.003 | 0.000 | 0.000 | 0.000 | 0.005 | 0.011 | 0.005 | 0.002 | 0.000 | 0.167 | 0.000 | 0.000 | 545 | 22.5 |
| 20.4 | 0.178 | 0.002 | 0.000 | 0.000 | 0.000 | 0.006 | 0.012 | 0.004 | 0.003 | 0.000 | 0.134 | 0.000 | 0.000 | 491 | 20.2 |
| 20.6 | 0.155 | 0.002 | 0.000 | 0.000 | 0.000 | 0.006 | 0.011 | 0.002 | 0.002 | 0.000 | 0.101 | 0.000 | 0.000 | 440 | 17.8 |
| 20.8 | 0.156 | 0.002 | 0.000 | 0.000 | 0.000 | 0.009 | 0.010 | 0.002 | 0.002 | 0.000 | 0.102 | 0.000 | 0.000 | 426 | 17.4 |
| 21.0 | 0.164 | 0.002 | 0.000 | 0.000 | 0.000 | 0.011 | 0.010 | 0.001 | 0.002 | 0.000 | 0.130 | 0.000 | 0.000 | 436 | 18.1 |
| 21.2 | 0.148 | 0.002 | 0.000 | 0.000 | 0.000 | 0.013 | 0.007 | 0.001 | 0.001 | 0.000 | 0.120 | 0.000 | 0.000 | 429 | 18 |
| 21.4 | 0.148 | 0.002 | 0.000 | 0.001 | 0.000 | 0.018 | 0.005 | 0.001 | 0.001 | 0.000 | 0.109 | 0.000 | 0.000 | 401 | 16.9 |
| 21.6 | 0.133 | 0.002 | 0.000 | 0.000 | 0.000 | 0.018 | 0.003 | 0.001 | 0.001 | 0.000 | 0.102 | 0.000 | 0.000 | 350 | 14.7 |
| 21.8 | 0.100 | 0.001 | 0.000 | 0.000 | 0.000 | 0.015 | 0.002 | 0.001 | 0.000 | 0.000 | 0.070 | 0.000 | 0.000 | 272 | 11.3 |
| 22.0 | 0.079 | 0.001 | 0.000 | 0.000 | 0.000 | 0.015 | 0.001 | 0.000 | 0.000 | 0.000 | 0.035 | 0.000 | 0.000 | 189 | 7.74 |
| 22.2 | 0.045 | 0.001 | 0.000 | 0.000 | 0.000 | 0.010 | 0.000 | 0.000 | 0.000 | 0.000 | 0.015 | 0.000 | 0.000 | 151 | 6.72 |
| 22.4 | 0.015 | 0.000 | 0.000 | 0.000 | 0.000 | 0.003 | 0.000 | 0.000 | 0.000 | 0.000 | 0.045 | 0.000 | 0.000 | 224 | 11.8 |
| 22.6 | 0.005 | 0.001 | 0.000 | 0.000 | 0.000 | 0.001 | 0.000 | 0.000 | 0.000 | 0.000 | 0.203 | 0.000 | 0.000 | 426 | 23.8 |
| 22.8 | 0.013 | 0.002 | 0.000 | 0.000 | 0.000 | 0.001 | 0.000 | 0.000 | 0.000 | 0.000 | 0.357 | 0.000 | 0.000 | 658 | 36.8 |
| 23.0 | 0.033 | 0.002 | 0.000 | 0.000 | 0.000 | 0.002 | 0.001 | 0.001 | 0.000 | 0.000 | 0.438 | 0.000 | 0.000 | 768 | 42.6 |
| 23.2 | 0.041 | 0.001 | 0.000 | 0.000 | 0.000 | 0.003 | 0.001 | 0.000 | 0.000 | 0.000 | 0.367 | 0.000 | 0.000 | 672 | 37 |
| 23.4 | 0.024 | 0.001 | 0.000 | 0.000 | 0.000 | 0.002 | 0.000 | 0.000 | 0.000 | 0.000 | 0.178 | 0.000 | 0.000 | 440 | 24.1 |
| 23.6 | 0.011 | 0.000 | 0.000 | 0.000 | 0.000 | 0.000 | 0.000 | 0.000 | 0.000 | 0.000 | 0.079 | 0.000 | 0.000 | 222 | 12.1 |
| 23.8 | 0.003 | 0.000 | 0.000 | 0.000 | 0.000 | 0.000 | 0.000 | 0.000 | 0.000 | 0.000 | 0.023 | 0.000 | 0.000 | 88.5 | 4.81 |
| 24.0 | 0.000 | 0.000 | 0.000 | 0.000 | 0.000 | 0.000 | 0.000 | 0.000 | 0.000 | 0.000 | 0.002 | 0.000 | 0.000 | 26 | 1.41 |
| 30.4 | 0.000 | 0.000 | 0.000 | 0.000 | 0.000 | 0.000 | 0.000 | 0.024 | 0.000 | 0.000 | 0.000 | 0.000 | 0.000 | 1100 | 15.2 |
| 30.6 | 0.000 | 0.000 | 0.000 | 0.000 | 0.000 | 0.000 | 0.000 | 0.494 | 0.000 | 0.000 | 0.000 | 0.000 | 0.000 | 3500 | 48.3 |
| 30.8 | 0.001 | 0.002 | 0.000 | 0.000 | 0.000 | 0.000 | 0.000 | 2.012 | 0.000 | 0.000 | 0.000 | 0.000 | 0.000 | 6540 | 90.2 |
| 31.0 | 0.012 | 0.006 | 0.000 | 0.000 | 0.000 | 0.000 | 0.000 | 2.295 | 0.000 | 0.000 | 0.000 | 0.000 | 0.000 | 7560 | 104 |
| 31.2 | 0.019 | 0.007 | 0.000 | 0.000 | 0.000 | 0.000 | 0.000 | 1.466 | 0.000 | 0.000 | 0.000 | 0.000 | 0.000 | 5670 | 78.2 |
| 31.4 | 0.006 | 0.002 | 0.000 | 0.000 | 0.000 | 0.000 | 0.000 | 0.373 | 0.000 | 0.000 | 0.000 | 0.000 | 0.000 | 2760 | 38.1 |
| 31.6 | 0.000 | 0.000 | 0.000 | 0.000 | 0.000 | 0.000 | 0.000 | 0.022 | 0.000 | 0.000 | 0.000 | 0.000 | 0.000 | 843 | 11.6 |

The peaks at 1.5 keV are below. A peak's place in LAK is the energy that has the same share of the electrons above it.

| Phase | Binding energy (eV) | In LAK (eV) | Height (b/eV per atom) | Made of |
| --- | --- | --- | --- | --- |
| Gd3Mn2Sb3O14 | 0.1 ± <0.1 | 0.1 | 37 | Mn d 66% |
| Gd3Mn2Sb3O14 | 3.4 ± <0.1 | 3.4 | 258 | Sb d 31%, O p 22%, Gd f 12%, Gd d 11% |
| Gd3Mn2Sb3O14 | 6.8 ± 0.2 | 7.0 | 4130 | Gd f 98% |
| Gd3Mn2Sb3O14 | 10.5 ± 0.1 | 10.4 | 84.8 | Sb s 62%, O s 16% |
| Gd3Mn2Sb3O14 | 18.9 ± 0.4 | 19.3 | 578 | O s 61%, Gd p 25%, Sb d 12% |
| Gd3Mn2Sb3O14 | 20.0 ± 0.3 | 20.3 | 561 | Gd p 52%, O s 40% |
| Gd3Mn2Sb3O14 | 23.0 ± 0.1 | 23.1 | 768 | Gd p 95% |
| Gd3Mn2Sb3O14 | 31.0 ± 0.3 | 31.3 | 7560 | Sb d 100% |

### MnO, a competing phase

In r²SCAN, on a 14×14×14 mesh, the Fermi level is at 8.1408 eV. The settings and the last cycles are below, and then, as a sample of VASP's projections, those of the highest filled band of spin up at the first k-point. The atoms are 1 O, 1 Mn, in that order.

```
ENCUT = 500
ISMEAR = 0
SIGMA = 0.1
ISPIN = 2
METAGGA = R2SCAN
LORBIT = 1
RWIGS = 0.85 1.39

       N       E                     dE             d eps       ncg     rms          rms(c)
DAV:  19    -0.261304552392E+02   -0.25235E-05   -0.32148E-07  5560   0.149E-02    0.120E-03
DAV:  20    -0.261304564292E+02   -0.11900E-05   -0.23410E-07  5324   0.195E-02
   1 F= -.26130456E+02 E0= -.26130360E+02  d E =-.192207E-03  mag=     4.9990

band    14 # energy    7.95618375 # occ.  0.99548293
ion      s     py     pz     px    dxy    dyz    dz2    dxz  x2-y2  fy3x2   fxyz   fyz2    fz3   fxz2   fzx2    fx3    tot
    1  0.202  0.000  0.000  0.000  0.000  0.000  0.000  0.000  0.000  0.000  0.000  0.000  0.000  0.000  0.000  0.000  0.202
    2  0.402  0.000  0.000  0.000  0.000  0.000  0.000  0.000  0.000  0.000  0.000  0.000  0.000  0.000  0.000  0.000  0.402
tot    0.604  0.000  0.000  0.000  0.000  0.000  0.000  0.000  0.000  0.000  0.000  0.000  0.000  0.000  0.000  0.000  0.604
```

In LAK, on a 14×14×14 mesh, the Fermi level is at 8.3499 eV. The settings and the last cycles are below, and then, as a sample of VASP's projections, those of the highest filled band of spin up at the first k-point. The atoms are 1 O, 1 Mn, in that order.

```
ENCUT = 500
ISMEAR = 0
SIGMA = 0.1
ISPIN = 2
METAGGA = LAK
LORBIT = 1
RWIGS = 0.85 1.39

       N       E                     dE             d eps       ncg     rms          rms(c)
DAV:  18    -0.938699712012E+01   -0.18696E-04   -0.78389E-06 10364   0.553E-02    0.322E-03
DAV:  19    -0.938699521496E+01    0.19052E-05   -0.62292E-07  5724   0.258E-02
   1 F= -.93869952E+01 E0= -.93869849E+01  d E =-.206500E-04  mag=     5.0000

band    13 # energy    5.15228518 # occ.  1.00000000
ion      s     py     pz     px    dxy    dyz    dz2    dxz  x2-y2  fy3x2   fxyz   fyz2    fz3   fxz2   fzx2    fx3    tot
    1  0.000  0.000  0.000  0.000  0.000  0.000  0.000  0.000  0.005  0.000  0.000  0.000  0.000  0.000  0.000  0.000  0.005
    2  0.000  0.000  0.000  0.000  0.000  0.000  0.000  0.000  0.954  0.000  0.000  0.000  0.000  0.000  0.000  0.000  0.954
tot    0.000  0.000  0.000  0.000  0.000  0.000  0.000  0.000  0.958  0.000  0.000  0.000  0.000  0.000  0.000  0.000  0.958
```

The filled states of r²SCAN, per eV and atom, summed from VASP's projections with a Gaussian of standard deviation 0.15 eV, and the two spectra in barns per eV and atom, are below. Rows with next to no filled states are left out.

| Binding energy (eV) | O s | O p | Mn s | Mn p | Mn d | Mn f | At 1.5 keV | At 6 keV |
| --- | --- | --- | --- | --- | --- | --- | --- | --- |
| -0.2 | 0.000 | 0.001 | 0.000 | 0.000 | 0.003 | 0.000 | 6.57 | 0.029 |
| 0.0 | 0.000 | 0.020 | 0.000 | 0.000 | 0.037 | 0.000 | 20.9 | 0.0934 |
| 0.2 | 0.000 | 0.073 | 0.000 | 0.001 | 0.139 | 0.000 | 42.9 | 0.196 |
| 0.4 | 0.001 | 0.101 | 0.000 | 0.003 | 0.200 | 0.001 | 62.7 | 0.301 |
| 0.6 | 0.002 | 0.103 | 0.001 | 0.005 | 0.224 | 0.001 | 74.8 | 0.389 |
| 0.8 | 0.002 | 0.097 | 0.002 | 0.006 | 0.229 | 0.001 | 81.8 | 0.467 |
| 1.0 | 0.003 | 0.092 | 0.003 | 0.006 | 0.244 | 0.002 | 88 | 0.549 |
| 1.2 | 0.005 | 0.091 | 0.005 | 0.008 | 0.274 | 0.002 | 93.3 | 0.621 |
| 1.4 | 0.005 | 0.075 | 0.004 | 0.007 | 0.250 | 0.002 | 98.1 | 0.681 |
| 1.6 | 0.007 | 0.078 | 0.005 | 0.008 | 0.300 | 0.002 | 107 | 0.765 |
| 1.8 | 0.009 | 0.065 | 0.006 | 0.007 | 0.315 | 0.002 | 127 | 0.901 |
| 2.0 | 0.010 | 0.067 | 0.008 | 0.007 | 0.419 | 0.002 | 169 | 1.13 |
| 2.2 | 0.010 | 0.086 | 0.011 | 0.006 | 0.660 | 0.003 | 246 | 1.48 |
| 2.4 | 0.006 | 0.130 | 0.015 | 0.006 | 1.219 | 0.004 | 333 | 1.79 |
| 2.6 | 0.004 | 0.096 | 0.010 | 0.004 | 1.341 | 0.003 | 379 | 1.84 |
| 2.8 | 0.003 | 0.053 | 0.005 | 0.002 | 1.354 | 0.003 | 362 | 1.62 |
| 3.0 | 0.002 | 0.039 | 0.003 | 0.001 | 1.040 | 0.003 | 297 | 1.27 |
| 3.2 | 0.001 | 0.036 | 0.002 | 0.001 | 0.661 | 0.003 | 214 | 0.911 |
| 3.4 | 0.001 | 0.044 | 0.002 | 0.002 | 0.443 | 0.003 | 147 | 0.637 |
| 3.6 | 0.001 | 0.069 | 0.001 | 0.003 | 0.308 | 0.004 | 102 | 0.463 |
| 3.8 | 0.000 | 0.099 | 0.001 | 0.005 | 0.194 | 0.005 | 73.7 | 0.361 |
| 4.0 | 0.000 | 0.137 | 0.001 | 0.007 | 0.117 | 0.006 | 58 | 0.329 |
| 4.2 | 0.000 | 0.206 | 0.001 | 0.012 | 0.083 | 0.008 | 57.2 | 0.388 |
| 4.4 | 0.000 | 0.335 | 0.002 | 0.022 | 0.079 | 0.011 | 70.7 | 0.538 |
| 4.6 | 0.000 | 0.504 | 0.003 | 0.030 | 0.113 | 0.012 | 91.6 | 0.734 |
| 4.8 | 0.001 | 0.626 | 0.006 | 0.034 | 0.161 | 0.012 | 106 | 0.892 |
| 5.0 | 0.001 | 0.503 | 0.008 | 0.034 | 0.133 | 0.010 | 103 | 0.946 |
| 5.2 | 0.001 | 0.354 | 0.007 | 0.033 | 0.107 | 0.008 | 95.1 | 0.938 |
| 5.4 | 0.001 | 0.338 | 0.008 | 0.037 | 0.121 | 0.008 | 92.7 | 0.956 |
| 5.6 | 0.002 | 0.315 | 0.009 | 0.035 | 0.133 | 0.007 | 97.4 | 1.02 |
| 5.8 | 0.002 | 0.308 | 0.010 | 0.031 | 0.165 | 0.007 | 111 | 1.16 |
| 6.0 | 0.002 | 0.376 | 0.016 | 0.033 | 0.232 | 0.007 | 139 | 1.49 |
| 6.2 | 0.003 | 0.508 | 0.024 | 0.044 | 0.325 | 0.007 | 174 | 2.02 |
| 6.4 | 0.003 | 0.620 | 0.040 | 0.066 | 0.340 | 0.006 | 188 | 2.51 |
| 6.6 | 0.004 | 0.503 | 0.050 | 0.064 | 0.204 | 0.004 | 163 | 2.58 |
| 6.8 | 0.003 | 0.262 | 0.040 | 0.032 | 0.078 | 0.003 | 118 | 2.23 |
| 7.0 | 0.002 | 0.183 | 0.034 | 0.024 | 0.046 | 0.002 | 88.5 | 1.93 |
| 7.2 | 0.002 | 0.207 | 0.038 | 0.031 | 0.057 | 0.002 | 82.8 | 1.91 |
| 7.4 | 0.002 | 0.211 | 0.044 | 0.028 | 0.072 | 0.002 | 82.4 | 1.95 |
| 7.6 | 0.002 | 0.172 | 0.044 | 0.016 | 0.069 | 0.002 | 73.4 | 1.81 |
| 7.8 | 0.001 | 0.112 | 0.034 | 0.008 | 0.048 | 0.001 | 56.3 | 1.47 |
| 8.0 | 0.001 | 0.068 | 0.024 | 0.004 | 0.029 | 0.001 | 38.5 | 1.06 |
| 8.2 | 0.000 | 0.042 | 0.017 | 0.002 | 0.018 | 0.000 | 24.3 | 0.702 |
| 8.4 | 0.000 | 0.022 | 0.009 | 0.001 | 0.010 | 0.000 | 13.5 | 0.403 |
| 8.6 | 0.000 | 0.006 | 0.003 | 0.000 | 0.003 | 0.000 | 5.88 | 0.18 |
| 8.8 | 0.000 | 0.001 | 0.000 | 0.000 | 0.000 | 0.000 | 1.79 | 0.0554 |
| 19.4 | 0.003 | 0.000 | 0.000 | 0.000 | 0.000 | 0.000 | 59.4 | 1.15 |
| 19.6 | 0.081 | 0.000 | 0.000 | 0.002 | 0.003 | 0.001 | 213 | 4.15 |
| 19.8 | 0.479 | 0.000 | 0.003 | 0.015 | 0.017 | 0.004 | 443 | 8.65 |
| 20.0 | 0.643 | 0.000 | 0.007 | 0.021 | 0.019 | 0.006 | 593 | 11.6 |
| 20.2 | 0.440 | 0.000 | 0.009 | 0.014 | 0.011 | 0.004 | 647 | 12.7 |
| 20.4 | 0.712 | 0.000 | 0.011 | 0.021 | 0.022 | 0.006 | 692 | 13.7 |
| 20.6 | 0.687 | 0.000 | 0.014 | 0.020 | 0.019 | 0.005 | 629 | 12.5 |
| 20.8 | 0.310 | 0.000 | 0.012 | 0.009 | 0.005 | 0.002 | 421 | 8.41 |
| 21.0 | 0.136 | 0.000 | 0.008 | 0.003 | 0.001 | 0.001 | 218 | 4.43 |
| 21.2 | 0.065 | 0.000 | 0.005 | 0.001 | 0.000 | 0.000 | 99.9 | 2.06 |
| 21.4 | 0.022 | 0.000 | 0.002 | 0.000 | 0.000 | 0.000 | 40.9 | 0.859 |
| 21.6 | 0.003 | 0.000 | 0.000 | 0.000 | 0.000 | 0.000 | 13.1 | 0.279 |

The peaks at 1.5 keV are below. A peak's place in LAK is the energy that has the same share of the electrons above it.

| Phase | Binding energy (eV) | In LAK (eV) | Height (b/eV per atom) | Made of |
| --- | --- | --- | --- | --- |
| MnO | 2.6 ± <0.1 | 2.6 | 379 | Mn d 94% |
| MnO | 6.4 ± <0.1 | 6.4 | 188 | Mn d 42%, O p 23%, Mn p 18%, Mn s 15% |
| MnO | 20.4 ± 0.5 | 20.9 | 692 | O s 97% |

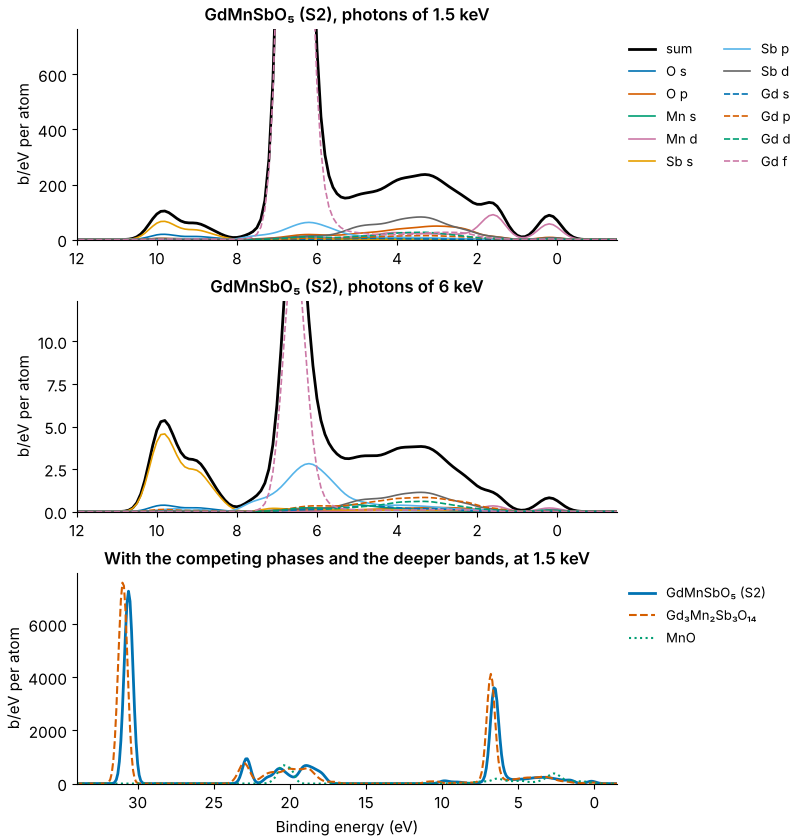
The valence photoemission of GdMnSbO5 (S2) in r²SCAN+U (with no U in MnO) without spin–orbit coupling, by orbital at two photon energies, and beside its competing phases. Each crystal's energies are counted from its own valence top, or Fermi level if it has no gap, and lines are drawn 0.6 eV wide. The first two panels are scaled to the upper band, so a deeper peak may run off them.


Each is the whole time from the start to the converged result. Like runs can differ several times over from one machine to another.

```
```

## X-ray absorption at the K edges of GdMnSbO5, polymorph S2

At a K edge an X-ray lifts a 1s electron into the empty states that have p character at the same atom. The edge's place follows the atom's charge, and its shape the neighbours' arrangement, so it is a fingerprint of the site that needs no long-range order. An electron-loss spectrum at small angles has the same shape.

The hole pulls those states down, so it is put in. For each absorbing site a supercell is converged in r²SCAN+U at a cutoff of 450 eV, with the atoms held and one electron taken from that atom's 1s shell. With that density held, many more bands are found on a mesh at least as fine, and VASP sums the dipole transitions into the imaginary permittivity ε₂. It prints that multiplied by the factor CH_AMPLIFICATION, and the cross-section is σ = ωε₂V/c, with V the supercell's volume.

A transition's energy is the cost of making the hole, plus the empty level's own energy, which in a metal is counted from the Fermi level. That holds a constant of the absorber's PAW file, so only differences between crystals have meaning. The absorbing atom can have a fuller PAW file than the others, with its hole or without, so one supercell's energy and count of electrons can differ from one absorbing element to the next. The holes are made on sites that are picked to differ in the ground state's core levels and in neighbours, and each stands for the sites that are most like it in both. Quadrupole transitions, spin–orbit coupling, vibrations, multiplets and the hole's lifetime are left out.

Ordering of polymorph S2: S2, Pna21, 32 atoms, standing for orderings with 100% of the polymorph's weight at 300 K. Taken as metals: MnO.

Spins in S2 are collinear and opposed, the lowest order found in this cell; in Gd3Mn2Sb3O14 are parallel (ferromagnetic), as relaxed, which need not be the lowest order; in MnO are parallel (ferromagnetic), as relaxed, which need not be the lowest order. The atoms of S2 stay where they were relaxed with parallel spins, and ± leaves out relaxing them again. A hole's supercell may have them parallel. U − J is 1.8 eV on Mn (set by HSE06's moment) and 4.7 eV on Gd (set by linear response), in r²SCAN and LAK alike. The orbitals' filling isn't controlled, so a shell that can be filled in several ways need not be in the lowest, or in the same one in every run. There is no Hubbard U in MnO, since metals and phases without spin get none, so a comparison between a phase with it and one without mixes two methods, which ± leaves out.

For reference, Gd3Mn2Sb3O14 and MnO are relaxed in the same way and put through the same calculation, but for the U. They made up the lowest mixture of competing phases at 0 K in the learned potential of the structure search. DFT may favour another mixture, so a sample that split could hold other phases, with other spectra.

### GdMnSbO5, polymorph S2

Within 0.02 Å its space group is Pna21, and its cell of 32 atoms has these vectors in Å, which fix x, y and z: a₁ = (0.0000, -5.2685, 0.0000); a₂ = (-7.2525, 0.0000, 0.0000); a₃ = (0.0000, 0.0000, -10.1575). Each atom's number in VASP's tables for this cell (a supercell has its own), its site and its fractional coordinates are:

(This output is printed above, under “Field gradients and hyperfine fields at the nuclei of GdMnSbO5, polymorph S2”.)

(This table is printed above, under “Field gradients and hyperfine fields at the nuclei of GdMnSbO5, polymorph S2”.)

Its holes are made in a supercell of 64 atoms, in which a hole's images lie at least 9.0 Å away. The electron leaves the cell, whose charge a uniform background cancels.

With this electronic permittivity, from r²SCAN for independent particles, the images' energy is 0.518 eV.

```
  frequency dependent      REAL DIELECTRIC FUNCTION (independent particle, no local field effects) density-density
     E(ev)        X           Y           Z
  ------------------------------------------------
    0.000000    4.203921    4.330696    4.369461
```

Only the diagonal is shown and used.

A hole in O2's 1s shell, on a 3×3×2 mesh, with a net moment of 96 μB before it. The net moment is held, since making a hole flips no spin. The settings with the hole are below, and then the last cycles without it and with it.

(This output is printed above, under “Core-level photoemission of GdMnSbO5, polymorph S2”.)

The transitions use 780 bands on a 3×3×3 mesh, and are amplified 10000 times. These are VASP's rows round the strongest, with the energy in eV on its own scale and ε₂ along xx, yy and zz, cut of the off-diagonal columns, which aren't used:

```
    523.600142517890      0.305043346648      0.005637901161      0.000150488738
    523.632580227073      1.413433046757      0.038324820364      0.001110850975
    523.665017936256      3.494860139984      0.137892206137      0.005199942391
    523.697455645439      5.061209367187      0.280703827339      0.013574717746
    523.729893354622      4.961220236410      0.364320501554      0.018328366213
    523.762331063805      4.614781441485      0.406864476291      0.015417837134
    523.794768772988      4.949902687271      0.436362154460      0.015029935932
    523.827206482171      4.362749345962      0.340877297362      0.020350888307
    523.859644191354      2.467109022774      0.196170576623      0.024582903171
    523.892081900537      1.039230184452      0.101593304945      0.022265517301
    523.924519609720      0.959523258563      0.065913583818      0.023877904517
    523.956957318903      1.124352977114      0.076454826780      0.035413309943
    523.989395028086      0.705049494177      0.108507041236      0.051170086312
```

In the strongest row the mean of xx, yy and zz is 1.8, so before any further broadening σ = 523.8 eV × (1.8/10000) × 776 Å³/(ħc = 1973.3 eV Å) = 3.71 Mb, as 1 Å² is 100 Mb. The table's scale differs from the bands' by a constant, and on theirs that row is at 9.09 eV.

With the PAW file's arbitrary constant, the hole changes the energy by (-1185.079) − (-1052.309) = -132.770 eV, and the lowest empty level is at 7.902 eV. So on the scale with that constant, which isn't the photon's energy, the transitions begin at -124.868 eV. This site stands for O2.

A hole in O5's 1s shell, on a 3×3×2 mesh, with a net moment of 96 μB before it. The net moment is held, since making a hole flips no spin. The settings with the hole are below, and then the last cycles without it and with it.

(This output is printed above, under “Core-level photoemission of GdMnSbO5, polymorph S2”.)

The transitions use 780 bands on a 3×3×3 mesh, and are amplified 10000 times. These are VASP's rows round the strongest, with the energy in eV on its own scale and ε₂ along xx, yy and zz, cut of the off-diagonal columns, which aren't used:

```
    523.016001514263      0.070873233405      0.284197251018      0.266687645002
    523.048509635952      0.189758592079      0.784432985179      0.716093700972
    523.081017757641      0.325422711162      1.379260984995      1.277073610222
    523.113525879329      0.348220509137      1.535884872622      1.442856140792
    523.146034001018      0.300183445947      1.406402838481      1.323098972557
    523.178542122707      0.285540626420      1.442794210953      1.320402474012
    523.211050244396      0.324053376695      1.667182463706      1.476579717816
    523.243558366085      0.323909468356      1.583258649781      1.386197915399
    523.276066487774      0.262026712573      1.199862617666      1.043284080942
    523.308574609463      0.197737890102      0.882413701829      0.757309888264
    523.341082731152      0.106862101244      0.476802277798      0.406521201300
    523.373590852840      0.029500091694      0.131844813932      0.112288273886
    523.406098974529      0.003680458247      0.016462229432      0.014026340538
```

In the strongest row the mean of xx, yy and zz is 1.16, so before any further broadening σ = 523.2 eV × (1.16/10000) × 776 Å³/(ħc = 1973.3 eV Å) = 2.38 Mb, as 1 Å² is 100 Mb. The table's scale differs from the bands' by a constant, and on theirs that row is at 8.51 eV.

With the PAW file's arbitrary constant, the hole changes the energy by (-1185.937) − (-1052.314) = -133.622 eV, and the lowest empty level is at 7.906 eV. So on the scale with that constant, which isn't the photon's energy, the transitions begin at -125.716 eV. This site stands for O1, O3, O4, O5.

A hole in Mn1's 1s shell, on a 3×3×2 mesh, with a net moment of 96 μB before it. The atom's own moment goes from 4.16 to 4.05 μB. The net moment is held, since making a hole flips no spin. The settings with the hole are below, and then the last cycles without it and with it.

```
ENCUT = 450
LREAL = Auto
NBANDS = 330
ISMEAR = 0
SIGMA = 0.1
ISPIN = 2
LDAU = True
LDAUL = -1 2 2 -1 3
LDAUU = 0.0 1.8 1.8 0.0 4.7
METAGGA = R2SCAN
ICORELEVEL = 2
CLNT = 2
CLN = 1
CLL = 0
CLZ = 1
NELECT = 544.0
NUPDOWN = 96

       N       E                     dE             d eps       ncg     rms          rms(c)
DAV:  30    -0.105231990154E+04    0.10979E-03   -0.76849E-04 17148   0.202E-01    0.428E-01
DAV:  31    -0.105231986240E+04    0.39140E-04   -0.20819E-04 11865   0.956E-02
   1 F= -.10523199E+04 E0= -.10523199E+04  d E =-.431544E-19  mag=    96.0000
the core state eigenenergies are
  41-  1s  -6466.5356  2s   -745.0885  2p   -632.2311

       N       E                     dE             d eps       ncg     rms          rms(c)
DAV:  27    -0.129570823055E+04   -0.13494E-03   -0.64158E-05 10866   0.140E-01    0.335E-01
DAV:  28    -0.129570817536E+04    0.55193E-04   -0.16829E-04 11910   0.127E-01
   1 F= -.12957082E+04 E0= -.12957082E+04  d E =-.491335E-14  mag=    96.0000
```

The transitions use 780 bands on a 3×3×3 mesh, and are amplified 2e+06 times. These are VASP's rows round the strongest, with the energy in eV on its own scale and ε₂ along xx, yy and zz, cut of the off-diagonal columns, which aren't used:

```
   6440.386889008309      0.420796210519      0.580546739997      1.362258219247
   6440.413687734573      0.496286375794      0.533346762874      1.267295681165
   6440.440486460836      0.585149467151      0.476608556857      1.242580515958
   6440.467285187099      0.657767692609      0.469535344977      1.141811032698
   6440.494083913362      0.745672819863      0.508033452072      1.017718224637
   6440.520882639626      0.828136777024      0.570673558059      1.019100836503
   6440.547681365890      0.844098523251      0.615126014114      1.132368074389
   6440.574480092153      0.778400055363      0.600005376740      1.204189624454
   6440.601278818416      0.672105712568      0.545973199102      1.137051250765
   6440.628077544679      0.615162546882      0.519583803686      1.012584803915
   6440.654876270943      0.634573420737      0.540471860922      0.929284588064
   6440.681674997207      0.672456085153      0.544057013400      0.842720928676
   6440.708473723470      0.685758252687      0.487223198205      0.705122215710
```

In the strongest row the mean of xx, yy and zz is 0.864, so before any further broadening σ = 6440.5 eV × (0.864/2e+06) × 776 Å³/(ħc = 1973.3 eV Å) = 0.109 Mb, as 1 Å² is 100 Mb. The table's scale differs from the bands' by a constant, and on theirs that row is at 17.72 eV.

With the PAW file's arbitrary constant, the hole changes the energy by (-1295.708) − (-1052.320) = -243.388 eV, and the lowest empty level is at 6.380 eV. So on the scale with that constant, which isn't the photon's energy, the transitions begin at -237.009 eV. This site stands for Mn1.

A hole in Sb1's 1s shell, on a 3×3×2 mesh, with a net moment of 96 μB before it. The net moment is held, since making a hole flips no spin. The settings with the hole are below, and then the last cycles without it and with it.

```
ENCUT = 450
LREAL = Auto
NBANDS = 335
ISMEAR = 0
SIGMA = 0.03
ISPIN = 2
LDAU = True
LDAUL = -1 2 -1 -1 3
LDAUU = 0.0 1.8 0.0 0.0 4.7
NELECT = 554.0
METAGGA = R2SCAN
ICORELEVEL = 2
CLNT = 3
CLN = 1
CLL = 0
CLZ = 1
NUPDOWN = 96

       N       E                     dE             d eps       ncg     rms          rms(c)
DAV:  30    -0.105220136080E+04   -0.58478E-04   -0.65096E-04 11562   0.105E-01    0.196E-02
DAV:  31    -0.105220140113E+04   -0.40328E-04   -0.49080E-04 11232   0.855E-02
   1 F= -.10522014E+04 E0= -.10522014E+04  d E =-.165990E-16  mag=    96.0000
the core state eigenenergies are
  49-  1s -30409.3264  2s  -4644.6315  2p  -4174.9517  3s   -913.6386  3p   -759.3271
       3d   -523.9617  4s   -146.8511  4p    -99.1069

       N       E                     dE             d eps       ncg     rms          rms(c)
DAV:  13    -0.821066346366E+03   -0.35102E-03   -0.37589E-03 24123   0.399E-01    0.613E-01
DAV:  14    -0.821066383128E+03   -0.36762E-04   -0.42359E-04 15108   0.108E-01
   1 F= -.82106638E+03 E0= -.82106638E+03  d E =-.364544E-25  mag=    96.0000
```

The transitions use 780 bands on a 3×3×3 mesh, and are amplified 4e+07 times. These are VASP's rows round the strongest, with the energy in eV on its own scale and ε₂ along xx, yy and zz, cut of the off-diagonal columns, which aren't used:

```
  30309.003091054405      4.013508718020      0.321673033249      0.399836033427
  30309.028353985970      2.997256120694      0.571082269588      0.667269056846
  30309.053616917536      2.951035058240      0.942264954070      1.071514593329
  30309.078879849101      3.464269567658      1.355477368592      1.461874227465
  30309.104142780667      4.151063144121      1.844779651989      1.707937770827
  30309.129405712232      4.517984568811      2.364826889142      1.766195291200
  30309.154668643798      4.404115860870      2.635302633172      1.696891128101
  30309.179931575363      3.954216394826      2.486313315835      1.561887370399
  30309.205194506929      3.374693813299      2.138715376726      1.379073543174
  30309.230457438494      2.945127546080      1.891202055857      1.202687581846
  30309.255720370060      2.742578890864      1.714356202663      1.096514534368
  30309.280983301625      2.537941023522      1.413022184570      1.072688624079
  30309.306246233191      2.185764378721      1.037165322734      1.115756161416
```

In the strongest row the mean of xx, yy and zz is 2.91, so before any further broadening σ = 30309.2 eV × (2.91/4e+07) × 776 Å³/(ħc = 1973.3 eV Å) = 0.0868 Mb, as 1 Å² is 100 Mb. The table's scale differs from the bands' by a constant, and on theirs that row is at 10.73 eV.

With the PAW file's arbitrary constant, the hole changes the energy by (-821.066) − (-1052.201) = 231.135 eV, and the lowest empty level is at 7.215 eV. So on the scale with that constant, which isn't the photon's energy, the transitions begin at 238.350 eV. This site stands for Sb1.

### Gd3Mn2Sb3O14, a competing phase

Within 0.02 Å its space group is R-3m, and its cell of 22 atoms has these vectors in Å, which fix x, y and z: a₁ = (3.7082, 2.1409, 5.7837); a₂ = (-3.7082, 2.1409, 5.7837); a₃ = (0.0000, -4.2819, 5.7837). Each atom's number in VASP's tables for this cell (a supercell has its own), its site and its fractional coordinates are:

(This output is printed above, under “Field gradients and hyperfine fields at the nuclei of GdMnSbO5, polymorph S2”.)

(This table is printed above, under “Field gradients and hyperfine fields at the nuclei of GdMnSbO5, polymorph S2”.)

Its holes are made in a supercell of 88 atoms, in which a hole's images lie at least 10.3 Å away. The electron leaves the cell, whose charge a uniform background cancels.

With this electronic permittivity, from r²SCAN for independent particles, the images' energy is 0.488 eV.

(This output is printed above, under “Core-level photoemission of GdMnSbO5, polymorph S2”.)

A hole in O2's 1s shell, on a 3×3×2 mesh, with a net moment of 124 μB before it. The net moment is held, since making a hole flips no spin. The settings with the hole are below, and then the last cycles without it and with it.

(This output is printed above, under “Core-level photoemission of GdMnSbO5, polymorph S2”.)

The transitions use 1080 bands on a 3×3×3 mesh, and are amplified 10000 times. These are VASP's rows round the strongest, with the energy in eV on its own scale and ε₂ along xx, yy and zz, cut of the off-diagonal columns, which aren't used:

```
    523.321066268748      0.000085717016      0.000205214073      0.000011329407
    523.353545998770      0.002405351473      0.005813756872      0.000308957178
    523.386025728792      0.031328113545      0.076425238304      0.003916606946
    523.418505458814      0.195545420898      0.480474476899      0.024088300222
    523.450985188835      0.610572269732      1.507611187868      0.075549034131
    523.483464918857      1.019010229352      2.538260993259      0.126150636869
    523.515944648879      1.042924983634      2.671631116775      0.117101752468
    523.548424378901      0.834299548637      2.235111212683      0.068300808907
    523.580904108923      0.615882706278      1.693721906440      0.032827926956
    523.613383838945      0.484379282472      1.368380997985      0.014170241835
    523.645863568966      0.447144695661      1.284548701279      0.006507716951
    523.678343298988      0.364420258905      0.989608681541      0.011760224678
    523.710823029010      0.275079801562      0.641103562162      0.025603192736
```

In the strongest row the mean of xx, yy and zz is 1.28, so before any further broadening σ = 523.5 eV × (1.28/10000) × 1102 Å³/(ħc = 1973.3 eV Å) = 3.73 Mb, as 1 Å² is 100 Mb. The table's scale differs from the bands' by a constant, and on theirs that row is at 8.81 eV.

With the PAW file's arbitrary constant, the hole changes the energy by (-1611.900) − (-1479.127) = -132.773 eV, and the lowest empty level is at 7.760 eV. So on the scale with that constant, which isn't the photon's energy, the transitions begin at -125.013 eV. This site stands for O2.

A hole in O3's 1s shell, on a 3×3×2 mesh, with a net moment of 124 μB before it. The net moment is held, since making a hole flips no spin. The settings with the hole are below, and then the last cycles without it and with it.

(This output is printed above, under “Core-level photoemission of GdMnSbO5, polymorph S2”.)

The transitions use 1080 bands on a 3×3×3 mesh, and are amplified 10000 times. These are VASP's rows round the strongest, with the energy in eV on its own scale and ε₂ along xx, yy and zz, cut of the off-diagonal columns, which aren't used:

```
    522.740332294062      0.003384566556      0.004648232712      1.723817761623
    522.772743386962      0.004322966396      0.006013035495      2.008362246106
    522.805154479863      0.002902995219      0.003842023537      1.375758282271
    522.837565572764      0.001926302559      0.002270790443      1.221274549725
    522.869976665664      0.003115284939      0.003972829122      2.240703055567
    522.902387758565      0.004591012848      0.006202342672      3.235198724589
    522.934798851466      0.004928760359      0.006008707420      3.467300773316
    522.967209944366      0.004509927439      0.004333882143      2.947639859493
    522.999621037267      0.002775274993      0.002269755335      1.611430500461
    523.032032130168      0.000863793017      0.000671525912      0.459773190833
    523.064443223069      0.000122174681      0.000094983160      0.061916411974
    523.096854315969      0.000007615342      0.000006024726      0.003765174584
    523.129265408870      0.000000207099      0.000000167547      0.000101260816
```

In the strongest row the mean of xx, yy and zz is 1.16, so before any further broadening σ = 522.9 eV × (1.16/10000) × 1102 Å³/(ħc = 1973.3 eV Å) = 3.39 Mb, as 1 Å² is 100 Mb. The table's scale differs from the bands' by a constant, and on theirs that row is at 8.23 eV.

With the PAW file's arbitrary constant, the hole changes the energy by (-1612.458) − (-1479.131) = -133.327 eV, and the lowest empty level is at 7.766 eV. So on the scale with that constant, which isn't the photon's energy, the transitions begin at -125.561 eV. This site stands for O1, O3.

A hole in Mn1's 1s shell, on a 3×3×2 mesh, with a net moment of 124 μB before it. The atom's own moment goes from 4.12 to 3.98 μB. The net moment is held, since making a hole flips no spin. The settings with the hole are below, and then the last cycles without it and with it.

```
ENCUT = 450
LREAL = Auto
NBANDS = 442
ISMEAR = 0
SIGMA = 0.1
ISPIN = 2
LDAU = True
LDAUL = -1 2 2 -1 3
LDAUU = 0.0 1.8 1.8 0.0 4.7
METAGGA = R2SCAN
ICORELEVEL = 2
CLNT = 2
CLN = 1
CLL = 0
CLZ = 1
NELECT = 732.0
NUPDOWN = 124

       N       E                     dE             d eps       ncg     rms          rms(c)
DAV:  26    -0.147913565124E+04   -0.10544E-03   -0.11207E-03 12990   0.932E-02    0.849E-01
DAV:  27    -0.147913570043E+04   -0.49192E-04   -0.72843E-04 12300   0.811E-02
   1 F= -.14791357E+04 E0= -.14791357E+04  d E =-.123036E-21  mag=   123.9999
the core state eigenenergies are
  57-  1s  -6467.3835  2s   -745.9246  2p   -633.0693

       N       E                     dE             d eps       ncg     rms          rms(c)
DAV:  26    -0.172156049964E+04   -0.18944E-03   -0.15129E-04 13335   0.104E-01    0.266E-01
DAV:  27    -0.172156051959E+04   -0.19945E-04   -0.18189E-04 13950   0.916E-02
   1 F= -.17215605E+04 E0= -.17215605E+04  d E =-.141169E-14  mag=   124.0000
```

The transitions use 1080 bands on a 3×3×3 mesh, and are amplified 2e+06 times. These are VASP's rows round the strongest, with the energy in eV on its own scale and ε₂ along xx, yy and zz, cut of the off-diagonal columns, which aren't used:

```
   6437.846651798711      1.562044064917      1.812890603023      0.037042824116
   6437.873457312387      1.821701078530      1.772534138823      0.032770492446
   6437.900262826063      1.908472108242      1.578931677703      0.033183756412
   6437.927068339739      1.826757634923      1.440163646062      0.036469643736
   6437.953873853415      1.748366224088      1.492959496004      0.037594394357
   6437.980679367090      1.854631092683      1.762857504461      0.034385473366
   6438.007484880767      2.020177778200      2.055351733839      0.027210819691
   6438.034290394443      1.872641333787      1.972141427145      0.019939763253
   6438.061095908119      1.450447516795      1.530780383994      0.019119937380
   6438.087901421794      1.117615761359      1.138322504428      0.025534396919
   6438.114706935470      0.920309368227      0.880381346883      0.031243593003
   6438.141512449147      0.743186708172      0.672746767450      0.030349592193
   6438.168317962823      0.598065644053      0.545675042437      0.026765175117
```

In the strongest row the mean of xx, yy and zz is 1.37, so before any further broadening σ = 6438.0 eV × (1.37/2e+06) × 1102 Å³/(ħc = 1973.3 eV Å) = 0.246 Mb, as 1 Å² is 100 Mb. The table's scale differs from the bands' by a constant, and on theirs that row is at 15.18 eV.

With the PAW file's arbitrary constant, the hole changes the energy by (-1721.561) − (-1479.136) = -242.425 eV, and the lowest empty level is at 5.568 eV. So on the scale with that constant, which isn't the photon's energy, the transitions begin at -236.857 eV. This site stands for Mn1.

A hole in Mn2's 1s shell, on a 3×3×2 mesh, with a net moment of 124 μB before it. The atom's own moment goes from 4.12 to 4.06 μB. The net moment is held, since making a hole flips no spin. The settings with the hole are below, and then the last cycles without it and with it.

```
ENCUT = 450
LREAL = Auto
NBANDS = 442
ISMEAR = 0
SIGMA = 0.1
ISPIN = 2
LDAU = True
LDAUL = -1 2 2 -1 3
LDAUU = 0.0 1.8 1.8 0.0 4.7
METAGGA = R2SCAN
ICORELEVEL = 2
CLNT = 2
CLN = 1
CLL = 0
CLZ = 1
NELECT = 732.0
NUPDOWN = 124

       N       E                     dE             d eps       ncg     rms          rms(c)
DAV:  26    -0.147913566833E+04   -0.10583E-03   -0.10608E-03 13230   0.899E-02    0.109E+00
DAV:  27    -0.147913570795E+04   -0.39620E-04   -0.70182E-04 12240   0.927E-02
   1 F= -.14791357E+04 E0= -.14791357E+04  d E =-.134912E-21  mag=   124.0000
the core state eigenenergies are
  57-  1s  -6466.2393  2s   -744.7816  2p   -631.9247

       N       E                     dE             d eps       ncg     rms          rms(c)
DAV:  32    -0.172260940319E+04    0.61341E-03   -0.37998E-04 15465   0.181E-01    0.353E-01
DAV:  33    -0.172260938155E+04    0.21639E-04   -0.73261E-04 19125   0.867E-02
   1 F= -.17226094E+04 E0= -.17226094E+04  d E =-.545393E-13  mag=   124.0000
```

The transitions use 1080 bands on a 3×3×3 mesh, and are amplified 2e+06 times. These are VASP's rows round the strongest, with the energy in eV on its own scale and ε₂ along xx, yy and zz, cut of the off-diagonal columns, which aren't used:

```
   6441.275304145865      0.847096671466      0.805687013058      0.278333686485
   6441.302097603009      0.988547928304      0.802439299550      0.242207649753
   6441.328891060154      1.090285946472      0.852541445914      0.253344905860
   6441.355684517300      1.125303365767      0.906745370967      0.285394310519
   6441.382477974445      1.255717272646      1.037750579027      0.309610504150
   6441.409271431589      1.453309406314      1.258475580385      0.315709786944
   6441.436064888734      1.446459032881      1.387984218478      0.283813473835
   6441.462858345879      1.217586184112      1.356827296194      0.233884229186
   6441.489651803025      1.091145281088      1.341476391442      0.217897801839
   6441.516445260169      1.142401168879      1.409951924476      0.224724243960
   6441.543238717314      1.068717471081      1.331436711875      0.212585144141
   6441.570032174459      0.774474742443      1.020582847529      0.201979743934
   6441.596825631604      0.525973276896      0.771457933375      0.235834202390
```

In the strongest row the mean of xx, yy and zz is 1.04, so before any further broadening σ = 6441.4 eV × (1.04/2e+06) × 1102 Å³/(ħc = 1973.3 eV Å) = 0.187 Mb, as 1 Å² is 100 Mb. The table's scale differs from the bands' by a constant, and on theirs that row is at 18.60 eV.

With the PAW file's arbitrary constant, the hole changes the energy by (-1722.609) − (-1479.136) = -243.474 eV, and the lowest empty level is at 6.244 eV. So on the scale with that constant, which isn't the photon's energy, the transitions begin at -237.230 eV. This site stands for Mn2.

A hole in Sb1's 1s shell, on a 3×3×2 mesh, with a net moment of 124 μB before it. The net moment is held, since making a hole flips no spin. The settings with the hole are below, and then the last cycles without it and with it.

```
ENCUT = 450
LREAL = Auto
NBANDS = 447
ISMEAR = 0
SIGMA = 0.03
ISPIN = 2
LDAU = True
LDAUL = -1 2 -1 -1 3
LDAUU = 0.0 1.8 0.0 0.0 4.7
NELECT = 742.0
METAGGA = R2SCAN
ICORELEVEL = 2
CLNT = 3
CLN = 1
CLL = 0
CLZ = 1
NUPDOWN = 124

       N       E                     dE             d eps       ncg     rms          rms(c)
DAV:  28    -0.147901593059E+04   -0.99003E-04   -0.11598E-03 12765   0.100E-01    0.240E-01
DAV:  29    -0.147901599979E+04   -0.69198E-04   -0.83638E-04 12570   0.936E-02
   1 F= -.14790160E+04 E0= -.14790160E+04  d E =-.106333E-40  mag=   124.0001
the core state eigenenergies are
  65-  1s -30409.4770  2s  -4644.7806  2p  -4175.1003  3s   -913.7974  3p   -759.4858
       3d   -524.1192  4s   -147.0280  4p    -99.2859

       N       E                     dE             d eps       ncg     rms          rms(c)
DAV:  14    -0.124761623618E+04   -0.24345E-04   -0.18487E-03 22320   0.194E-01    0.596E-01
DAV:  15    -0.124761626691E+04   -0.30731E-04   -0.66859E-04 19665   0.126E-01
   1 F= -.12476163E+04 E0= -.12476163E+04  d E =-.150187E-14  mag=   124.0000
```

The transitions use 1080 bands on a 3×3×3 mesh, and are amplified 4e+07 times. These are VASP's rows round the strongest, with the energy in eV on its own scale and ε₂ along xx, yy and zz, cut of the off-diagonal columns, which aren't used:

```
  30308.550041565715      3.631685371835      1.623184019569      0.438428966572
  30308.575307450799      3.833361558376      1.704314483129      0.525925073529
  30308.600573335883      3.706481063678      1.658076902467      0.567124396973
  30308.625839220967      3.431982452509      1.513800673117      0.593584925920
  30308.651105106052      3.446941685107      1.463971476873      0.700369508309
  30308.676370991136      3.959719427557      1.606047701497      0.937392325276
  30308.701636876220      4.397663054865      1.733616361744      1.134470051057
  30308.726902761300      3.991620587425      1.582552886345      1.063968051563
  30308.752168646384      2.859948931197      1.182241510173      0.772340973322
  30308.777434531468      1.802972002804      0.789841504616      0.500747619151
  30308.802700416552      1.264376361878      0.569727762701      0.363493716696
  30308.827966301636      1.057419066944      0.479386754009      0.305718947395
  30308.853232186721      0.954000000388      0.438908043954      0.278926903177
```

In the strongest row the mean of xx, yy and zz is 2.42, so before any further broadening σ = 30308.7 eV × (2.42/4e+07) × 1102 Å³/(ħc = 1973.3 eV Å) = 0.102 Mb, as 1 Å² is 100 Mb. The table's scale differs from the bands' by a constant, and on theirs that row is at 10.27 eV.

With the PAW file's arbitrary constant, the hole changes the energy by (-1247.616) − (-1479.016) = 231.400 eV, and the lowest empty level is at 7.037 eV. So on the scale with that constant, which isn't the photon's energy, the transitions begin at 238.436 eV. This site stands for Sb1.

### MnO, a competing phase

Within 0.02 Å its space group is Fm-3m, and its cell of 2 atoms has these vectors in Å, which fix x, y and z: a₁ = (0.0000, 2.2185, 2.2185); a₂ = (2.2185, 0.0000, 2.2185); a₃ = (2.2185, 2.2185, 0.0000). Each atom's number in VASP's tables for this cell (a supercell has its own), its site and its fractional coordinates are:

```
  1 O1    0.50000 0.50000 0.50000
  2 Mn1   0.00000 0.00000 0.00000
```

| Site | Atoms in the cell | Neighbours (within 1.2 times either atom's nearest, as they are or scaled by covalent radii, with no atom but hydrogen between; a cation among anions lists only those) |
| --- | --- | --- |
| O1 | 1 | 6 Mn at 2.22 Å |
| Mn1 | 1 | 6 O at 2.22 Å |

Its holes are made in a supercell of 40 atoms, in which a hole's images lie at least 8.3 Å away. It has no gap, so the electron stays in the cell, at the Fermi level.

A hole in O1's 1s shell, on a 5×5×5 mesh, with a net moment of 100 μB before it. The settings with the hole are below, and then the last cycles without it and with it.

(This output is printed above, under “Core-level photoemission of GdMnSbO5, polymorph S2”.)

The transitions use 540 bands on a 6×6×6 mesh, and are amplified 10000 times. These are VASP's rows round the strongest, with the energy in eV on its own scale and ε₂ along xx, yy and zz, cut of the off-diagonal columns, which aren't used:

```
    529.651510320099      1.189615745880      0.965620441086      0.965620441086
    529.678697362502      1.373605298429      1.152733775581      1.152733775581
    529.705884404906      1.656826915585      1.437433799026      1.437433799026
    529.733071447309      2.088801171190      1.523975789150      1.523975789150
    529.760258489713      2.457170211103      1.407342186844      1.407342186844
    529.787445532116      2.719335524941      1.382828407612      1.382828407612
    529.814632574520      2.674453605157      1.501308348698      1.501308348698
    529.841819616923      2.183407472525      1.572411696118      1.572411696118
    529.869006659327      1.652641887911      1.466930174961      1.466930174961
    529.896193701730      1.335479925512      1.327090224567      1.327090224567
    529.923380744134      1.115902483697      1.321305903120      1.321305903120
    529.950567786537      1.034114802001      1.363382332723      1.363382332723
    529.977754828941      1.122995354336      1.370128335541      1.370128335541
```

In the strongest row the mean of xx, yy and zz is 1.89, so before any further broadening σ = 529.8 eV × (1.89/10000) × 437 Å³/(ħc = 1973.3 eV Å) = 2.22 Mb, as 1 Å² is 100 Mb. The table's scale differs from the bands' by a constant, and on theirs that row is at 15.11 eV.

With the PAW file's arbitrary constant, the hole changes the energy by (-615.440) − (-489.788) = -125.651 eV, and the lowest empty level is at 8.022 eV, with the Fermi level at 8.014. So on the scale with that constant, which isn't the photon's energy, the transitions begin at -125.643 eV. This site stands for O1.

A hole in Mn1's 1s shell, on a 5×5×5 mesh, with a net moment of 100 μB before it. The atom's own moment goes from 4.27 to 3.57 μB. The settings with the hole are below, and then the last cycles without it and with it.

```
ENCUT = 450
LREAL = Auto
NBANDS = 259
ISMEAR = 0
SIGMA = 0.1
ISPIN = 2
NELECT = 383.0
METAGGA = R2SCAN
ICORELEVEL = 2
CLNT = 2
CLN = 1
CLL = 0
CLZ = 1

       N       E                     dE             d eps       ncg     rms          rms(c)
DAV:  17    -0.491430688304E+03   -0.16957E-03   -0.26016E-04 25060   0.118E-01    0.364E-02
DAV:  18    -0.491430706916E+03   -0.18612E-04   -0.59550E-05 15110   0.634E-02
   1 F= -.49143071E+03 E0= -.49142882E+03  d E =-.376438E-02  mag=    99.9829
the core state eigenenergies are
  21-  1s  -6467.1605  2s   -745.6917  2p   -632.8373

       N       E                     dE             d eps       ncg     rms          rms(c)
DAV:   4    -0.728428596289E+03   -0.39916E-05   -0.13631E-05 12530   0.927E-03    0.119E-02
DAV:   5    -0.728428599466E+03   -0.31769E-05   -0.34217E-06 12180   0.244E-02
   1 F= -.72842860E+03 E0= -.72842136E+03  d E =-.144851E-01  mag=    98.8560
```

The transitions use 540 bands on a 6×6×6 mesh, and are amplified 2e+06 times. These are VASP's rows round the strongest, with the energy in eV on its own scale and ε₂ along xx, yy and zz, cut of the off-diagonal columns, which aren't used:

```
   6444.975768328614      0.974358624175      1.445799939562      1.445799939562
   6445.002617123110      1.115028067269      1.429367775994      1.429367775994
   6445.029465917605      1.393454178187      1.476822276861      1.476822276861
   6445.056314712100      1.444629424552      1.585824064168      1.585824064168
   6445.083163506596      1.394704299861      1.868722321860      1.868722321860
   6445.110012301091      1.473954573925      2.198536411463      2.198536411463
   6445.136861095587      1.664875550842      2.246745054424      2.246745054424
   6445.163709890082      1.784179181959      1.892900632248      1.892900632248
   6445.190558684578      1.620086067020      1.383328189731      1.383328189731
   6445.217407479073      1.279577290485      1.062177293346      1.062177293346
   6445.244256273569      1.105331544649      1.000122012055      1.000122012055
   6445.271105068064      1.206215950781      1.035746223592      1.035746223592
   6445.297953862560      1.392230348265      1.038511294145      1.038511294145
```

In the strongest row the mean of xx, yy and zz is 2.05, so before any further broadening σ = 6445.1 eV × (2.05/2e+06) × 437 Å³/(ħc = 1973.3 eV Å) = 0.146 Mb, as 1 Å² is 100 Mb. The table's scale differs from the bands' by a constant, and on theirs that row is at 22.31 eV.

With the PAW file's arbitrary constant, the hole changes the energy by (-728.421) − (-491.429) = -236.993 eV, and the lowest empty level is at 7.441 eV, with the Fermi level at 7.422. So on the scale with that constant, which isn't the photon's energy, the transitions begin at -236.973 eV. This site stands for Mn1.

### The spectra

Each is the mean over directions and sites, broadened by a Gaussian of 0.7 eV and a Lorentzian of 0.4 eV. Energies are counted from where the reference's curve first reaches half its greatest height. Two crystals' maxima need not be the same features. So the reference's whole curve is moved, in steps of 0.01 eV up to 4 either way, and scaled, until it fits the other best by least squares, leaving out the last 4 eV. The misfit is the root mean square of what is left, as a share of the curve's own, and the shift is given only where that is under 15%. Transitions are kept up to 20 eV above the lowest empty level, or until bands run out, so an edge with weak low states ends soon after its main peak. A charged cell's images would raise a tightly bound final state by their energy and lower a free one by as much, so they aren't corrected for. The error bar is the largest of the difference between two crystals' image energies, the fit's own uncertainty, taken as half the range of shifts whose misfit is within a tenth of the best, and the spectra's step of 0.05 eV. Gd's edge in GdMnSbO5 wasn't calculated. In S2 these sites' edges stand in for their element's other sites: O2 and O5 (of 5 sites).

#### O

The curves' zero, the half height of Gd3Mn2Sb3O14's, lies at -125.10 eV on the scale with the file's constant. The cross-sections are in Mb per atom.

| Energy (eV) | GdMnSbO5 (S2) | Gd3Mn2Sb3O14 | MnO |
| --- | --- | --- | --- |
| -3.60 | 0.0052 | 0.00533 | 0.0049 |
| -3.35 | 0.00619 | 0.00633 | 0.00595 |
| -3.10 | 0.00736 | 0.00758 | 0.00718 |
| -2.85 | 0.0089 | 0.00904 | 0.00858 |
| -2.60 | 0.0108 | 0.0108 | 0.0103 |
| -2.35 | 0.0133 | 0.0131 | 0.0123 |
| -2.10 | 0.0167 | 0.0161 | 0.0149 |
| -1.85 | 0.0213 | 0.0202 | 0.0181 |
| -1.60 | 0.0281 | 0.0264 | 0.0228 |
| -1.35 | 0.0395 | 0.0364 | 0.0301 |
| -1.10 | 0.0623 | 0.0557 | 0.0424 |
| -0.85 | 0.114 | 0.0982 | 0.0634 |
| -0.60 | 0.22 | 0.186 | 0.098 |
| -0.35 | 0.375 | 0.319 | 0.153 |
| -0.10 | 0.491 | 0.431 | 0.237 |
| +0.15 | 0.486 | 0.461 | 0.354 |
| +0.40 | 0.417 | 0.45 | 0.49 |
| +0.65 | 0.38 | 0.467 | 0.608 |
| +0.90 | 0.386 | 0.528 | 0.672 |
| +1.15 | 0.422 | 0.598 | 0.686 |
| +1.40 | 0.484 | 0.632 | 0.695 |
| +1.65 | 0.556 | 0.63 | 0.729 |
| +1.90 | 0.617 | 0.621 | 0.776 |
| +2.15 | 0.639 | 0.615 | 0.817 |
| +2.40 | 0.634 | 0.618 | 0.845 |
| +2.65 | 0.645 | 0.634 | 0.86 |
| +2.90 | 0.693 | 0.645 | 0.859 |
| +3.15 | 0.759 | 0.647 | 0.841 |
| +3.40 | 0.816 | 0.66 | 0.805 |
| +3.65 | 0.847 | 0.697 | 0.764 |
| +3.90 | 0.855 | 0.75 | 0.734 |
| +4.15 | 0.857 | 0.802 | 0.725 |
| +4.40 | 0.875 | 0.842 | 0.726 |
| +4.65 | 0.902 | 0.867 | 0.723 |
| +4.90 | 0.913 | 0.878 | 0.717 |
| +5.15 | 0.909 | 0.882 | 0.718 |
| +5.40 | 0.906 | 0.887 | 0.737 |
| +5.65 | 0.905 | 0.893 | 0.789 |
| +5.90 | 0.89 | 0.895 | 0.895 |
| +6.15 | 0.853 | 0.888 | 1.05 |
| +6.40 | 0.809 | 0.872 | 1.19 |
| +6.65 | 0.784 | 0.86 | 1.23 |
| +6.90 | 0.789 | 0.856 | 1.14 |
| +7.15 | 0.805 | 0.851 | 0.959 |
| +7.40 | 0.804 | 0.837 | 0.779 |
| +7.65 | 0.78 | 0.808 | 0.663 |
| +7.90 | 0.739 | 0.768 | 0.637 |
| +8.15 | 0.696 | 0.732 | 0.703 |
| +8.40 | 0.675 | 0.713 | 0.844 |
| +8.65 | 0.689 | 0.707 | 0.975 |
| +8.90 | 0.718 | 0.698 | 0.977 |
| +9.15 | 0.73 | 0.684 | 0.825 |
| +9.40 | 0.715 | 0.669 | 0.619 |
| +9.65 | 0.681 | 0.651 | 0.455 |
| +9.90 | 0.642 | 0.622 | 0.356 |
| +10.15 | 0.596 | 0.583 | 0.3 |
| +10.40 | 0.547 | 0.542 | 0.266 |
| +10.65 | 0.497 | 0.508 | 0.243 |
| +10.90 | 0.455 | 0.484 | 0.232 |
| +11.15 | 0.43 | 0.464 | 0.235 |
| +11.40 | 0.417 | 0.44 | 0.257 |
| +11.65 | 0.404 | 0.415 | 0.295 |
| +11.90 | 0.39 | 0.393 | 0.338 |
| +12.15 | 0.377 | 0.377 | 0.366 |
| +12.40 | 0.365 | 0.366 | 0.37 |
| +12.65 | 0.356 | 0.355 | 0.357 |
| +12.90 | 0.348 | 0.338 | 0.341 |
| +13.15 | 0.342 | 0.316 | 0.336 |
| +13.40 | 0.336 | 0.293 | 0.345 |
| +13.65 | 0.329 | 0.274 | 0.369 |
| +13.90 | 0.325 | 0.262 | 0.397 |
| +14.15 | 0.322 | 0.257 | 0.415 |
| +14.40 | 0.312 | 0.257 | 0.414 |
| +14.65 | 0.3 | 0.257 | 0.394 |
| +14.90 | 0.292 | 0.259 | 0.361 |
| +15.15 | 0.287 | 0.265 | 0.322 |
| +15.40 | 0.283 | 0.273 | 0.278 |
| +15.65 | 0.283 | 0.281 | 0.239 |
| +15.90 | 0.287 | 0.288 | 0.216 |
| +16.15 | 0.295 | 0.299 | 0.206 |
| +16.40 | 0.309 | 0.319 | 0.2 |
| +16.65 | 0.333 | 0.347 | 0.195 |
| +16.90 | 0.366 | 0.383 | 0.193 |
| +17.15 | 0.401 | 0.433 | 0.189 |
| +17.40 | 0.427 | 0.495 | 0.181 |
| +17.65 | 0.442 | 0.556 | 0.171 |
| +17.90 | 0.446 | 0.599 | 0.164 |
| +18.15 | 0.436 | 0.615 | 0.158 |
| +18.40 |  | 0.599 |  |

#### Mn

The curves' zero, the half height of Gd3Mn2Sb3O14's, lies at -229.20 eV on the scale with the file's constant. The cross-sections are in Mb per atom.

| Energy (eV) | GdMnSbO5 (S2) | Gd3Mn2Sb3O14 | MnO |
| --- | --- | --- | --- |
| -11.05 | 0 | 0 | 0 |
| -10.80 | 0 | 0 | 0 |
| -10.55 | 0 | 0 | 0 |
| -10.30 | 0 | 0 | 0 |
| -10.05 | 0 | 0 | 0 |
| -9.80 | 0 | 0 | 0 |
| -9.55 | 0 | 0 | 0 |
| -9.30 | 0 | 0 | 0 |
| -9.05 | 0.000102 | 0 | 0 |
| -8.80 | 0.000152 | 0 | 0 |
| -8.55 | 0.000253 | 0 | 0.0000993 |
| -8.30 | 0.000473 | 0 | 0.000128 |
| -8.05 | 0.000852 | 0 | 0.000163 |
| -7.80 | 0.00128 | 0 | 0.0002 |
| -7.55 | 0.00158 | 0.0000819 | 0.000245 |
| -7.30 | 0.00165 | 0.0000994 | 0.000312 |
| -7.05 | 0.00146 | 0.000122 | 0.000411 |
| -6.80 | 0.00108 | 0.00015 | 0.00055 |
| -6.55 | 0.000748 | 0.000187 | 0.000744 |
| -6.30 | 0.000631 | 0.000246 | 0.00101 |
| -6.05 | 0.000727 | 0.000337 | 0.00138 |
| -5.80 | 0.00102 | 0.000471 | 0.00187 |
| -5.55 | 0.00152 | 0.000659 | 0.00247 |
| -5.30 | 0.00226 | 0.0009 | 0.00315 |
| -5.05 | 0.00325 | 0.00116 | 0.00395 |
| -4.80 | 0.00425 | 0.00147 | 0.00496 |
| -4.55 | 0.00488 | 0.00194 | 0.00631 |
| -4.30 | 0.00503 | 0.00273 | 0.0081 |
| -4.05 | 0.00507 | 0.00388 | 0.0101 |
| -3.80 | 0.00558 | 0.00525 | 0.012 |
| -3.55 | 0.00685 | 0.00674 | 0.0131 |
| -3.30 | 0.00848 | 0.00835 | 0.0134 |
| -3.05 | 0.00985 | 0.00988 | 0.0136 |
| -2.80 | 0.0107 | 0.011 | 0.0139 |
| -2.55 | 0.0112 | 0.0118 | 0.0147 |
| -2.30 | 0.0115 | 0.0127 | 0.0159 |
| -2.05 | 0.0118 | 0.0138 | 0.0169 |
| -1.80 | 0.0124 | 0.0147 | 0.0176 |
| -1.55 | 0.0137 | 0.0155 | 0.0182 |
| -1.30 | 0.0159 | 0.0168 | 0.0185 |
| -1.05 | 0.0184 | 0.0188 | 0.0184 |
| -0.80 | 0.0205 | 0.022 | 0.0182 |
| -0.55 | 0.0219 | 0.0267 | 0.0179 |
| -0.30 | 0.023 | 0.0323 | 0.0179 |
| -0.05 | 0.024 | 0.0377 | 0.0192 |
| +0.20 | 0.0251 | 0.0426 | 0.0228 |
| +0.45 | 0.0265 | 0.0465 | 0.0287 |
| +0.70 | 0.0284 | 0.0482 | 0.0347 |
| +0.95 | 0.0309 | 0.0483 | 0.0384 |
| +1.20 | 0.0343 | 0.0496 | 0.0394 |
| +1.45 | 0.0382 | 0.0546 | 0.0393 |
| +1.70 | 0.0423 | 0.0614 | 0.0393 |
| +1.95 | 0.0464 | 0.0644 | 0.0405 |
| +2.20 | 0.0507 | 0.0616 | 0.0433 |
| +2.45 | 0.0554 | 0.0576 | 0.0467 |
| +2.70 | 0.0611 | 0.0562 | 0.0494 |
| +2.95 | 0.0677 | 0.0561 | 0.0509 |
| +3.20 | 0.0735 | 0.0554 | 0.0516 |
| +3.45 | 0.0765 | 0.0544 | 0.0519 |
| +3.70 | 0.0757 | 0.0552 | 0.0523 |
| +3.95 | 0.0726 | 0.0596 | 0.0535 |
| +4.20 | 0.0695 | 0.0667 | 0.0564 |
| +4.45 | 0.0668 | 0.0727 | 0.062 |
| +4.70 | 0.0644 | 0.0754 | 0.0713 |
| +4.95 | 0.063 | 0.0754 | 0.0834 |
| +5.20 | 0.0633 | 0.0733 | 0.0939 |
| +5.45 | 0.0648 | 0.0705 | 0.0984 |
| +5.70 | 0.0662 | 0.0683 | 0.0962 |
| +5.95 | 0.0665 | 0.0667 | 0.0904 |
| +6.20 | 0.0657 | 0.0639 | 0.0856 |
| +6.45 | 0.0642 | 0.0589 | 0.0843 |
| +6.70 | 0.0626 | 0.053 | 0.086 |
| +6.95 | 0.0615 | 0.0479 | 0.087 |
| +7.20 | 0.0605 | 0.0439 | 0.084 |
| +7.45 | 0.0596 | 0.041 | 0.0769 |
| +7.70 | 0.0582 | 0.0386 | 0.0678 |
| +7.95 | 0.0567 | 0.0363 | 0.0581 |
| +8.20 | 0.0555 | 0.0342 | 0.0493 |
| +8.45 | 0.0542 | 0.0325 | 0.042 |
| +8.70 | 0.0522 | 0.0306 | 0.0365 |
| +8.95 | 0.0497 | 0.0287 | 0.0324 |
| +9.20 | 0.0472 | 0.0275 | 0.0298 |
| +9.45 | 0.0448 | 0.028 | 0.0281 |
| +9.70 | 0.0425 | 0.0298 | 0.0272 |
| +9.95 | 0.0404 | 0.0317 | 0.0265 |
| +10.20 | 0.0387 | 0.0336 | 0.0262 |
| +10.45 | 0.037 | 0.0358 | 0.0258 |
| +10.70 | 0.0351 | 0.0379 | 0.0249 |
| +10.95 | 0.0331 |  | 0.0239 |

#### Sb

The curves' zero, the half height of Gd3Mn2Sb3O14's, lies at 241.16 eV on the scale with the file's constant. The cross-sections are in Mb per atom.

| Energy (eV) | GdMnSbO5 (S2) | Gd3Mn2Sb3O14 |
| --- | --- | --- |
| -5.80 | 0 | 0 |
| -5.55 | 0 | 0 |
| -5.30 | 0.0000523 | 0.0000806 |
| -5.05 | 0.0000833 | 0.000102 |
| -4.80 | 0.000117 | 0.000124 |
| -4.55 | 0.000153 | 0.000149 |
| -4.30 | 0.000195 | 0.000177 |
| -4.05 | 0.000246 | 0.000209 |
| -3.80 | 0.000306 | 0.000247 |
| -3.55 | 0.000387 | 0.000297 |
| -3.30 | 0.000507 | 0.000373 |
| -3.05 | 0.00068 | 0.000458 |
| -2.80 | 0.000872 | 0.000554 |
| -2.55 | 0.000998 | 0.000672 |
| -2.30 | 0.00105 | 0.000824 |
| -2.05 | 0.00112 | 0.00103 |
| -1.80 | 0.00133 | 0.00134 |
| -1.55 | 0.00175 | 0.00186 |
| -1.30 | 0.00253 | 0.00277 |
| -1.05 | 0.00384 | 0.00429 |
| -0.80 | 0.00562 | 0.00661 |
| -0.55 | 0.00768 | 0.00999 |
| -0.30 | 0.0102 | 0.0151 |
| -0.05 | 0.0145 | 0.0227 |
| +0.20 | 0.022 | 0.0311 |
| +0.45 | 0.0321 | 0.0352 |
| +0.70 | 0.0404 | 0.0328 |
| +0.95 | 0.0442 | 0.0282 |
| +1.20 | 0.0451 | 0.0257 |
| +1.45 | 0.0455 | 0.0254 |
| +1.70 | 0.0459 | 0.027 |
| +1.95 | 0.0457 | 0.031 |
| +2.20 | 0.0449 | 0.0381 |
| +2.45 | 0.0437 | 0.0456 |
| +2.70 | 0.042 | 0.0489 |
| +2.95 | 0.0396 | 0.0473 |
| +3.20 | 0.0366 | 0.0439 |
| +3.45 | 0.0332 | 0.0403 |
| +3.70 | 0.0299 | 0.0361 |
| +3.95 | 0.0269 | 0.0319 |
| +4.20 | 0.0242 | 0.0287 |
| +4.45 | 0.0218 | 0.0266 |
| +4.70 | 0.0196 | 0.0253 |
| +4.95 | 0.0178 | 0.0244 |
| +5.20 | 0.0163 | 0.0228 |
| +5.45 | 0.015 | 0.0206 |
| +5.70 | 0.0135 | 0.0182 |
| +5.95 | 0.012 | 0.0161 |
| +6.20 | 0.0108 | 0.0146 |
| +6.45 | 0.00981 | 0.0137 |
| +6.70 | 0.00896 | 0.013 |
| +6.95 | 0.00832 | 0.0121 |
| +7.20 | 0.00801 | 0.011 |
| +7.45 | 0.0079 | 0.0097 |
| +7.70 | 0.00773 | 0.00843 |
| +7.95 | 0.00751 | 0.00745 |
| +8.20 | 0.00736 | 0.00668 |
| +8.45 | 0.00728 | 0.00592 |
| +8.70 | 0.00726 | 0.00513 |
| +8.95 | 0.00726 | 0.0045 |
| +9.20 | 0.00734 | 0.0041 |
| +9.45 | 0.00748 | 0.00385 |
| +9.70 | 0.00753 | 0.00371 |
| +9.95 | 0.00747 | 0.00365 |
| +10.20 | 0.00748 | 0.00363 |
| +10.45 | 0.00763 | 0.0036 |
| +10.70 | 0.00772 | 0.00355 |
| +10.95 | 0.00766 | 0.00357 |
| +11.20 | 0.00756 | 0.00375 |
| +11.45 | 0.0076 | 0.00409 |
| +11.70 | 0.00775 | 0.00468 |
| +11.95 | 0.00781 | 0.00555 |
| +12.20 | 0.00778 | 0.00655 |
| +12.45 | 0.00784 | 0.00754 |
| +12.70 | 0.00798 | 0.00842 |
| +12.95 | 0.00798 | 0.00899 |
| +13.20 | 0.00779 | 0.00908 |
| +13.45 | 0.00754 | 0.00882 |
| +13.70 | 0.00733 | 0.0085 |
| +13.95 | 0.00714 | 0.00832 |
| +14.20 | 0.00692 | 0.00832 |
| +14.45 | 0.0067 | 0.00853 |
| +14.70 | 0.00648 | 0.00903 |
| +14.95 | 0.00629 | 0.00975 |
| +15.20 | 0.00621 | 0.0103 |
| +15.45 | 0.00624 | 0.0106 |
| +15.70 | 0.00627 | 0.0107 |
| +15.95 | 0.00628 | 0.0106 |

| Element | Phase | Fitted shift (eV) | The fit's uncertainty (eV) | Difference of image energies (eV) |
| --- | --- | --- | --- | --- |
| O | GdMnSbO5 (S2) | -0.06 | 0.20 | 0.03 |

| Element | Phase | Reference | Up to five most prominent maxima, in eV (height in Mb) | Misfit to the reference (%) | Shift that aligns them (eV) |
| --- | --- | --- | --- | --- | --- |
| O | GdMnSbO5 (S2) | Gd3Mn2Sb3O14 | +0.0 (0.503), +4.9 (0.913), +9.1 (0.73) | 9.4 | -0.06 ± 0.20 |
| O | Gd3Mn2Sb3O14 | Gd3Mn2Sb3O14 | +5.8 (0.896) | the reference |  |
| O | MnO | Gd3Mn2Sb3O14 | +2.7 (0.862), +6.6 (1.24), +8.8 (0.996), +14.2 (0.417) | 24.9 | shapes differ |
| Mn | GdMnSbO5 (S2) | Gd3Mn2Sb3O14 | +3.5 (0.0766), +5.9 (0.0665) | 15.7 | shapes differ |
| Mn | Gd3Mn2Sb3O14 | Gd3Mn2Sb3O14 | +1.9 (0.0644), +4.8 (0.0757) | the reference |  |
| Mn | MnO | Gd3Mn2Sb3O14 | +5.5 (0.0985) | 20.1 | shapes differ |
| Sb | GdMnSbO5 (S2) | Gd3Mn2Sb3O14 | +1.8 (0.046) | 29.7 | shapes differ |
| Sb | Gd3Mn2Sb3O14 | Gd3Mn2Sb3O14 | +0.4 (0.0352), +2.7 (0.0489) | the reference |  |

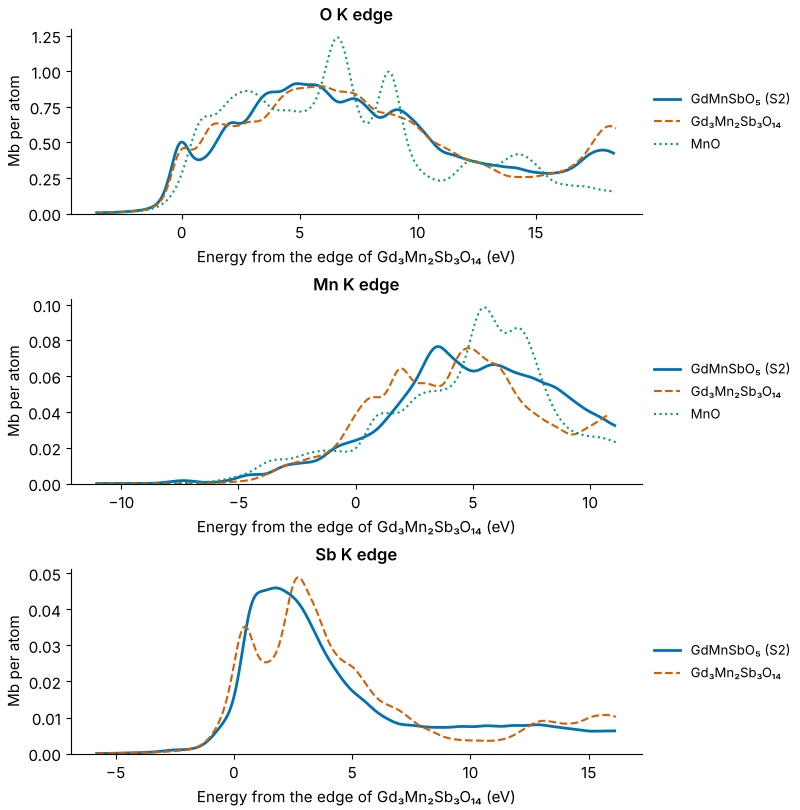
The K edges of a powder of GdMnSbO5 (S2) and of its competing phases, with a whole core hole, in r²SCAN+U (with no U in MnO). Lines are broadened by a Gaussian of 0.7 eV and a Lorentzian of 0.4 eV. The hole's lifetime isn't included, and would blur a heavy element's edge much more.

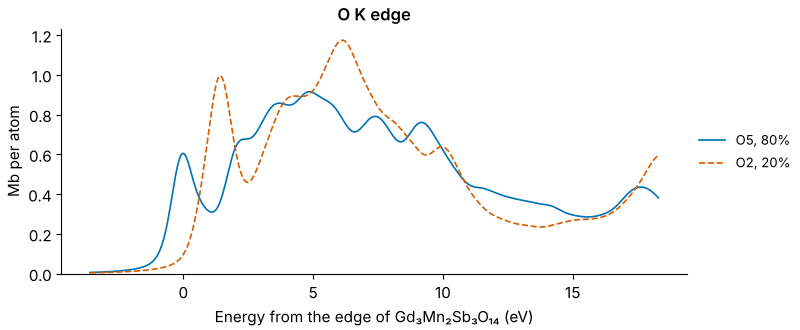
The K edges of single sites of GdMnSbO5 (S2), each with the share of the element's atoms that it stands for.


Each is the whole time from the start to the converged result. Like runs can differ several times over from one machine to another.

```
```

Further known sources of error: forms, sites, paths or phases that the search missed.

